# Simulated properties of Ba5VSe4N2, polymorph S1 (part 2 of 2)

The nominal charges in Ba5VSe4N2 are Ba +2, V +4, Se -2 and N -3. A structure search gave the polymorphs and their orderings their names. “The learned potential” is the interatomic potential of that search. PET-MAD and PET-OMat are open learned potentials, and are named wherever they're used. These logs supplement a report on the compound, whose other calculations supply the inputs that aren't derived here.

S1, an ordered state, as relaxed in r²SCAN+rVV10 with no U, in fractional coordinates:
P21; a 6.657, b 6.418, c 16.663, α 90.0, β 93.1, γ 90.0
Ba 2a 0.714 0.478 0.305
Ba 2a 0.753 0.978 0.493
Ba 2a 0.345 0.476 0.906
Ba 2a 0.774 0.479 0.712
Ba 2a 0.829 0.994 0.875
V 2a 0.136 0.981 0.027
Se 2a 0.271 0.478 0.709
Se 2a 0.363 0.976 0.904
Se 2a 0.745 0.478 0.502
Se 2a 0.785 0.979 0.686
N 2a 0.251 0.964 0.122
N 2a 0.994 0.735 0.998
Ba has 6 Se/N at 2.76–3.62 Å (uncounted ones from 3.31); V has 4 Se/N at 1.73–2.60 Å.
By those neighbours, the Ba polyhedra share corners and edges with one another and form a three-dimensional network; the V polyhedra share corners with one another and form chains. All the bonds between cations and anions together form a three-dimensional network.

A calculation below may use another cell or other axes, or relax the structure again.

## Native point defects in polymorph S1 of Ba₅VSe₄N₂

### The set-up

The host is state S1. Its space group is P2_1, with 24 atoms in its smallest cell.

Each defect is put in a supercell of 96 atoms, whose edges are 13.31, 14.46 and 16.66 Å and whose angles are 91.4°, 86.9° and 117.4°. A defect lies 13.31 Å from its nearest image. The supercell's vectors are the rows (0, −2, 0), (2, 1, 0) and (0, 0, 1) in the small cell's. The cell is held at the perfect crystal's size and shape, as suits a dilute defect, and all the atoms move, with no symmetry imposed.

The energies are from VASP in r²SCAN+rVV10, with plane waves to 420 eV and lighter PAW datasets than the crystal's own relaxation had, as is usual for supercells. The supercell has one k-point, (0.230, 0.145, 0.250), chosen so that the waves of the shortest lattice vectors are small there, which is meant to average a defect level's dispersion. A second point, (0.272, −0.355, 0.000), is used to measure the error of that choice. VASP's output for the small cell, with these settings, ended as follows.

```
       N       E                     dE             d eps       ncg     rms          rms(c)
...
DAV:  13    -0.480275604789E+03   -0.11390E-02   -0.30369E-02 11646   0.635E-01    0.467E-01
DAV:  14    -0.480276089026E+03   -0.48424E-03   -0.11399E-02 11898   0.351E-01    0.295E-01
DAV:  15    -0.480276860646E+03   -0.77162E-03   -0.46865E-03 11817   0.269E-01    0.195E-01
DAV:  16    -0.480276891949E+03   -0.31302E-04   -0.30278E-03 12195   0.214E-01    0.149E-01
DAV:  17    -0.480276886767E+03    0.51823E-05   -0.24041E-03 11547   0.200E-01    0.875E-02
DAV:  18    -0.480276917367E+03   -0.30600E-04   -0.10890E-03 11358   0.980E-02    0.496E-02
DAV:  19    -0.480276930741E+03   -0.13374E-04   -0.30254E-04 11034   0.491E-02    0.341E-02
DAV:  20    -0.480276922092E+03    0.86493E-05   -0.87514E-05  9990   0.332E-02
   1 F= -.48027692E+03 E0= -.48027692E+03  d E =-.986501E-41  mag=     1.9998

  free  energy   TOTEN  =      -480.27692209 eV
  energy  without entropy=     -480.27692209  energy(sigma->0) =     -480.27692209
```

The perfect supercell's runs took 51 min of wall time on 16 CPU cores. VASP's last iterations for it, and its energy in eV, were these.

```
       N       E                     dE             d eps       ncg     rms          rms(c)
...
DAV:   2    -0.192108690911E+04    0.30384E-01   -0.12894E-01  1672   0.643E-01    0.938E-01
DAV:   3    -0.192105406187E+04    0.32847E-01   -0.52808E-02  1680   0.427E-01    0.527E-01
DAV:   4    -0.192104173589E+04    0.12326E-01   -0.80336E-02  1720   0.466E-01    0.178E-01
DAV:   5    -0.192104289606E+04   -0.11602E-02   -0.14028E-02  1944   0.199E-01    0.202E-01
DAV:   6    -0.192104266473E+04    0.23133E-03   -0.35030E-03  1640   0.936E-02    0.113E-01
DAV:   7    -0.192104266763E+04   -0.29048E-05   -0.47375E-04   984   0.450E-02
   1 F= -.19210427E+04 E0= -.19210427E+04  d E =-.390076E-23  mag=     8.0000

  free  energy   TOTEN  =     -1921.04266763 eV
  energy  without entropy=    -1921.04266763  energy(sigma->0) =    -1921.04266763
```

With the second sampling of k, which measures the error of the first, it gave this.

```
   1 F= -.19212049E+04 E0= -.19212049E+04  d E =-.249300E-19  mag=     8.0001
```

Its levels round the gap, in eV, were these.

```
 spin component 1
 k-point     1 :       0.2300    0.1450    0.2500
  band No.  band energies     occupation
    379       2.5994      1.00000
    380       2.6523      1.00000
    381       2.6576      1.00000
    382       2.6889      1.00000
    383       2.7400      1.00000
    384       2.7696      1.00000
    385       3.7141      0.00000
    386       3.8241      0.00000
    387       3.9130      0.00000
    388       3.9306      0.00000
    389       3.9697      0.00000
    390       4.0294      0.00000
 spin component 2
 k-point     1 :       0.2300    0.1450    0.2500
  band No.  band energies     occupation
    371       1.2224      1.00000
    372       1.2274      1.00000
    373       1.2409      1.00000
    374       1.3213      1.00000
    375       1.3301      1.00000
    376       1.4591      1.00000
    377       3.7885      0.00000
    378       3.8389      0.00000
    379       3.9476      0.00000
    380       4.0405      0.00000
    381       4.0860      0.00000
    382       4.0918      0.00000
```

It printed this electrostatic potential at each atom, as an electron's energy in eV. Its atoms are N 1 to 16, V 17 to 24, Se 25 to 56 and Ba 57 to 96.

```
       1 -67.6514       2 -67.9483       3 -67.9430       4 -67.6433       5 -67.6517
       6 -67.9487       7 -67.9430       8 -67.6439       9 -67.6586      10 -67.9476
      11 -67.9417      12 -67.6425      13 -67.6578      14 -67.9480      15 -67.9416
      16 -67.6418      17 -55.2174      18 -55.2085      19 -55.2174      20 -55.2087
      21 -55.2180      22 -55.2102      23 -55.2183      24 -55.2099      25 -59.1062
      26 -59.3148      27 -59.3193      28 -59.1135      29 -58.9152      30 -59.1120
      31 -58.9142      32 -59.1217      33 -59.1064      34 -59.3148      35 -59.3192
      36 -59.1135      37 -58.9154      38 -59.1122      39 -58.9141      40 -59.1221
      41 -59.1063      42 -59.3201      43 -59.3212      44 -59.1145      45 -58.9143
      46 -59.1148      47 -58.9153      48 -59.1204      49 -59.1063      50 -59.3199
      51 -59.3210      52 -59.1146      53 -58.9147      54 -59.1150      55 -58.9150
      56 -59.1205      57 -42.4637      58 -42.0984      59 -42.1039      60 -42.4476
      61 -42.0672      62 -42.0741      63 -42.1219      64 -41.9732      65 -41.9799
      66 -42.1309      67 -42.4642      68 -42.0994      69 -42.1042      70 -42.4476
      71 -42.0679      72 -42.0743      73 -42.1221      74 -41.9730      75 -41.9804
      76 -42.1319      77 -42.4650      78 -42.1037      79 -42.1009      80 -42.4598
      81 -42.0666      82 -42.0718      83 -42.1239      84 -41.9807      85 -41.9846
      86 -42.1365      87 -42.4644      88 -42.1042      89 -42.1001      90 -42.4600
      91 -42.0664      92 -42.0718      93 -42.1238      94 -41.9800      95 -41.9842
      96 -42.1360
```

With these settings the largest force in the small cell was 0.770 eV/Å, so its atoms were relaxed again, which left 0.037 eV/Å on a 4×4×2 mesh. All the work on the small cell took 23 min of wall time on 60 CPU cores. The perfect supercell's energy is −1921.0427 eV, or −20.0109 eV per atom, against −480.2769/24 = −20.0115 from the small cell on that mesh. Defects are compared with the perfect supercell, and the second sampling shows how much of that difference cancels. The ions' moments start parallel. A Hubbard term is added, with U − J = 1.8 eV on the d shell of V (fitted so that the shell has HSE06's moment), in the crystal and in every phase that holds that element.

A defect's formation energy is

E_f = E_defect − E_perfect + E_corr − Σ n_i μ_i + q (E_v + E_F),

where n_i atoms of element i are added from a reservoir at the chemical potential μ_i, q is the defect's charge, E_v is the top of the valence band, E_F is the Fermi level above it, and E_corr removes what the charge owes to the cell's finite size. The sections that follow find each term.

### The band edges and the screening

These are the small cell's levels, in eV, at the k-points that hold the valence band's top and the conduction band's bottom.

```
 spin component 1
 k-point     2 :       0.2500    0.0000    0.0000
  band No.  band energies     occupation
     93       1.4095      1.00000
     94       1.4322      1.00000
     95       2.6180      1.00000
     96       2.7555      1.00000
     97       3.6941      0.00000
     98       4.1151      0.00000
     99       4.2345      0.00000

 spin component 1
 k-point    10 :       0.0000    0.0000    0.5000
  band No.  band energies     occupation
     94       1.4752      1.00000
     95       2.6414      1.00000
     96       2.6516      1.00000
     97       3.5195      0.00000
     98       3.6231      0.00000
     99       3.6958      0.00000
    100       3.8519      0.00000
```

In the small cell the valence band's top is at 2.756 eV and the conduction band's bottom at 3.519 eV, from the cell's mean electrostatic potential. That is a gap of 0.76 eV with the Hubbard term, against 0.36 eV with the fuller PAW datasets and cutoff of the crystal's own relaxation and no such term.

The edges aren't shifted to a hybrid functional's here, so E_v = 2.756 eV and the gap of 0.76 eV are those of r²SCAN+rVV10+U. The calculation of the optical properties, which has its error bar, gave this polymorph an HSE06 gap of 1.06 eV, 0.30 eV wider than the one used here. So a level's distance from an edge may be off by about that much, and the free carriers are probably overcounted.

A charged defect is screened by both the electrons and the relaxed ions, so its correction needs the static permittivity.

The tensor is the one that DFT gave for this polymorph's dielectric response, and its principal values are 13.2, 13.2 and 14.6.

| Static permittivity | x | y | z |
|---|---|---|---|
| x | 13.31 | 0.00 | 0.43 |
| y | 0.00 | 13.24 | 0.00 |
| z | 0.43 | 0.00 | 14.42 |

### The chemical potentials

The potentials must add up to the crystal's energy, and mustn't be so high that another phase would grow instead. From the competing phases that the structure search had relaxed in its learned potential, those that bound this region were picked, with the pure elements, and calculated with the supercells' settings. Each takes the form that that potential puts lowest at 0 K, or a nearly equal one, so molecular elements are solids or lone molecules with no thermal energy. A U suits ions and not metals, so the pure metals that have one, and their alloys, may be far too high, the more so if they ran without moments. That shifts their Δμ and every value against the pure elements, but cancels under any condition that those phases don't bound. A phase whose cell had already been relaxed in DFT, for the crystal's stability, keeps that cell, and only its atoms move.

VASP's last line for each phase is this, with the cell that it's for.

```
N12V4Ba8        1 F= -.39571132E+03 E0= -.39571132E+03  d E =-.328029E-31
Ba1             1 F= -.26196286E+02 E0= -.26193293E+02  d E =-.598479E-02
N1V1            1 F= -.23677427E+02 E0= -.23676961E+02  d E =-.933190E-03
N3V6            1 F= -.10836058E+03 E0= -.10836045E+03  d E =-.258879E-03
Ba1Se1          1 F= -.45054544E+02 E0= -.45054544E+02  d E =-.254044E-21
V1              1 F= -.11928672E+02 E0= -.11924081E+02  d E =-.918090E-02
Se3             1 F= -.42476266E+02 E0= -.42476266E+02  d E =-.316101E-14
N8              1 F= -.71353963E+02 E0= -.71353963E+02  d E =-.110970E-37
```

A phase's energy is its E0 over its atoms, and its formation energy is that less the pure elements' in the same proportions. For the crystal that is −20.0115 − (0.4167 × (−26.1933) + 0.0833 × (−11.9241) + 0.3333 × (−14.1588) + 0.1667 × (−8.9192)) = −1.898 eV per atom.

| Phase | Space group | Energy (eV/atom) | Formation energy (eV/atom) | In the learned potential | Source | Wall time |
|---|---|---|---|---|---|---|
| Ba₂VN₃ | Cmce | −16.4880 | −1.310 | −1.116 | DFT | 5 min on 60 CPU cores, with the cell held |
| Ba | Im-3m | −26.1933 | 0.000 | 0.000 | DFT | 1 min on 16 CPU cores, with the cell's relaxation |
| VN | P-6m2 | −11.8385 | −1.417 | −1.175 | DFT | 1 min on 16 CPU cores, with the cell held |
| V₂N | P-31m | −12.0400 | −1.118 | −0.980 | DFT | 5 min on 16 CPU cores, with the cell held |
| BaSe | Fm-3m | −22.5273 | −2.351 | −2.396 | DFT | 1 min on 16 CPU cores, with the cell's relaxation |
| V | Im-3m | −11.9241 | 0.000 | 0.000 | DFT | 1 min on 16 CPU cores, with the cell's relaxation |
| Se | P3_221 | −14.1588 | 0.000 | 0.000 | DFT | 3 min on 16 CPU cores, with the cell's relaxation |
| N | P2_13 | −8.9192 | 0.000 | 0.000 | DFT | 3 min on 16 CPU cores, with the cell's relaxation |
| Ba₅VSe₄N₂ | P2_1 | −20.0115 | −1.898 |  | DFT |  |

With these settings the crystal lies 115 meV per atom above a mixture of Ba₂VN₃, VN and BaSe, so no chemical potentials make it stable. A choice has to be made, and the one made here is to raise every other phase by those 115 meV per atom. The crystal then just touches that mixture, and the potentials can move only as far as the mixture's own can. This describes a metastable crystal that is kept from splitting, and a potential can exceed its pure element's by that much.

Writing Δμ for a potential less the pure element's, the crystal requires 0.4167 Δμ(Ba) + 0.0833 Δμ(V) + 0.3333 Δμ(Se) + 0.1667 Δμ(N) = −1.898 eV. The region's corners are these, in eV.

| Δμ(Ba) | Δμ(V) | Δμ(Se) | Δμ(N) | Phases that it touches |
|---|---|---|---|---|
| −2.40 | −2.72 | −2.07 | 0.12 | Ba₂VN₃, VN, BaSe, N |
| −0.08 | −0.40 | −4.39 | −2.20 | Ba₂VN₃, VN, V₂N, BaSe |

Two conditions are followed in full, each the mean of the corners at one extreme. N-rich, where the crystal touches Ba₂VN₃, VN, BaSe and N, has Δμ = −2.40 eV for Ba, −2.72 eV for V, −2.07 eV for Se and 0.12 eV for N. N-poor, where the crystal touches Ba₂VN₃, VN, V₂N and BaSe, has Δμ = −0.08 eV for Ba, −0.40 eV for V, −4.39 eV for Se and −2.20 eV for N.

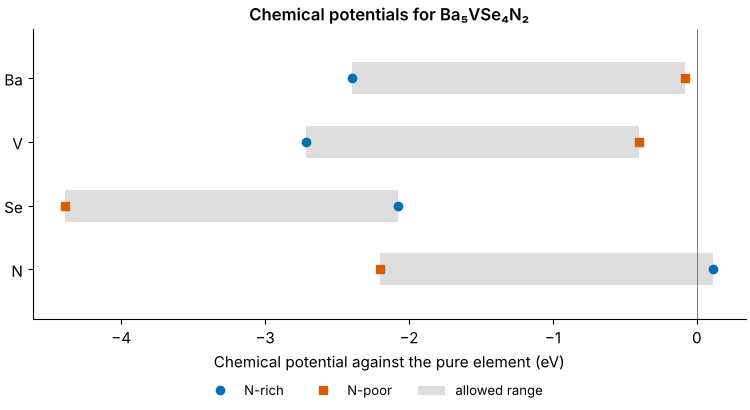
The range over which each element's chemical potential can vary, and its values under the two conditions that are used. The ranges aren't independent, since the potentials must add up to the crystal's own energy.

### Choosing each defect's site

The small cell has 12 distinct sites, and the widest corners of the atoms' Voronoi cells give 8 distinct voids. Its vectors are (0.000, −6.418, 0.000), (−6.657, 0.000, 0.018) and (0.849, 0.000, −16.641) Å.

| Site | Fractional coordinates | In the small cell | Nearest atom (Å) |
|---|---|---|---|
| Ba1 | 0.022 0.286 0.695 | 2 |  |
| Ba2 | 0.522 0.247 0.507 | 2 |  |
| Ba3 | 0.024 0.655 0.094 | 2 |  |
| Ba4 | 0.020 0.226 0.288 | 2 |  |
| Ba5 | 0.506 0.171 0.125 | 2 |  |
| V1 | 0.519 0.863 0.973 | 2 |  |
| Se1 | 0.022 0.728 0.291 | 2 |  |
| Se2 | 0.524 0.637 0.096 | 2 |  |
| Se3 | 0.022 0.255 0.498 | 2 |  |
| Se4 | 0.521 0.215 0.314 | 2 |  |
| N1 | 0.536 0.749 0.878 | 2 |  |
| N2 | 0.765 0.006 0.002 | 2 |  |
| void 1 | 0.295 0.516 0.607 | 2 | 2.79 |
| void 2 | 0.247 0.485 0.392 | 2 | 2.79 |
| void 3 | 0.810 0.997 0.394 | 2 | 2.74 |
| void 4 | 0.232 0.995 0.393 | 2 | 2.74 |
| void 5 | 0.817 0.945 0.183 | 2 | 2.71 |
| void 6 | 0.737 0.448 0.210 | 2 | 2.7 |
| void 7 | 0.281 0.881 0.186 | 2 | 2.65 |
| void 8 | 0.308 0.443 0.218 | 2 | 2.65 |

Every vacancy, interstitial and antisite was first relaxed, shaken and neutral, in the potential PET-MAD, with the far atoms held, and the lowest site of each kind went on to DFT. Cations and anions were put on one another's sites only where their electronegativities are close. Such a potential knows no charge states, so a charged defect may prefer another site. The table gives the energy that it returned for each, in eV, with a star where the relaxation hadn't ended. The perfect supercell's was −602.141.

| Defect | Sites | Chosen |
|---|---|---|
| Ba vacancy | Ba1 −597.475; Ba2 −596.660; Ba3 −597.854; Ba4 −597.151; Ba5 −598.299 | Ba5 |
| Ba interstitial | void 1 −600.897; void 2 −600.944; void 3 −600.902; void 4 −600.928; void 5 −601.747; void 6 −600.918; void 7 −601.697; void 8 −600.813 | void 5 |
| Ba-on-V antisite | V1 −593.228 | V1 |
| V vacancy | V1 −590.703 | V1 |
| V interstitial | void 1 −605.528; void 2 −605.475; void 3 −605.554; void 4 −605.602; void 5 −608.161; void 6 −607.271*; void 7 −608.102; void 8 −607.214* | void 5 |
| V-on-Ba antisite | Ba1 −602.483; Ba2 −602.359; Ba3 −604.730; Ba4 −603.362; Ba5 −605.467 | Ba5 |
| Se vacancy | Se1 −592.760; Se2 −593.629; Se3 −592.809; Se4 −592.829 | Se2 |
| Se interstitial | void 1 −604.803; void 2 −604.797; void 3 −604.643; void 4 −604.638; void 5 −607.137; void 6 −605.406; void 7 −606.673; void 8 −605.337 | void 5 |
| Se-on-N antisite | N1 −597.232; N2 −596.495 | N1 |
| N vacancy | N1 −589.673; N2 −589.064 | N1 |
| N interstitial | void 1 −608.356; void 2 −608.343; void 3 −608.697; void 4 −608.685; void 5 −609.492; void 6 −609.225; void 7 −609.599; void 8 −609.198 | void 7 |
| N-on-Se antisite | Se1 −603.424; Se2 −605.792; Se3 −603.181; Se4 −603.684 | Se2 |

Together these 56 relaxations took 2 min of wall time on 60 CPU cores.

### How a charged supercell is read

A charged supercell has a neutralising background, and its charge meets its own images. The correction is that of Kumagai and Oba: the energy of a point charge's lattice in the permittivity above is taken away, and so is q times the constant by which the potential at the far atoms differs from that point charge's. The scatter about that constant, to which strain, shifted layers and any carrier held far from the defect also add, goes into the error bar. One thing is added to their method. A host atom whose potential misses the far atoms' median by over 1.5 V, and five times their median miss, has usually changed its charge or its bonds. So it and its nearest neighbours aren't counted among the far atoms.

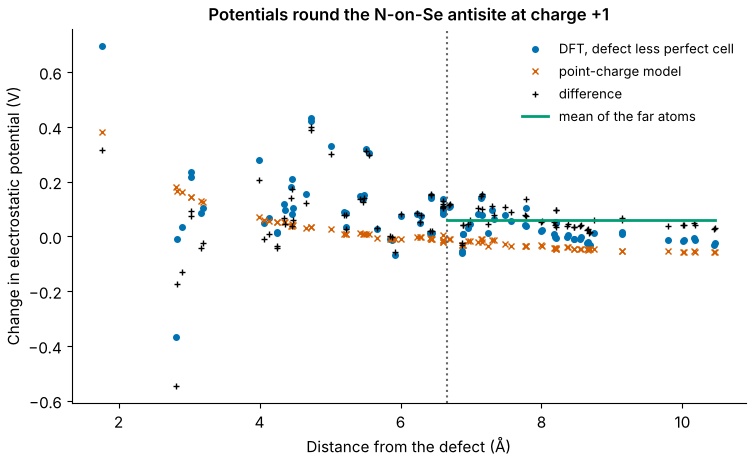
The change in potential at each atom round the N-on-Se antisite at charge +1, against that of a screened point charge. Beyond the dotted line, at 6.66 Å, the difference averages 0.060 V and scatters by 0.039 V.

Each defect's orbitals are measured from the perfect supercell's highest filled level, 2.770 eV, after aligning the two cells' mean potentials. Those well inside its gap, which ends at 0.94 eV on this scale, are listed, with the last filled and first empty ones. That highest level isn't E_v, since the supercell's one k-point misses the true band edges. In the same functional those lie at −0.01 and 0.75 eV on this scale. Atoms are numbered as in each supercell.

An orbital spans 1/Σw² atoms, where w are its shares in the atoms' spheres. The perfect supercell's highest filled and lowest empty orbitals span 12.6 and 51.8. A carrier counts as gone to a band if its orbital spans over 40% as many atoms as that band's, and lies no more than 0.35 eV into the gap from it. If the orbital closely resembles the band's own, twice that depth is allowed. An orbital that spans at most 12 atoms, and is centred within 3.2 Å of the defect, always counts as the defect's own. So does one that is mostly on a single ion, or whose band's edge is itself a level of single ions.

### The defects, one by one

Each energy's error bar adds these in quadrature, in this order: its change with the second sampling of k, the charge times the scatter of the far atoms' potentials, and the energy that the optimiser still expected to gain, or that of the last three steps where a large force was left. The sum goes up to the next 0.01 eV, unless it's within 0.003 eV of the one below, and is never under 0.01 eV. In VASP's lines F is the free energy and E0 the energy without smearing, which is the one used, and the count of steps starts again whenever the program did. Each defect's first charges were guessed from its ions' nominal charges or valence electrons, and go up to three steps towards neutral or just past it. The cheaper defects at least got a further charge where the last was stable and wouldn't repel another carrier, or lost a carrier to a band, and some a second start where two charges had relaxed to different structures. A transition level's error bar is found in the same way, from the difference of its two states' changes with k and from their other parts, over the change of charge.

The nominal charges, +2 for Ba, +4 for V, −2 for Se and −3 for N, balance the formula and choose the charges and dopants that are tried. They needn't be the ions' real ones.

#### The Ba vacancy, on site Ba5

##### Charge +1

VASP printed this energy after each step of the relaxation, in eV, and then these last iterations.

```
   1 F= -.18928443E+04 E0= -.18928443E+04  d E =-.122331E-12  mag=     5.0001
   1 F= -.18938843E+04 E0= -.18938843E+04  d E =-.189388E+04  mag=     5.0004
   2 F= -.18942626E+04 E0= -.18942626E+04  d E =-.189426E+04  mag=     5.0001
   3 F= -.18944048E+04 E0= -.18944048E+04  d E =-.189440E+04  mag=     5.0005
   4 F= -.18945123E+04 E0= -.18945123E+04  d E =-.189451E+04  mag=     5.0003
   5 F= -.18945771E+04 E0= -.18945771E+04  d E =-.189458E+04  mag=     5.0007
   6 F= -.18946067E+04 E0= -.18946067E+04  d E =-.189461E+04  mag=     4.9993
   7 F= -.18946367E+04 E0= -.18946367E+04  d E =-.189464E+04  mag=     4.9988
   8 F= -.18946576E+04 E0= -.18946576E+04  d E =-.189466E+04  mag=     4.9994
   9 F= -.18946741E+04 E0= -.18946741E+04  d E =-.189467E+04  mag=     5.0001
  10 F= -.18946864E+04 E0= -.18946864E+04  d E =-.189469E+04  mag=     4.9995
  11 F= -.18946963E+04 E0= -.18946963E+04  d E =-.189470E+04  mag=     5.0000
  12 F= -.18947043E+04 E0= -.18947043E+04  d E =-.189470E+04  mag=     4.9998
  13 F= -.18947095E+04 E0= -.18947095E+04  d E =-.189471E+04  mag=     5.0000
  14 F= -.18947151E+04 E0= -.18947151E+04  d E =-.189472E+04  mag=     4.9997
  15 F= -.18947177E+04 E0= -.18947177E+04  d E =-.189472E+04  mag=     5.0000
  16 F= -.18947217E+04 E0= -.18947217E+04  d E =-.189472E+04  mag=     5.0001
  17 F= -.18947244E+04 E0= -.18947244E+04  d E =-.189472E+04  mag=     5.0000
  18 F= -.18947275E+04 E0= -.18947275E+04  d E =-.189473E+04  mag=     4.9999
  19 F= -.18947320E+04 E0= -.18947320E+04  d E =-.189473E+04  mag=     4.9998
  20 F= -.18947365E+04 E0= -.18947365E+04  d E =-.189474E+04  mag=     4.9995
  21 F= -.18947409E+04 E0= -.18947409E+04  d E =-.189474E+04  mag=     5.0004
  22 F= -.18947453E+04 E0= -.18947453E+04  d E =-.189475E+04  mag=     4.9998
  23 F= -.18947492E+04 E0= -.18947492E+04  d E =-.189475E+04  mag=     4.9999
  24 F= -.18947528E+04 E0= -.18947528E+04  d E =-.189475E+04  mag=     5.0000
  25 F= -.18947548E+04 E0= -.18947548E+04  d E =-.189475E+04  mag=     5.0000
  26 F= -.18947559E+04 E0= -.18947559E+04  d E =-.189476E+04  mag=     5.0001
   1 F= -.18947567E+04 E0= -.18947567E+04  d E =-.125068E-13  mag=     5.0000

       N       E                     dE             d eps       ncg     rms          rms(c)
...
DAV:   5    -0.189475967767E+04   -0.20438E-02   -0.47477E-02  1920   0.365E-01    0.390E-01
DAV:   6    -0.189475829066E+04    0.13870E-02   -0.98870E-03  2472   0.166E-01    0.245E-01
DAV:   7    -0.189475774693E+04    0.54373E-03   -0.24450E-03  1712   0.975E-02    0.176E-01
DAV:   8    -0.189475737267E+04    0.37426E-03   -0.67067E-04  1184   0.647E-02    0.130E-01
DAV:   9    -0.189475685401E+04    0.51866E-03   -0.99734E-04  1312   0.875E-02    0.606E-02
DAV:  10    -0.189475674229E+04    0.11172E-03   -0.91912E-04  1248   0.626E-02
   1 F= -.18947567E+04 E0= -.18947567E+04  d E =-.125068E-13  mag=     5.0000

  free  energy   TOTEN  =     -1894.75674229 eV
  energy  without entropy=    -1894.75674229  energy(sigma->0) =    -1894.75674229
```

It has 3 holes more than the nominal charges would give. It started from the perfect crystal's positions, with the bonds round one or two ions bent to hold the extra charge, slightly shaken. In 28 steps F fell by 1.91 eV, E0 ended at −1894.7567 eV, and the largest force ended at 0.082 eV/Å. The cell's moment is 5.00 μB, against 8.00 without the defect. The relaxation and the second sampling of k took 182 min of wall time on 16 CPU cores.

Its atoms are N 1 to 16, V 17 to 24, Se 25 to 56 and Ba 57 to 95. These are the relaxed atoms nearest to the defect, and any others that moved far, with the moments that VASP found in their spheres.

| Atom | From the defect (Å) | Offset x, y, z (Å) | Moved (Å) | Moment (μB) |
|---|---|---|---|---|
| N3 | 2.61 | 1.02 1.44 1.92 | 0.27 | −0.04 |
| N6 | 2.84 | 1.04 −1.83 1.91 | 0.23 | −0.01 |
| V17 | 2.86 | 1.86 −0.17 2.17 | 0.40 | 0.05 |
| Se38 | 3.08 | −0.15 −0.15 −3.07 | 0.07 | 0.00 |
| Se34 | 3.14 | −3.08 −0.16 0.58 | 0.10 | −0.01 |
| V20 | 3.48 | 0.08 3.08 1.62 | 0.08 | 0.90 |
| N8 | 3.54 | −0.60 3.49 0.10 | 0.55 | −0.10 |
| Ba72 | 3.67 | −1.30 −0.13 3.43 | 0.26 | 0.00 |
| Se26 | 3.76 | 3.71 −0.14 0.61 | 0.23 | 0.00 |
| N16 | 3.81 | −0.58 −3.76 0.17 | 0.32 | −0.01 |
| V24 | 3.82 | 0.10 −3.43 1.69 | 0.16 | 0.08 |
| Ba73 | 3.97 | −0.23 2.98 −2.60 | 0.15 | 0.00 |
| Ba92 | 4.18 | −0.23 −3.27 −2.60 | 0.14 | 0.00 |
| Ba60 | 4.24 | 3.09 −0.15 −2.90 | 0.14 | 0.00 |
| N1 | 4.53 | 2.47 −0.18 3.79 | 0.41 | −0.01 |
| Ba65 | 5.41 | 2.02 2.80 4.16 | 0.42 | 0.00 |

VASP's levels round the last filled one were these, in eV.

```
 spin component 1
 k-point     1 :       0.2300    0.1450    0.2500
  band No.  band energies     occupation
    372       1.4665      1.00000
    373       2.2266      1.00000
    374       2.3626      1.00000
    375       2.4112      1.00000
    376       2.5103      1.00000
    377       2.5647      1.00000
    378       3.2257      0.00000
    379       3.2291      0.00000
    380       3.4821      0.00000
    381       3.6923      0.00000
    382       3.8186      0.00000
    383       3.8703      0.00000
 spin component 2
 k-point     1 :       0.2300    0.1450    0.2500
  band No.  band energies     occupation
    367       1.0901      1.00000
    368       1.1095      1.00000
    369       1.1363      1.00000
    370       1.1823      1.00000
    371       1.2530      1.00000
    372       1.3472      1.00000
    373       3.3190      0.00000
    374       3.4495      0.00000
    375       3.6671      0.00000
    376       3.7621      0.00000
    377       3.8609      0.00000
    378       3.9088      0.00000
```

The mean potential at the atoms differs from the perfect cell's so that +0.177 eV is added to each, and the perfect cell's highest filled level, 2.770 eV, is taken away. The shares are from VASP's projections on the atoms.

| Spin | Band | Level (eV) | Filling | Atoms spanned | Largest shares |
|---|---|---|---|---|---|
| up | 377 | −0.03 | 1.00 | 4.5 | V22 37%, V19 26%, V23 10% |
| up | 378 | 0.63 | 0.00 | 4.5 | V24 37%, V21 22%, V17 19% |
| up | 379 | 0.64 | 0.00 | 4.4 | V24 36%, V17 27%, V21 12% |
| down | 372 | −1.25 | 1.00 | 22.4 | N3 9%, N1 9%, N13 7% |
| down | 373 | 0.73 | 0.00 | 3.1 | V24 42%, V17 38%, V20 3% |

VASP's potentials at the atoms were these, in eV.

```
       1 -68.3210       2 -68.1506       3 -68.2863       4 -67.8872       5 -67.8967
       6 -68.4206       7 -68.1339       8 -67.9056       9 -68.1401      10 -68.1423
      11 -68.5644      12 -67.8095      13 -67.8106      14 -68.2315      15 -68.1059
      16 -68.2445      17 -56.5928      18 -55.4929      19 -55.6883      20 -55.7005
      21 -55.8796      22 -55.4232      23 -55.4306      24 -56.5613      25 -59.1397
      26 -59.7724      27 -59.5079      28 -59.2161      29 -58.9416      30 -59.0561
      31 -59.0009      32 -59.2211      33 -59.1437      34 -59.2158      35 -59.5621
      36 -59.1789      37 -58.9082      38 -58.7249      39 -58.9016      40 -59.1816
      41 -59.1658      42 -59.5691      43 -59.5253      44 -59.1915      45 -58.9414
      46 -59.0689      47 -58.9563      48 -59.2449      49 -59.1440      50 -59.4156
      51 -59.8672      52 -59.2099      53 -58.9344      54 -59.1003      55 -58.9323
      56 -59.1894      57 -42.5399      58 -42.1224      59 -42.1484      60 -42.4883
      61 -42.2740      62 -42.2286      63 -42.1791      64 -42.0954      65 -42.2347
      66 -42.5557      67 -42.5585      68 -42.0875      69 -42.1292      70 -42.4242
      71 -42.2326      72 -42.1868      73 -42.1219      74 -42.1338      75 -42.2863
      76 -42.5400      77 -42.1063      78 -42.1578      79 -42.4981      80 -42.2616
      81 -42.2962      82 -42.1445      83 -41.9338      84 -42.3035      85 -42.2796
      86 -42.6084      87 -42.1200      88 -42.1236      89 -42.4733      90 -42.2075
      91 -42.3022      92 -42.2299      93 -42.0633      94 -42.1300      95 -42.1825
```

The point-charge model gives +0.105 eV for the images. Beyond 6.66 Å the 56 far atoms' potentials differ from the model's by +0.152 V, with a scatter of 0.125 V. So E_corr = 0.105 − (+1)(0.152) = −0.047 eV.

E_defect − E_perfect = −1894.7567 − (−1921.0427) = 26.286 eV.

With the second sampling of k the same atoms gave this.

```
   1 F= -.18949162E+04 E0= -.18949162E+04  d E =-.237053E-33  mag=     5.0000
```

There the difference is −1894.9162 − (−1921.2049) = 26.289 eV. The error bar is √(0.003² + 0.125² + 0.004²), which is rounded to 0.13 eV.

Against the pure elements, with E_F = 0, E_f = 26.286 + (−0.047) + (−26.193) + (+1)(2.756) = 2.80 ± 0.13 eV. It becomes 2.80 + (−2.40) = 0.40 eV when N-rich and 2.80 + (−0.08) = 2.72 eV when N-poor.

##### Charge 0

VASP printed this energy after each step of the relaxation, in eV, and then these last iterations.

```
   1 F= -.18911753E+04 E0= -.18911753E+04  d E =-.861482E-39  mag=     6.0000
   1 F= -.18915325E+04 E0= -.18915325E+04  d E =-.189153E+04  mag=     6.0002
   2 F= -.18916981E+04 E0= -.18916981E+04  d E =-.189170E+04  mag=     6.0001
   3 F= -.18917737E+04 E0= -.18917737E+04  d E =-.189177E+04  mag=     6.0002
   4 F= -.18918142E+04 E0= -.18918142E+04  d E =-.189181E+04  mag=     6.0002
   5 F= -.18918355E+04 E0= -.18918355E+04  d E =-.189184E+04  mag=     6.0002
   6 F= -.18918489E+04 E0= -.18918489E+04  d E =-.189185E+04  mag=     6.0000
   7 F= -.18918608E+04 E0= -.18918608E+04  d E =-.189186E+04  mag=     6.0001
   8 F= -.18918716E+04 E0= -.18918716E+04  d E =-.189187E+04  mag=     5.9999
   9 F= -.18918825E+04 E0= -.18918825E+04  d E =-.189188E+04  mag=     6.0001
  10 F= -.18918925E+04 E0= -.18918925E+04  d E =-.189189E+04  mag=     6.0001
  11 F= -.18919008E+04 E0= -.18919008E+04  d E =-.189190E+04  mag=     5.9999
  12 F= -.18919066E+04 E0= -.18919066E+04  d E =-.189191E+04  mag=     5.9997
  13 F= -.18919093E+04 E0= -.18919093E+04  d E =-.189191E+04  mag=     6.0000
  14 F= -.18919115E+04 E0= -.18919115E+04  d E =-.189191E+04  mag=     6.0000
  15 F= -.18919137E+04 E0= -.18919137E+04  d E =-.189191E+04  mag=     6.0002
  16 F= -.18919151E+04 E0= -.18919151E+04  d E =-.189192E+04  mag=     6.0000
  17 F= -.18919162E+04 E0= -.18919162E+04  d E =-.189192E+04  mag=     6.0000
  18 F= -.18919172E+04 E0= -.18919172E+04  d E =-.189192E+04  mag=     6.0000
   1 F= -.18919187E+04 E0= -.18919187E+04  d E =-.590388E-11  mag=     6.0000

       N       E                     dE             d eps       ncg     rms          rms(c)
...
DAV:   3    -0.189195334273E+04    0.57056E-01   -0.70837E-02  1744   0.651E-01    0.103E+00
DAV:   4    -0.189191833545E+04    0.35007E-01   -0.18667E-01  1832   0.924E-01    0.450E-01
DAV:   5    -0.189192065565E+04   -0.23202E-02   -0.42049E-02  1816   0.388E-01    0.423E-01
DAV:   6    -0.189191941306E+04    0.12426E-02   -0.95224E-03  2080   0.155E-01    0.285E-01
DAV:   7    -0.189191887348E+04    0.53958E-03   -0.23884E-03  1696   0.988E-02    0.199E-01
DAV:   8    -0.189191871646E+04    0.15702E-03   -0.90167E-04  1296   0.583E-02
   1 F= -.18919187E+04 E0= -.18919187E+04  d E =-.590388E-11  mag=     6.0000

  free  energy   TOTEN  =     -1891.91871646 eV
  energy  without entropy=    -1891.91871646  energy(sigma->0) =    -1891.91871646
```

It has 2 holes more than the nominal charges would give. It started from PET-MAD's structure, with the bonds round one or two ions bent to hold the extra charge, slightly shaken. In 20 steps F fell by 0.74 eV, E0 ended at −1891.9187 eV, and the largest force ended at 0.127 eV/Å. The cell's moment is 6.00 μB, against 8.00 without the defect. The relaxation and the second sampling of k took 110 min of wall time on 16 CPU cores.

Its atoms are N 1 to 16, V 17 to 24, Se 25 to 56 and Ba 57 to 95. These are the relaxed atoms nearest to the defect, and any others that moved far, with the moments that VASP found in their spheres.

| Atom | From the defect (Å) | Offset x, y, z (Å) | Moved (Å) | Moment (μB) |
|---|---|---|---|---|
| N3 | 2.70 | 1.09 1.52 1.95 | 0.20 | −0.04 |
| N6 | 2.78 | 1.01 −1.71 1.95 | 0.12 | −0.04 |
| V17 | 2.91 | 1.89 −0.12 2.21 | 0.34 | 0.05 |
| Se38 | 3.10 | −0.14 −0.15 −3.09 | 0.06 | 0.00 |
| Se34 | 3.14 | −3.08 −0.18 0.54 | 0.07 | −0.01 |
| V20 | 3.51 | 0.08 3.11 1.62 | 0.05 | 0.89 |
| N8 | 3.54 | −0.61 3.48 0.10 | 0.55 | −0.10 |
| Ba72 | 3.65 | −1.30 −0.16 3.40 | 0.27 | 0.01 |
| V24 | 3.72 | 0.09 −3.35 1.62 | 0.08 | 0.91 |
| Se26 | 3.78 | 3.73 −0.17 0.62 | 0.25 | 0.00 |
| N16 | 3.81 | −0.60 −3.76 0.09 | 0.30 | −0.10 |
| Ba73 | 3.95 | −0.23 2.98 −2.58 | 0.17 | 0.00 |
| Ba92 | 4.19 | −0.23 −3.28 −2.60 | 0.14 | 0.00 |
| Ba60 | 4.24 | 3.09 −0.16 −2.90 | 0.14 | 0.00 |
| N1 | 4.58 | 2.51 −0.15 3.83 | 0.36 | −0.01 |

VASP's levels round the last filled one were these, in eV.

```
 spin component 1
 k-point     1 :       0.2300    0.1450    0.2500
  band No.  band energies     occupation
    373       2.2516      1.00000
    374       2.3173      1.00000
    375       2.4732      1.00000
    376       2.5033      1.00000
    377       2.5938      1.00000
    378       2.6458      1.00000
    379       3.4001      0.00000
    380       3.5086      0.00000
    381       3.6584      0.00000
    382       3.8159      0.00000
    383       3.8483      0.00000
    384       3.8941      0.00000
 spin component 2
 k-point     1 :       0.2300    0.1450    0.2500
  band No.  band energies     occupation
    367       1.1211      1.00000
    368       1.1474      1.00000
    369       1.1647      1.00000
    370       1.2174      1.00000
    371       1.3001      1.00000
    372       1.3990      1.00000
    373       3.6129      0.00000
    374       3.7041      0.00000
    375       3.7544      0.00000
    376       3.8127      0.00000
    377       3.8832      0.00000
    378       3.9865      0.00000
```

The mean potential at the atoms differs from the perfect cell's so that +0.148 eV is added to each, and the perfect cell's highest filled level, 2.770 eV, is taken away. The shares are from VASP's projections on the atoms.

| Spin | Band | Level (eV) | Filling | Atoms spanned | Largest shares |
|---|---|---|---|---|---|
| up | 378 | 0.02 | 1.00 | 3.8 | V19 38%, V22 34%, V23 5% |
| up | 379 | 0.78 | 0.00 | 4.1 | V17 40%, V24 21%, V20 20% |
| down | 372 | −1.22 | 1.00 | 21.3 | N1 11%, N3 10%, N8 7% |
| down | 373 | 0.99 | 0.00 | 4.4 | V17 41%, V20 18%, V24 16% |

E_defect − E_perfect = −1891.9187 − (−1921.0427) = 29.124 eV.

With the second sampling of k the same atoms gave this.

```
   1 F= -.18920685E+04 E0= -.18920685E+04  d E =-.333668E-14  mag=     6.0000
```

There the difference is −1892.0685 − (−1921.2049) = 29.136 eV. The error bar is √(0.012² + 0.004²), which is rounded to 0.01 eV.

Against the pure elements, with E_F = 0, E_f = 29.124 + (−26.193) = 2.93 ± 0.01 eV. It becomes 2.93 + (−2.40) = 0.53 eV when N-rich and 2.93 + (−0.08) = 2.85 eV when N-poor.

##### Charge −1

VASP printed this energy after each step of the relaxation, in eV, and then these last iterations.

```
   1 F= -.18873151E+04 E0= -.18873151E+04  d E =-.132278E-14  mag=     7.0009
   1 F= -.18881755E+04 E0= -.18881755E+04  d E =-.188818E+04  mag=     6.9985
   2 F= -.18885158E+04 E0= -.18885158E+04  d E =-.188852E+04  mag=     6.9997
   3 F= -.18886633E+04 E0= -.18886633E+04  d E =-.188866E+04  mag=     6.9985
   4 F= -.18887381E+04 E0= -.18887381E+04  d E =-.188874E+04  mag=     7.0008
   5 F= -.18887838E+04 E0= -.18887838E+04  d E =-.188878E+04  mag=     7.0002
   6 F= -.18888027E+04 E0= -.18888027E+04  d E =-.188880E+04  mag=     7.0003
   7 F= -.18888150E+04 E0= -.18888150E+04  d E =-.188882E+04  mag=     7.0005
   8 F= -.18888210E+04 E0= -.18888210E+04  d E =-.188882E+04  mag=     7.0002
   9 F= -.18888254E+04 E0= -.18888254E+04  d E =-.188883E+04  mag=     7.0003
  10 F= -.18888296E+04 E0= -.18888296E+04  d E =-.188883E+04  mag=     7.0001
  11 F= -.18888326E+04 E0= -.18888326E+04  d E =-.188883E+04  mag=     7.0001
  12 F= -.18888359E+04 E0= -.18888359E+04  d E =-.188884E+04  mag=     7.0002
  13 F= -.18888378E+04 E0= -.18888378E+04  d E =-.188884E+04  mag=     7.0001
  14 F= -.18888398E+04 E0= -.18888398E+04  d E =-.188884E+04  mag=     7.0000
  15 F= -.18888422E+04 E0= -.18888422E+04  d E =-.188884E+04  mag=     7.0005
  16 F= -.18888437E+04 E0= -.18888437E+04  d E =-.188884E+04  mag=     7.0000
  17 F= -.18888452E+04 E0= -.18888452E+04  d E =-.188885E+04  mag=     6.9995
  18 F= -.18888464E+04 E0= -.18888464E+04  d E =-.188885E+04  mag=     6.9998
   1 F= -.18888479E+04 E0= -.18888479E+04  d E =-.492915E-14  mag=     7.0000

       N       E                     dE             d eps       ncg     rms          rms(c)
...
DAV:   6    -0.188884958135E+04    0.30566E-02   -0.15980E-02  2112   0.212E-01    0.364E-01
DAV:   7    -0.188884859638E+04    0.98497E-03   -0.97200E-03  1776   0.177E-01    0.233E-01
DAV:   8    -0.188884841584E+04    0.18054E-03   -0.42825E-03  1848   0.126E-01    0.165E-01
DAV:   9    -0.188884820226E+04    0.21358E-03   -0.50549E-04   992   0.595E-02    0.133E-01
DAV:  10    -0.188884796298E+04    0.23928E-03   -0.11322E-03  1488   0.667E-02    0.727E-02
DAV:  11    -0.188884792955E+04    0.33431E-04   -0.10866E-03  1432   0.580E-02
   1 F= -.18888479E+04 E0= -.18888479E+04  d E =-.492915E-14  mag=     7.0000

  free  energy   TOTEN  =     -1888.84792955 eV
  energy  without entropy=    -1888.84792955  energy(sigma->0) =    -1888.84792955
```

It has 1 hole more than the nominal charges would give. It started from the perfect crystal's positions, with the bonds round one or two ions bent to hold the extra charge, slightly shaken. In 20 steps F fell by 1.53 eV, E0 ended at −1888.8479 eV, and the largest force ended at 0.079 eV/Å. The cell's moment is 7.00 μB, against 8.00 without the defect. The relaxation and the second sampling of k took 124 min of wall time on 16 CPU cores.

Its atoms are N 1 to 16, V 17 to 24, Se 25 to 56 and Ba 57 to 95. These are the relaxed atoms nearest to the defect, and any others that moved far, with the moments that VASP found in their spheres.

| Atom | From the defect (Å) | Offset x, y, z (Å) | Moved (Å) | Moment (μB) |
|---|---|---|---|---|
| N3 | 2.69 | 1.07 1.56 1.92 | 0.24 | −0.16 |
| N6 | 2.83 | 1.05 −1.78 1.92 | 0.20 | −0.08 |
| V17 | 2.91 | 1.87 −0.12 2.23 | 0.33 | 0.70 |
| Se38 | 3.10 | −0.14 −0.16 −3.09 | 0.05 | 0.00 |
| Se34 | 3.15 | −3.10 −0.20 0.53 | 0.04 | −0.01 |
| N8 | 3.56 | −0.63 3.50 0.10 | 0.57 | −0.11 |
| V20 | 3.57 | 0.12 3.17 1.63 | 0.04 | 0.96 |
| Ba72 | 3.62 | −1.29 −0.15 3.38 | 0.30 | 0.01 |
| V24 | 3.74 | 0.07 −3.37 1.63 | 0.10 | 0.91 |
| Se26 | 3.77 | 3.73 −0.15 0.57 | 0.23 | 0.00 |
| N16 | 3.84 | −0.61 −3.79 0.10 | 0.33 | −0.10 |
| Ba73 | 3.90 | −0.22 2.97 −2.52 | 0.22 | 0.00 |
| Ba92 | 4.17 | −0.23 −3.28 −2.56 | 0.17 | 0.00 |
| Ba60 | 4.23 | 3.10 −0.16 −2.88 | 0.15 | 0.00 |
| N1 | 4.61 | 2.49 −0.10 3.87 | 0.35 | −0.08 |
| Ba65 | 5.46 | 2.06 2.91 4.13 | 0.31 | 0.01 |

VASP's levels round the last filled one were these, in eV.

```
 spin component 1
 k-point     1 :       0.2300    0.1450    0.2500
  band No.  band energies     occupation
    374       2.4533      1.00000
    375       2.5030      1.00000
    376       2.5519      1.00000
    377       2.6317      1.00000
    378       2.6685      1.00000
    379       2.7285      1.00000
    380       3.5725      0.00000
    381       3.6405      0.00000
    382       3.7946      0.00000
    383       3.8249      0.00000
    384       3.8942      0.00000
    385       3.9426      0.00000
 spin component 2
 k-point     1 :       0.2300    0.1450    0.2500
  band No.  band energies     occupation
    367       1.1490      1.00000
    368       1.1774      1.00000
    369       1.1992      1.00000
    370       1.2773      1.00000
    371       1.3442      1.00000
    372       1.4746      1.00000
    373       3.7092      0.00000
    374       3.7694      0.00000
    375       3.8600      0.00000
    376       3.9513      0.00000
    377       3.9690      0.00000
    378       4.0230      0.00000
```

The mean potential at the atoms differs from the perfect cell's so that +0.122 eV is added to each, and the perfect cell's highest filled level, 2.770 eV, is taken away. The shares are from VASP's projections on the atoms.

| Spin | Band | Level (eV) | Filling | Atoms spanned | Largest shares |
|---|---|---|---|---|---|
| up | 379 | 0.08 | 1.00 | 7.3 | V17 26%, V20 21%, V19 12% |
| up | 380 | 0.92 | 0.00 | 3.5 | V17 39%, V24 36%, V20 3% |
| down | 372 | −1.17 | 1.00 | 13.1 | N3 17%, N8 14%, N1 12% |
| down | 373 | 1.06 | 0.00 | 42.9 | Ba57 5%, Ba67 4%, Ba76 4% |

VASP's potentials at the atoms were these, in eV.

```
       1 -67.9643       2 -68.0762       3 -67.9672       4 -67.7402       5 -67.7570
       6 -68.0007       7 -68.0163       8 -67.6204       9 -67.7767      10 -68.1368
      11 -68.1100      12 -67.7060      13 -67.7438      14 -68.0712      15 -68.0766
      16 -67.7544      17 -55.7955      18 -55.3070      19 -55.3459      20 -55.4247
      21 -55.3758      22 -55.2417      23 -55.3672      24 -55.5799      25 -59.2282
      26 -59.4658      27 -59.4439      28 -59.2794      29 -59.0629      30 -59.1433
      31 -59.0531      32 -59.3008      33 -59.2202      34 -59.1434      35 -59.4939
      36 -59.2036      37 -59.0022      38 -58.8221      39 -59.0119      40 -59.2769
      41 -59.2257      42 -59.3716      43 -59.4605      44 -59.2635      45 -59.0545
      46 -59.1661      47 -59.0599      48 -59.3034      49 -59.2283      50 -59.3938
      51 -59.5143      52 -59.2617      53 -59.0183      54 -59.1828      55 -59.0522
      56 -59.2698      57 -42.6121      58 -42.2421      59 -42.2618      60 -42.5770
      61 -42.1764      62 -42.2023      63 -42.2463      64 -42.0336      65 -42.1216
      66 -42.5755      67 -42.6175      68 -42.1966      69 -42.2592      70 -42.5099
      71 -42.1537      72 -42.1473      73 -42.1510      74 -42.0809      75 -42.3386
      76 -42.6101      77 -42.2314      78 -42.2763      79 -42.5739      80 -42.1989
      81 -42.2401      82 -42.2091      83 -41.8747      84 -42.1634      85 -42.2896
      86 -42.6238      87 -42.2327      88 -42.2614      89 -42.5740      90 -42.2068
      91 -42.2040      92 -42.2014      93 -41.9010      94 -42.0853      95 -42.2435
```

The point-charge model gives +0.105 eV for the images. Beyond 6.66 Å the 56 far atoms' potentials differ from the model's by +0.097 V, with a scatter of 0.052 V. So E_corr = 0.105 − (−1)(0.097) = +0.202 eV.

E_defect − E_perfect = −1888.8479 − (−1921.0427) = 32.195 eV.

With the second sampling of k the same atoms gave this.

```
   1 F= -.18890006E+04 E0= -.18890006E+04  d E =-.170268E-13  mag=     7.0000
```

There the difference is −1889.0006 − (−1921.2049) = 32.204 eV. The error bar is √(0.010² + 0.052² + 0.001²), which is rounded to 0.06 eV.

Against the pure elements, with E_F = 0, E_f = 32.195 + (0.202) + (−26.193) + (−1)(2.756) = 3.45 ± 0.06 eV. It becomes 3.45 + (−2.40) = 1.05 eV when N-rich and 3.45 + (−0.08) = 3.37 eV when N-poor.

##### Charge −2

VASP printed this energy after each step of the relaxation, in eV, and then these last iterations.

```
   1 F= -.18843318E+04 E0= -.18843318E+04  d E =-.117321E-14  mag=     8.0000
   1 F= -.18851657E+04 E0= -.18851657E+04  d E =-.188517E+04  mag=     8.0000
   2 F= -.18854113E+04 E0= -.18854113E+04  d E =-.188541E+04  mag=     8.0000
   3 F= -.18855283E+04 E0= -.18855283E+04  d E =-.188553E+04  mag=     8.0000
   4 F= -.18855923E+04 E0= -.18855923E+04  d E =-.188559E+04  mag=     8.0000
   5 F= -.18856247E+04 E0= -.18856247E+04  d E =-.188562E+04  mag=     8.0000
   6 F= -.18856403E+04 E0= -.18856403E+04  d E =-.188564E+04  mag=     8.0000
   7 F= -.18856492E+04 E0= -.18856492E+04  d E =-.188565E+04  mag=     8.0000
   8 F= -.18856529E+04 E0= -.18856529E+04  d E =-.188565E+04  mag=     8.0000
   9 F= -.18856554E+04 E0= -.18856554E+04  d E =-.188566E+04  mag=     8.0000
  10 F= -.18856572E+04 E0= -.18856572E+04  d E =-.188566E+04  mag=     8.0000
  11 F= -.18856580E+04 E0= -.18856580E+04  d E =-.188566E+04  mag=     8.0000
  12 F= -.18856587E+04 E0= -.18856587E+04  d E =-.188566E+04  mag=     8.0000
  13 F= -.18856595E+04 E0= -.18856595E+04  d E =-.188566E+04  mag=     8.0000
  14 F= -.18856601E+04 E0= -.18856601E+04  d E =-.188566E+04  mag=     8.0000
  15 F= -.18856609E+04 E0= -.18856609E+04  d E =-.188566E+04  mag=     8.0000
  16 F= -.18856613E+04 E0= -.18856613E+04  d E =-.188566E+04  mag=     8.0000
   1 F= -.18856618E+04 E0= -.18856618E+04  d E =-.296199E-29  mag=     8.0000

       N       E                     dE             d eps       ncg     rms          rms(c)
...
DAV:   4    -0.188566248770E+04    0.17429E-01   -0.14259E-01  1808   0.707E-01    0.351E-01
DAV:   5    -0.188566390530E+04   -0.14176E-02   -0.24713E-02  1792   0.294E-01    0.404E-01
DAV:   6    -0.188566234421E+04    0.15611E-02   -0.77586E-03  1864   0.132E-01    0.248E-01
DAV:   7    -0.188566201332E+04    0.33089E-03   -0.93844E-03  1800   0.169E-01    0.156E-01
DAV:   8    -0.188566194789E+04    0.65430E-04   -0.24116E-03  1512   0.103E-01    0.122E-01
DAV:   9    -0.188566183822E+04    0.10967E-03   -0.67794E-04  1216   0.441E-02
   1 F= -.18856618E+04 E0= -.18856618E+04  d E =-.296199E-29  mag=     8.0000

  free  energy   TOTEN  =     -1885.66183822 eV
  energy  without entropy=    -1885.66183822  energy(sigma->0) =    -1885.66183822
```

At this charge every ion could keep its nominal one. It started from the perfect crystal's positions, slightly shaken. In 18 steps F fell by 1.33 eV, E0 ended at −1885.6618 eV, and the largest force ended at 0.042 eV/Å. The cell's moment is 8.00 μB, against 8.00 without the defect. The relaxation and the second sampling of k took 74 min of wall time on 16 CPU cores.

Its atoms are N 1 to 16, V 17 to 24, Se 25 to 56 and Ba 57 to 95. These are the relaxed atoms nearest to the defect, and any others that moved far, with the moments that VASP found in their spheres.

| Atom | From the defect (Å) | Offset x, y, z (Å) | Moved (Å) | Moment (μB) |
|---|---|---|---|---|
| N3 | 2.78 | 1.11 1.60 1.99 | 0.18 | −0.17 |
| N6 | 2.82 | 1.00 −1.78 1.95 | 0.15 | −0.17 |
| V17 | 2.96 | 1.86 −0.06 2.30 | 0.26 | 1.10 |
| Se38 | 3.10 | −0.14 −0.15 −3.09 | 0.05 | 0.00 |
| Se34 | 3.16 | −3.12 −0.20 0.50 | 0.02 | −0.01 |
| Ba72 | 3.56 | −1.24 −0.20 3.33 | 0.36 | 0.02 |
| N8 | 3.57 | −0.64 3.52 0.06 | 0.58 | −0.12 |
| V20 | 3.61 | 0.11 3.23 1.61 | 0.10 | 1.11 |
| Se26 | 3.73 | 3.69 −0.21 0.50 | 0.16 | 0.00 |
| V24 | 3.74 | 0.10 −3.37 1.63 | 0.09 | 1.12 |
| N16 | 3.84 | −0.63 −3.79 0.08 | 0.32 | −0.11 |
| Ba73 | 3.91 | −0.22 2.98 −2.52 | 0.22 | 0.00 |
| Ba92 | 4.14 | −0.23 −3.27 −2.52 | 0.21 | 0.00 |
| Ba60 | 4.23 | 3.10 −0.18 −2.87 | 0.15 | 0.00 |

VASP's levels round the last filled one were these, in eV.

```
 spin component 1
 k-point     1 :       0.2300    0.1450    0.2500
  band No.  band energies     occupation
    375       2.5434      1.00000
    376       2.5866      1.00000
    377       2.6491      1.00000
    378       2.6831      1.00000
    379       2.7423      1.00000
    380       2.8183      1.00000
    381       3.6325      0.00000
    382       3.7732      0.00000
    383       3.8055      0.00000
    384       3.8895      0.00000
    385       3.9239      0.00000
    386       4.0056      0.00000
 spin component 2
 k-point     1 :       0.2300    0.1450    0.2500
  band No.  band energies     occupation
    367       1.1775      1.00000
    368       1.2210      1.00000
    369       1.2376      1.00000
    370       1.3427      1.00000
    371       1.4385      1.00000
    372       1.5414      1.00000
    373       3.6949      0.00000
    374       3.7600      0.00000
    375       3.8395      0.00000
    376       3.9587      0.00000
    377       4.0037      0.00000
    378       4.0450      0.00000
```

The mean potential at the atoms differs from the perfect cell's so that +0.096 eV is added to each, and the perfect cell's highest filled level, 2.770 eV, is taken away. The shares are from VASP's projections on the atoms.

| Spin | Band | Level (eV) | Filling | Atoms spanned | Largest shares |
|---|---|---|---|---|---|
| up | 380 | 0.14 | 1.00 | 6 | V17 32%, V20 22%, V24 11% |
| up | 381 | 0.96 | 0.00 | 46.9 | Ba76 4%, Ba86 4%, Ba67 4% |
| down | 372 | −1.13 | 1.00 | 10.8 | N1 18%, N3 17%, N6 11% |
| down | 373 | 1.02 | 0.00 | 37.2 | Ba57 5%, Ba76 5%, Ba67 5% |

VASP's potentials at the atoms were these, in eV.

```
       1 -67.6167       2 -68.0501       3 -67.7508       4 -67.7145       5 -67.7296
       6 -67.7471       7 -68.0085       8 -67.5338       9 -67.7154      10 -68.0594
      11 -68.0218      12 -67.6793      13 -67.7239      14 -68.0600      15 -68.0435
      16 -67.4713      17 -55.2263      18 -55.2818      19 -55.3037      20 -55.1819
      21 -55.2907      22 -55.2151      23 -55.2995      24 -55.1715      25 -59.2639
      26 -59.2674      27 -59.4420      28 -59.2951      29 -59.1240      30 -59.1863
      31 -59.0605      32 -59.3293      33 -59.2659      34 -59.1356      35 -59.3929
      36 -59.1839      37 -59.0600      38 -58.8532      39 -59.0616      40 -59.3218
      41 -59.2480      42 -59.3605      43 -59.4492      44 -59.3107      45 -59.1134
      46 -59.2182      47 -59.1161      48 -59.3188      49 -59.2637      50 -59.3800
      51 -59.4166      52 -59.3049      53 -59.0608      54 -59.2297      55 -59.1189
      56 -59.3205      57 -42.6518      58 -42.2954      59 -42.3202      60 -42.5580
      61 -42.1496      62 -42.1628      63 -42.2967      64 -41.9939      65 -42.0659
      66 -42.4569      67 -42.6346      68 -42.2386      69 -42.3189      70 -42.5390
      71 -42.1667      72 -42.0537      73 -42.1525      74 -42.0560      75 -42.3743
      76 -42.6532      77 -42.2972      78 -42.3195      79 -42.6128      80 -42.1507
      81 -42.2284      82 -42.2676      83 -41.8563      84 -42.0344      85 -42.3180
      86 -42.6312      87 -42.2950      88 -42.3243      89 -42.6220      90 -42.1432
      91 -42.2086      92 -42.1648      93 -41.8575      94 -42.0913      95 -42.2898
```

The point-charge model gives +0.420 eV for the images. Beyond 6.66 Å the 56 far atoms' potentials differ from the model's by +0.081 V, with a scatter of 0.045 V. So E_corr = 0.420 − (−2)(0.081) = +0.582 eV.

E_defect − E_perfect = −1885.6618 − (−1921.0427) = 35.381 eV.

With the second sampling of k the same atoms gave this.

```
   1 F= -.18858073E+04 E0= -.18858073E+04  d E =-.291869E-46  mag=     8.0002
```

There the difference is −1885.8073 − (−1921.2049) = 35.398 eV. The error bar is √(0.017² + 0.090² + 0.001²), which is rounded to 0.09 eV.

Against the pure elements, with E_F = 0, E_f = 35.381 + (0.582) + (−26.193) + (−2)(2.756) = 4.26 ± 0.09 eV. It becomes 4.26 + (−2.40) = 1.86 eV when N-rich and 4.26 + (−0.08) = 4.18 eV when N-poor.

##### Its transition levels

Its lowest states cross where E_F = (2.93 − (2.80))/1 = 0.13 eV, from +1 to 0 and E_F = (3.45 − (2.93))/1 = 0.52 eV, from 0 to −1.

#### The Ba interstitial, from void 5

##### Charge +2

VASP printed this energy after each step of the relaxation, in eV, and then these last iterations.

```
   1 F= -.19519698E+04 E0= -.19519698E+04  d E =-.849763E-18  mag=     8.0000
   1 F= -.19522622E+04 E0= -.19522622E+04  d E =-.195226E+04  mag=     8.0000
   2 F= -.19523675E+04 E0= -.19523675E+04  d E =-.195237E+04  mag=     8.0000
   3 F= -.19523989E+04 E0= -.19523989E+04  d E =-.195240E+04  mag=     8.0000
   4 F= -.19524186E+04 E0= -.19524186E+04  d E =-.195242E+04  mag=     8.0000
   5 F= -.19524276E+04 E0= -.19524276E+04  d E =-.195243E+04  mag=     8.0000
   6 F= -.19524342E+04 E0= -.19524342E+04  d E =-.195243E+04  mag=     8.0000
   7 F= -.19524370E+04 E0= -.19524370E+04  d E =-.195244E+04  mag=     8.0000
   8 F= -.19524389E+04 E0= -.19524389E+04  d E =-.195244E+04  mag=     8.0000
   9 F= -.19524400E+04 E0= -.19524400E+04  d E =-.195244E+04  mag=     8.0000
  10 F= -.19524408E+04 E0= -.19524408E+04  d E =-.195244E+04  mag=     8.0000
  11 F= -.19524416E+04 E0= -.19524416E+04  d E =-.195244E+04  mag=     8.0000
  12 F= -.19524421E+04 E0= -.19524421E+04  d E =-.195244E+04  mag=     8.0000
   1 F= -.19524426E+04 E0= -.19524426E+04  d E =-.554624E-14  mag=     8.0000

       N       E                     dE             d eps       ncg     rms          rms(c)
...
DAV:   3    -0.195245604169E+04    0.19865E-01   -0.24980E-02  1736   0.363E-01    0.536E-01
DAV:   4    -0.195244185412E+04    0.14188E-01   -0.62517E-02  1760   0.526E-01    0.196E-01
DAV:   5    -0.195244333034E+04   -0.14762E-02   -0.16835E-02  1832   0.207E-01    0.212E-01
DAV:   6    -0.195244301430E+04    0.31604E-03   -0.19645E-03  1712   0.840E-02    0.138E-01
DAV:   7    -0.195244274986E+04    0.26444E-03   -0.10317E-03  1400   0.682E-02    0.881E-02
DAV:   8    -0.195244260522E+04    0.14464E-03   -0.41244E-04   976   0.546E-02
   1 F= -.19524426E+04 E0= -.19524426E+04  d E =-.554624E-14  mag=     8.0000

  free  energy   TOTEN  =     -1952.44260522 eV
  energy  without entropy=    -1952.44260522  energy(sigma->0) =    -1952.44260522
```

At this charge every ion could keep its nominal one. It started from PET-MAD's structure, slightly shaken. In 14 steps F fell by 0.47 eV, E0 ended at −1952.4426 eV, and the largest force ended at 0.030 eV/Å. The cell's moment is 8.00 μB, against 8.00 without the defect. The relaxation and the second sampling of k took 84 min of wall time on 16 CPU cores.

Its atoms are N 1 to 16, V 17 to 24, Se 25 to 56 and Ba 57 to 97. These are the relaxed atoms nearest to the defect, and any others that moved far, with the moments that VASP found in their spheres.

| Atom | From the defect (Å) | Offset x, y, z (Å) | Moved (Å) | Moment (μB) |
|---|---|---|---|---|
| Ba97 (the defect's) | 0.00 | 0.00 0.00 0.00 |  | 0.01 |
| N12 | 2.59 | −1.75 −1.69 0.89 | 0.18 | −0.10 |
| N2 | 2.78 | −0.41 0.30 2.73 | 0.20 | −0.15 |
| Se49 | 3.06 | 1.83 −1.48 −1.97 | 0.10 | 0.00 |
| V22 | 3.14 | −1.20 −1.39 2.55 | 0.09 | 1.09 |
| Se34 | 3.15 | 2.29 1.72 1.31 | 0.05 | 0.00 |
| Se30 | 3.16 | −1.39 1.73 −2.25 | 0.09 | 0.00 |
| Ba64 | 3.22 | −1.63 2.64 0.85 | 0.77 | 0.01 |
| Ba91 | 3.34 | 2.46 −1.60 1.60 | 0.44 | 0.03 |
| Ba83 | 3.35 | −1.75 −1.61 −2.35 | 0.59 | 0.00 |
| Ba70 | 3.64 | 2.07 1.84 −2.38 | 0.27 | 0.00 |
| V19 | 3.83 | 0.59 1.92 3.26 | 0.17 | 1.11 |
| N15 | 4.25 | −0.17 −2.93 3.07 | 0.07 | −0.15 |
| N7 | 4.64 | −0.19 3.59 2.93 | 0.13 | −0.15 |
| N4 | 5.62 | −1.87 5.21 0.98 | 0.33 | −0.10 |

These pairs are much closer than any of their kind in the perfect crystal: Ba–Ba at 3.22 Å.

VASP's levels round the last filled one were these, in eV.

```
 spin component 1
 k-point     1 :       0.2300    0.1450    0.2500
  band No.  band energies     occupation
    383       2.6467      1.00000
    384       2.6757      1.00000
    385       2.7369      1.00000
    386       2.7612      1.00000
    387       2.8133      1.00000
    388       2.8600      1.00000
    389       3.7531      0.00000
    390       3.8659      0.00000
    391       3.9480      0.00000
    392       3.9714      0.00000
    393       4.0438      0.00000
    394       4.1087      0.00000
 spin component 2
 k-point     1 :       0.2300    0.1450    0.2500
  band No.  band energies     occupation
    375       1.2697      1.00000
    376       1.3040      1.00000
    377       1.3174      1.00000
    378       1.3737      1.00000
    379       1.4138      1.00000
    380       1.5256      1.00000
    381       3.8274      0.00000
    382       3.8894      0.00000
    383       3.9865      0.00000
    384       4.0948      0.00000
    385       4.1279      0.00000
    386       4.1875      0.00000
```

The mean potential at the atoms differs from the perfect cell's so that −0.083 eV is added to each, and the perfect cell's highest filled level, 2.770 eV, is taken away. The shares are from VASP's projections on the atoms.

| Spin | Band | Level (eV) | Filling | Atoms spanned | Largest shares |
|---|---|---|---|---|---|
| up | 388 | 0.01 | 1.00 | 11.7 | V18 15%, V22 12%, V20 12% |
| up | 389 | 0.90 | 0.00 | 34.7 | V22 10%, Ba97 5%, V23 4% |
| down | 380 | −1.33 | 1.00 | 21.1 | N8 9%, N9 8%, N11 8% |
| down | 381 | 0.97 | 0.00 | 39.5 | Ba97 8%, Ba83 5%, Ba70 5% |

VASP's potentials at the atoms were these, in eV.

```
       1 -67.5344       2 -68.1443       3 -67.8824       4 -67.6871       5 -67.6873
       6 -67.9320       7 -67.9083       8 -67.5300       9 -67.4886      10 -67.8288
      11 -67.8144      12 -67.8271      13 -67.5518      14 -67.9457      15 -67.9136
      16 -67.5745      17 -55.1643      18 -55.1820      19 -55.2970      20 -55.1228
      21 -55.0860      22 -55.3679      23 -55.1276      24 -55.0760      25 -59.0290
      26 -59.3470      27 -59.2126      28 -58.9321      29 -58.8150      30 -59.3946
      31 -58.7721      32 -58.8911      33 -59.0633      34 -59.5289      35 -59.1811
      36 -58.9280      37 -58.7384      38 -59.0379      39 -58.8440      40 -58.9253
      41 -59.0924      42 -59.1666      43 -59.2694      44 -58.8847      45 -58.9444
      46 -59.0703      47 -58.7311      48 -58.9014      49 -59.3027      50 -59.2465
      51 -59.2609      52 -58.8952      53 -58.7482      54 -58.9983      55 -58.7291
      56 -58.9453      57 -42.2497      58 -42.0558      59 -41.9218      60 -42.3547
      61 -42.0226      62 -41.9508      63 -42.2912      64 -42.2008      65 -41.7800
      66 -41.9254      67 -42.2417      68 -41.9524      69 -41.9294      70 -42.5610
      71 -41.9987      72 -41.9762      73 -42.0136      74 -41.8821      75 -41.8725
      76 -42.0312      77 -42.2096      78 -41.9188      79 -41.9009      80 -42.3280
      81 -42.0698      82 -41.8254      83 -42.5583      84 -41.7962      85 -41.7433
      86 -41.8692      87 -42.2184      88 -41.9011      89 -41.9749      90 -42.3379
      91 -42.2444      92 -41.8799      93 -41.9597      94 -41.8180      95 -41.9631
      96 -41.9070      97 -42.4230
```

The point-charge model gives +0.420 eV for the images. Beyond 6.66 Å the 53 far atoms' potentials differ from the model's by −0.086 V, with a scatter of 0.046 V. So E_corr = 0.420 − (+2)(−0.086) = +0.593 eV.

E_defect − E_perfect = −1952.4426 − (−1921.0427) = −31.400 eV.

With the second sampling of k the same atoms gave this.

```
   1 F= -.19526086E+04 E0= -.19526086E+04  d E =-.179688E-26  mag=     8.0000
```

There the difference is −1952.6086 − (−1921.2049) = −31.404 eV. The error bar is √(0.004² + 0.091² + 0.001²), which is rounded to 0.09 eV.

Against the pure elements, with E_F = 0, E_f = −31.400 + (0.593) − (−26.193) + (+2)(2.756) = 0.90 ± 0.09 eV. It becomes 0.90 − (−2.40) = 3.29 eV when N-rich and 0.90 − (−0.08) = 0.98 eV when N-poor.

##### Charge +1

VASP printed this energy after each step of the relaxation, in eV, and then these last iterations.

```
   1 F= -.19481283E+04 E0= -.19481283E+04  d E =-.138145E-11  mag=     8.9997
   1 F= -.19484862E+04 E0= -.19484862E+04  d E =-.194849E+04  mag=     8.9995
   2 F= -.19486123E+04 E0= -.19486123E+04  d E =-.194861E+04  mag=     8.9995
   3 F= -.19486660E+04 E0= -.19486660E+04  d E =-.194867E+04  mag=     9.0008
   4 F= -.19486940E+04 E0= -.19486940E+04  d E =-.194869E+04  mag=     8.9993
   5 F= -.19487056E+04 E0= -.19487056E+04  d E =-.194871E+04  mag=     9.0005
   6 F= -.19487117E+04 E0= -.19487117E+04  d E =-.194871E+04  mag=     9.0003
   7 F= -.19487144E+04 E0= -.19487144E+04  d E =-.194871E+04  mag=     8.9999
   8 F= -.19487167E+04 E0= -.19487167E+04  d E =-.194872E+04  mag=     9.0003
   9 F= -.19487179E+04 E0= -.19487179E+04  d E =-.194872E+04  mag=     8.9996
  10 F= -.19487191E+04 E0= -.19487191E+04  d E =-.194872E+04  mag=     9.0000
  11 F= -.19487198E+04 E0= -.19487198E+04  d E =-.194872E+04  mag=     8.9999
  12 F= -.19487206E+04 E0= -.19487206E+04  d E =-.194872E+04  mag=     8.9999
  13 F= -.19487212E+04 E0= -.19487212E+04  d E =-.194872E+04  mag=     9.0000
  14 F= -.19487214E+04 E0= -.19487214E+04  d E =-.194872E+04  mag=     9.0001
  15 F= -.19487217E+04 E0= -.19487217E+04  d E =-.194872E+04  mag=     9.0000
   1 F= -.19487220E+04 E0= -.19487220E+04  d E =-.665286E-09  mag=     9.0000

       N       E                     dE             d eps       ncg     rms          rms(c)
...
DAV:   4    -0.194872208725E+04    0.19415E-01   -0.96915E-02  1888   0.678E-01    0.294E-01
DAV:   5    -0.194872387808E+04   -0.17908E-02   -0.26042E-02  1728   0.273E-01    0.294E-01
DAV:   6    -0.194872271462E+04    0.11635E-02   -0.59303E-03  1912   0.129E-01    0.177E-01
DAV:   7    -0.194872237467E+04    0.33995E-03   -0.30088E-03  1744   0.107E-01    0.123E-01
DAV:   8    -0.194872214559E+04    0.22909E-03   -0.77753E-04  1256   0.650E-02    0.837E-02
DAV:   9    -0.194872196341E+04    0.18218E-03   -0.44889E-04  1032   0.501E-02
   1 F= -.19487220E+04 E0= -.19487220E+04  d E =-.665286E-09  mag=     9.0000

  free  energy   TOTEN  =     -1948.72196341 eV
  energy  without entropy=    -1948.72196341  energy(sigma->0) =    -1948.72196341
```

It started from PET-MAD's structure, with the bonds round one or two ions bent to hold the extra charge, slightly shaken. In 17 steps F fell by 0.59 eV, E0 ended at −1948.7220 eV, and the largest force ended at 0.059 eV/Å. The cell's moment is 9.00 μB, against 8.00 without the defect. The relaxation and the second sampling of k took 76 min of wall time on 16 CPU cores.

Its atoms are N 1 to 16, V 17 to 24, Se 25 to 56 and Ba 57 to 97. These are the relaxed atoms nearest to the defect, and any others that moved far, with the moments that VASP found in their spheres.

| Atom | From the defect (Å) | Offset x, y, z (Å) | Moved (Å) | Moment (μB) |
|---|---|---|---|---|
| Ba97 (the defect's) | 0.00 | 0.00 0.00 0.00 |  | 0.05 |
| N12 | 2.60 | −1.76 −1.71 0.85 | 0.19 | −0.12 |
| N2 | 2.77 | −0.44 0.29 2.72 | 0.20 | −0.16 |
| Se49 | 3.08 | 1.81 −1.50 −1.99 | 0.10 | 0.00 |
| Se34 | 3.15 | 2.31 1.68 1.34 | 0.08 | 0.00 |
| V22 | 3.16 | −1.23 −1.43 2.53 | 0.10 | 1.25 |
| Se30 | 3.17 | −1.43 1.70 −2.26 | 0.09 | 0.00 |
| Ba64 | 3.21 | −1.68 2.59 0.85 | 0.77 | 0.03 |
| Ba91 | 3.33 | 2.43 −1.64 1.57 | 0.44 | 0.04 |
| Ba83 | 3.33 | −1.76 −1.64 −2.31 | 0.53 | 0.02 |
| Ba70 | 3.60 | 2.02 1.81 −2.36 | 0.24 | 0.02 |
| V19 | 3.79 | 0.56 1.88 3.24 | 0.17 | 1.08 |
| N15 | 4.27 | −0.20 −2.97 3.06 | 0.08 | −0.17 |
| N7 | 4.59 | −0.22 3.56 2.90 | 0.13 | −0.15 |
| N4 | 5.59 | −1.90 5.18 0.95 | 0.32 | −0.11 |

These pairs are much closer than any of their kind in the perfect crystal: Ba–Ba at 3.21 Å.

VASP's levels round the last filled one were these, in eV.

```
 spin component 1
 k-point     1 :       0.2300    0.1450    0.2500
  band No.  band energies     occupation
    384       2.6924      1.00000
    385       2.7599      1.00000
    386       2.7724      1.00000
    387       2.8237      1.00000
    388       2.8700      1.00000
    389       3.6750      1.00000
    390       3.8457      0.00000
    391       3.9234      0.00000
    392       3.9608      0.00000
    393       4.0209      0.00000
    394       4.0841      0.00000
    395       4.1378      0.00000
 spin component 2
 k-point     1 :       0.2300    0.1450    0.2500
  band No.  band energies     occupation
    375       1.2729      1.00000
    376       1.3080      1.00000
    377       1.3183      1.00000
    378       1.3729      1.00000
    379       1.4154      1.00000
    380       1.5267      1.00000
    381       3.8383      0.00000
    382       3.8887      0.00000
    383       3.9822      0.00000
    384       4.0962      0.00000
    385       4.1339      0.00000
    386       4.1950      0.00000
```

The mean potential at the atoms differs from the perfect cell's so that −0.084 eV is added to each, and the perfect cell's highest filled level, 2.770 eV, is taken away. The shares are from VASP's projections on the atoms.

| Spin | Band | Level (eV) | Filling | Atoms spanned | Largest shares |
|---|---|---|---|---|---|
| up | 389 | 0.82 | 1.00 | 25.8 | V22 13%, Ba97 7%, V19 5% |
| up | 390 | 0.99 | 0.00 | 40 | V18 6%, V22 6%, V19 6% |
| down | 380 | −1.33 | 1.00 | 21.2 | N8 10%, N9 7%, N3 7% |
| down | 381 | 0.98 | 0.00 | 45.7 | Ba97 7%, Ba70 4%, Ba83 4% |

The orbital that holds the electron, or part of it, spans 25.8 atoms and lies near the conduction band's edge, so the electron has gone to the band. From this start the defect doesn't localise that carrier, so this isn't counted as a charge state of its own. The carrier is taken as free, which leaves out any weaker binding.

##### Charge 0

VASP printed this energy after each step of the relaxation, in eV, and then these last iterations.

```
   1 F= -.19443240E+04 E0= -.19443238E+04  d E =-.373279E-03  mag=     8.0085
   1 F= -.19446822E+04 E0= -.19446821E+04  d E =-.194468E+04  mag=     8.0024
   2 F= -.19448128E+04 E0= -.19448127E+04  d E =-.194481E+04  mag=     8.0023
   3 F= -.19448669E+04 E0= -.19448669E+04  d E =-.194487E+04  mag=     8.0015
   4 F= -.19448945E+04 E0= -.19448945E+04  d E =-.194489E+04  mag=     8.0012
   5 F= -.19449044E+04 E0= -.19449043E+04  d E =-.194490E+04  mag=     8.0013
   6 F= -.19449089E+04 E0= -.19449088E+04  d E =-.194491E+04  mag=     8.0010
   7 F= -.19449115E+04 E0= -.19449115E+04  d E =-.194491E+04  mag=     8.0008
   8 F= -.19449134E+04 E0= -.19449134E+04  d E =-.194491E+04  mag=     8.0007
   9 F= -.19449145E+04 E0= -.19449145E+04  d E =-.194491E+04  mag=     8.0009
  10 F= -.19449156E+04 E0= -.19449156E+04  d E =-.194492E+04  mag=     8.0008
  11 F= -.19449166E+04 E0= -.19449165E+04  d E =-.194492E+04  mag=     8.0006
  12 F= -.19449171E+04 E0= -.19449171E+04  d E =-.194492E+04  mag=     8.0007
  13 F= -.19449177E+04 E0= -.19449177E+04  d E =-.194492E+04  mag=     8.0008
  14 F= -.19449179E+04 E0= -.19449179E+04  d E =-.194492E+04  mag=     8.0007
  15 F= -.19449182E+04 E0= -.19449182E+04  d E =-.194492E+04  mag=     8.0007
   1 F= -.19449186E+04 E0= -.19449186E+04  d E =-.369151E-04  mag=     8.0007

       N       E                     dE             d eps       ncg     rms          rms(c)
...
DAV:   3    -0.194493191180E+04    0.27781E-01   -0.36475E-02  1744   0.468E-01    0.581E-01
DAV:   4    -0.194491865213E+04    0.13260E-01   -0.90658E-02  1976   0.614E-01    0.309E-01
DAV:   5    -0.194491987062E+04   -0.12185E-02   -0.17645E-02  1784   0.238E-01    0.298E-01
DAV:   6    -0.194491892584E+04    0.94478E-03   -0.54943E-03  1784   0.118E-01    0.178E-01
DAV:   7    -0.194491866654E+04    0.25929E-03   -0.32283E-03  1760   0.980E-02    0.114E-01
DAV:   8    -0.194491857347E+04    0.93073E-04   -0.96272E-04  1352   0.686E-02
   1 F= -.19449186E+04 E0= -.19449186E+04  d E =-.369151E-04  mag=     8.0007

  free  energy   TOTEN  =     -1944.91857347 eV
  energy  without entropy=    -1944.91853656  energy(sigma->0) =    -1944.91855501
```

It started from PET-MAD's structure, with the bonds round one or two ions bent to hold the extra charge, slightly shaken. In 17 steps F fell by 0.59 eV, E0 ended at −1944.9186 eV, and the largest force ended at 0.054 eV/Å. The cell's moment is 8.00 μB, against 8.00 without the defect. The relaxation and the second sampling of k took 56 min of wall time on 16 CPU cores.

Its atoms are N 1 to 16, V 17 to 24, Se 25 to 56 and Ba 57 to 97. These are the relaxed atoms nearest to the defect, and any others that moved far, with the moments that VASP found in their spheres.

| Atom | From the defect (Å) | Offset x, y, z (Å) | Moved (Å) | Moment (μB) |
|---|---|---|---|---|
| Ba97 (the defect's) | 0.00 | 0.00 0.00 0.00 |  | −0.01 |
| N12 | 2.64 | −1.84 −1.66 0.90 | 0.14 | −0.12 |
| N2 | 2.80 | −0.47 0.33 2.74 | 0.19 | −0.15 |
| Se49 | 3.09 | 1.81 −1.46 −2.03 | 0.15 | 0.00 |
| Se34 | 3.16 | 2.28 1.70 1.38 | 0.11 | 0.00 |
| V22 | 3.17 | −1.27 −1.39 2.55 | 0.11 | 1.17 |
| Se30 | 3.18 | −1.46 1.72 −2.24 | 0.11 | 0.00 |
| Ba64 | 3.21 | −1.71 2.57 0.88 | 0.73 | 0.00 |
| Ba91 | 3.30 | 2.42 −1.61 1.57 | 0.45 | 0.01 |
| Ba83 | 3.32 | −1.78 −1.59 −2.30 | 0.52 | −0.01 |
| Ba70 | 3.56 | 1.98 1.84 −2.33 | 0.21 | 0.00 |
| V19 | 3.82 | 0.53 1.92 3.27 | 0.16 | 1.07 |
| N15 | 4.24 | −0.24 −2.93 3.06 | 0.07 | −0.16 |
| N7 | 4.63 | −0.25 3.59 2.91 | 0.13 | −0.15 |

These pairs are much closer than any of their kind in the perfect crystal: Ba–Ba at 3.21 Å, Ba–Ba at 3.30 Å and Ba–Ba at 3.32 Å.

VASP's levels round the last filled one were these, in eV.

```
 spin component 1
 k-point     1 :       0.2300    0.1450    0.2500
  band No.  band energies     occupation
    384       2.6807      1.00000
    385       2.7483      1.00000
    386       2.7569      1.00000
    387       2.8043      1.00000
    388       2.8559      1.00000
    389       3.7045      1.00000
    390       3.8436      0.00036
    391       3.9210      0.00000
    392       3.9585      0.00000
    393       4.0130      0.00000
    394       4.0849      0.00000
    395       4.1428      0.00000
 spin component 2
 k-point     1 :       0.2300    0.1450    0.2500
  band No.  band energies     occupation
    376       1.2935      1.00000
    377       1.3037      1.00000
    378       1.3575      1.00000
    379       1.3942      1.00000
    380       1.5086      1.00000
    381       3.7479      0.99964
    382       3.8615      0.00000
    383       3.9589      0.00000
    384       4.0591      0.00000
    385       4.1130      0.00000
    386       4.1741      0.00000
    387       4.2453      0.00000
```

The mean potential at the atoms differs from the perfect cell's so that −0.078 eV is added to each, and the perfect cell's highest filled level, 2.770 eV, is taken away. The shares are from VASP's projections on the atoms.

| Spin | Band | Level (eV) | Filling | Atoms spanned | Largest shares |
|---|---|---|---|---|---|
| up | 389 | 0.86 | 1.00 | 34.3 | V22 10%, Ba97 5%, V21 5% |
| up | 390 | 1.00 | 0.00 | 40 | V18 7%, V19 6%, V22 6% |
| down | 381 | 0.90 | 1.00 | 28.9 | Ba97 12%, Ba91 6%, Ba83 5% |
| down | 382 | 1.01 | 0.00 | 47.4 | Ba83 4%, Ba80 4%, Ba90 4% |

The orbital that holds the electron, or part of it, spans 28.9 atoms and lies near the conduction band's edge, so the electron has gone to the band. From this start the defect doesn't localise that carrier, so this isn't counted as a charge state of its own. The carrier is taken as free, which leaves out any weaker binding.

##### Its transition levels

Only charge +2 counts as a state of its own, so no level is found.

#### The Ba-on-V antisite, on site V1

##### Charge 0

VASP printed this energy after each step of the relaxation, in eV, and then these last iterations.

```
   1 F= -.19302751E+04 E0= -.19302751E+04  d E =-.200771E-36  mag=     5.0000
   1 F= -.19313096E+04 E0= -.19313096E+04  d E =-.193131E+04  mag=     4.9999
   2 F= -.19317597E+04 E0= -.19317597E+04  d E =-.193176E+04  mag=     4.9998
   3 F= -.19319249E+04 E0= -.19319249E+04  d E =-.193192E+04  mag=     5.0001
   4 F= -.19319966E+04 E0= -.19319966E+04  d E =-.193200E+04  mag=     5.0001
   5 F= -.19320248E+04 E0= -.19320248E+04  d E =-.193202E+04  mag=     5.0000
   6 F= -.19320397E+04 E0= -.19320397E+04  d E =-.193204E+04  mag=     4.9999
   7 F= -.19320489E+04 E0= -.19320489E+04  d E =-.193205E+04  mag=     4.9998
   8 F= -.19320561E+04 E0= -.19320561E+04  d E =-.193206E+04  mag=     5.0000
   9 F= -.19320612E+04 E0= -.19320612E+04  d E =-.193206E+04  mag=     5.0000
  10 F= -.19320638E+04 E0= -.19320638E+04  d E =-.193206E+04  mag=     4.9999
  11 F= -.19320665E+04 E0= -.19320665E+04  d E =-.193207E+04  mag=     5.0001
  12 F= -.19320682E+04 E0= -.19320682E+04  d E =-.193207E+04  mag=     5.0000
  13 F= -.19320696E+04 E0= -.19320696E+04  d E =-.193207E+04  mag=     5.0001
  14 F= -.19320707E+04 E0= -.19320707E+04  d E =-.193207E+04  mag=     5.0001
  15 F= -.19320715E+04 E0= -.19320715E+04  d E =-.193207E+04  mag=     5.0000
  16 F= -.19320722E+04 E0= -.19320722E+04  d E =-.193207E+04  mag=     5.0000
  17 F= -.19320732E+04 E0= -.19320732E+04  d E =-.193207E+04  mag=     5.0000
  18 F= -.19320738E+04 E0= -.19320738E+04  d E =-.193207E+04  mag=     5.0001
   1 F= -.19320741E+04 E0= -.19320741E+04  d E =-.291860E-23  mag=     5.0000

       N       E                     dE             d eps       ncg     rms          rms(c)
DAV:   1    -0.193210456394E+04   -0.19321E+04   -0.74722E-01  1664   0.159E+00    0.937E-01
DAV:   2    -0.193209362534E+04    0.10939E-01   -0.61471E-02  1704   0.482E-01    0.608E-01
DAV:   3    -0.193208072188E+04    0.12903E-01   -0.16800E-02  1720   0.276E-01    0.375E-01
DAV:   4    -0.193207348307E+04    0.72388E-02   -0.38411E-02  1704   0.364E-01    0.126E-01
DAV:   5    -0.193207421444E+04   -0.73137E-03   -0.84318E-03  1872   0.153E-01    0.145E-01
DAV:   6    -0.193207409911E+04    0.11533E-03   -0.13113E-03  1368   0.627E-02
   1 F= -.19320741E+04 E0= -.19320741E+04  d E =-.291860E-23  mag=     5.0000

  free  energy   TOTEN  =     -1932.07409911 eV
  energy  without entropy=    -1932.07409911  energy(sigma->0) =    -1932.07409911
```

It has 2 holes more than the nominal charges would give. It started from PET-MAD's structure, with the bonds round one or two ions bent to hold the extra charge, slightly shaken. In 20 steps F fell by 1.80 eV, E0 ended at −1932.0741 eV, and the largest force ended at 0.036 eV/Å. The cell's moment is 5.00 μB, against 8.00 without the defect. The relaxation and the second sampling of k took 103 min of wall time on 16 CPU cores.

Its atoms are N 1 to 16, V 17 to 23, Se 24 to 55 and Ba 56 to 96. These are the relaxed atoms nearest to the defect, and any others that moved far, with the moments that VASP found in their spheres.

| Atom | From the defect (Å) | Offset x, y, z (Å) | Moved (Å) | Moment (μB) |
|---|---|---|---|---|
| Ba66 (the defect's) | 0.00 | 0.00 0.00 0.00 | 0.54 | 0.00 |
| N5 | 2.41 | 1.19 −1.14 1.76 | 1.14 | 0.00 |
| N2 | 2.62 | −0.99 −2.16 −1.10 | 0.38 | 0.00 |
| N7 | 2.63 | −0.65 2.16 −1.35 | 0.89 | −0.03 |
| Se33 | 3.23 | 1.56 −0.28 −2.82 | 0.25 | 0.00 |
| Ba63 | 3.40 | −1.76 0.02 −2.91 | 0.28 | 0.00 |
| Ba61 | 3.67 | −3.57 −0.42 0.73 | 0.32 | 0.01 |
| Ba72 | 3.69 | 3.54 −0.51 0.94 | 0.42 | 0.01 |
| Ba75 | 3.70 | 0.04 3.55 1.04 | 0.47 | 0.01 |
| Ba95 | 3.73 | 0.24 −3.50 1.28 | 0.27 | 0.00 |
| Ba76 | 4.10 | 0.48 −0.39 4.05 | 0.27 | 0.00 |
| Se34 | 4.13 | 3.05 2.73 0.50 | 0.27 | 0.00 |
| V18 | 4.13 | −1.91 3.34 −1.51 | 0.35 | 0.29 |
| Ba71 | 4.28 | 1.50 2.94 −2.73 | 0.22 | 0.01 |
| N4 | 5.22 | −2.65 3.27 −3.09 | 0.47 | −0.03 |
| N14 | 5.23 | −1.22 4.98 −1.03 | 0.41 | −0.10 |
| Se35 | 5.66 | 3.87 −0.26 4.12 | 0.31 | 0.00 |

VASP's levels round the last filled one were these, in eV.

```
 spin component 1
 k-point     1 :       0.2300    0.1450    0.2500
  band No.  band energies     occupation
    377       2.4737      1.00000
    378       2.5070      1.00000
    379       2.6300      1.00000
    380       2.6885      1.00000
    381       2.7177      1.00000
    382       2.8128      1.00000
    383       3.6039      0.00000
    384       3.8023      0.00000
    385       3.8705      0.00000
    386       3.9580      0.00000
    387       3.9867      0.00000
    388       4.0779      0.00000
 spin component 2
 k-point     1 :       0.2300    0.1450    0.2500
  band No.  band energies     occupation
    372       1.2985      1.00000
    373       1.5654      1.00000
    374       1.6704      1.00000
    375       2.1946      1.00000
    376       2.3132      1.00000
    377       2.4975      1.00000
    378       3.7562      0.00000
    379       3.8501      0.00000
    380       3.9063      0.00000
    381       3.9829      0.00000
    382       4.0670      0.00000
    383       4.1408      0.00000
```

The mean potential at the atoms differs from the perfect cell's so that −0.049 eV is added to each, and the perfect cell's highest filled level, 2.770 eV, is taken away. The shares are from VASP's projections on the atoms.

| Spin | Band | Level (eV) | Filling | Atoms spanned | Largest shares |
|---|---|---|---|---|---|
| up | 382 | −0.01 | 1.00 | 6.8 | V20 28%, V23 20%, V17 11% |
| up | 383 | 0.79 | 0.00 | 3.5 | V22 38%, V21 37% |
| down | 377 | −0.32 | 1.00 | 2.6 | N5 59%, Ba66 14%, Ba76 6% |
| down | 378 | 0.94 | 0.00 | 5.2 | V21 37%, V22 23% |

E_defect − E_perfect = −1932.0741 − (−1921.0427) = −11.031 eV.

With the second sampling of k the same atoms gave this.

```
   1 F= -.19322131E+04 E0= -.19322131E+04  d E =-.112867E-26  mag=     5.0000
```

There the difference is −1932.2131 − (−1921.2049) = −11.008 eV. The error bar is √(0.023² + 0.000²), which is rounded to 0.03 eV.

Against the pure elements, with E_F = 0, E_f = −11.031 − (−26.193) + (−11.924) = 3.24 ± 0.03 eV. It becomes 3.24 − (−2.40) + (−2.72) = 2.92 eV when N-rich and 3.24 − (−0.08) + (−0.40) = 2.92 eV when N-poor.

##### Charge −1

VASP printed this energy after each step of the relaxation, in eV, and then these last iterations.

```
   1 F= -.19170506E+04 E0= -.19170506E+04  d E =-.105608E-06  mag=     6.0003
   1 F= -.19210057E+04 E0= -.19210057E+04  d E =-.192101E+04  mag=     6.0001
   2 F= -.19250518E+04 E0= -.19250518E+04  d E =-.192505E+04  mag=     5.9988
   3 F= -.19268933E+04 E0= -.19268933E+04  d E =-.192689E+04  mag=     6.0014
   4 F= -.19276210E+04 E0= -.19276210E+04  d E =-.192762E+04  mag=     5.9989
   5 F= -.19280279E+04 E0= -.19280279E+04  d E =-.192803E+04  mag=     6.0004
   6 F= -.19282748E+04 E0= -.19282748E+04  d E =-.192827E+04  mag=     5.9988
   7 F= -.19284296E+04 E0= -.19284296E+04  d E =-.192843E+04  mag=     6.0002
   8 F= -.19285133E+04 E0= -.19285133E+04  d E =-.192851E+04  mag=     5.9994
   9 F= -.19285700E+04 E0= -.19285700E+04  d E =-.192857E+04  mag=     6.0000
  10 F= -.19286129E+04 E0= -.19286129E+04  d E =-.192861E+04  mag=     5.9999
  11 F= -.19286366E+04 E0= -.19286366E+04  d E =-.192864E+04  mag=     6.0005
  12 F= -.19286610E+04 E0= -.19286610E+04  d E =-.192866E+04  mag=     6.0000
  13 F= -.19286785E+04 E0= -.19286785E+04  d E =-.192868E+04  mag=     5.9997
  14 F= -.19286900E+04 E0= -.19286900E+04  d E =-.192869E+04  mag=     6.0005
  15 F= -.19287016E+04 E0= -.19287016E+04  d E =-.192870E+04  mag=     6.0000
  16 F= -.19287135E+04 E0= -.19287135E+04  d E =-.192871E+04  mag=     6.0001
  17 F= -.19287293E+04 E0= -.19287293E+04  d E =-.192873E+04  mag=     6.0005
  18 F= -.19287414E+04 E0= -.19287414E+04  d E =-.192874E+04  mag=     5.9996
  19 F= -.19287527E+04 E0= -.19287527E+04  d E =-.192875E+04  mag=     5.9996
  20 F= -.19287630E+04 E0= -.19287630E+04  d E =-.192876E+04  mag=     5.9999
  21 F= -.19287719E+04 E0= -.19287719E+04  d E =-.192877E+04  mag=     6.0000
  22 F= -.19287778E+04 E0= -.19287778E+04  d E =-.192878E+04  mag=     5.9999
  23 F= -.19287827E+04 E0= -.19287827E+04  d E =-.192878E+04  mag=     6.0000
  24 F= -.19287869E+04 E0= -.19287869E+04  d E =-.192879E+04  mag=     5.9999
  25 F= -.19287904E+04 E0= -.19287904E+04  d E =-.192879E+04  mag=     6.0001
  26 F= -.19287942E+04 E0= -.19287942E+04  d E =-.192879E+04  mag=     6.0001
  27 F= -.19287931E+04 E0= -.19287931E+04  d E =-.192879E+04  mag=     5.9998
  28 F= -.19287968E+04 E0= -.19287968E+04  d E =-.192880E+04  mag=     6.0001
  29 F= -.19287981E+04 E0= -.19287981E+04  d E =-.192880E+04  mag=     6.0001
  30 F= -.19287998E+04 E0= -.19287998E+04  d E =-.192880E+04  mag=     6.0000
   1 F= -.19288009E+04 E0= -.19288009E+04  d E =-.236782E-18  mag=     6.0000

       N       E                     dE             d eps       ncg     rms          rms(c)
...
DAV:   6    -0.192880372871E+04    0.24588E-02   -0.14905E-02  2528   0.211E-01    0.323E-01
DAV:   7    -0.192880260006E+04    0.11287E-02   -0.45975E-03  1848   0.132E-01    0.238E-01
DAV:   8    -0.192880182487E+04    0.77519E-03   -0.19096E-03  1528   0.963E-02    0.150E-01
DAV:   9    -0.192880101595E+04    0.80892E-03   -0.17880E-03  1544   0.116E-01    0.864E-02
DAV:  10    -0.192880091213E+04    0.10382E-03   -0.19836E-03  1600   0.807E-02    0.786E-02
DAV:  11    -0.192880088116E+04    0.30979E-04   -0.26940E-04   912   0.378E-02
   1 F= -.19288009E+04 E0= -.19288009E+04  d E =-.236782E-18  mag=     6.0000

  free  energy   TOTEN  =     -1928.80088116 eV
  energy  without entropy=    -1928.80088116  energy(sigma->0) =    -1928.80088116
```

It has 1 hole more than the nominal charges would give. It started from the perfect crystal's positions, with the bonds round one or two ions bent to hold the extra charge, slightly shaken. In 32 steps F fell by 11.75 eV, E0 ended at −1928.8009 eV, and the largest force ended at 0.101 eV/Å. The cell's moment is 6.00 μB, against 8.00 without the defect. The relaxation and the second sampling of k took 102 min of wall time on 16 CPU cores.

Its atoms are N 1 to 16, V 17 to 23, Se 24 to 55 and Ba 56 to 96. These are the relaxed atoms nearest to the defect, and any others that moved far, with the moments that VASP found in their spheres.

| Atom | From the defect (Å) | Offset x, y, z (Å) | Moved (Å) | Moment (μB) |
|---|---|---|---|---|
| Ba66 (the defect's) | 0.00 | 0.00 0.00 0.00 | 0.57 | 0.00 |
| N5 | 2.44 | 1.03 −1.20 1.86 | 1.21 | 0.00 |
| N2 | 2.61 | −1.29 −2.06 −0.96 | 0.22 | −0.06 |
| N7 | 2.64 | −0.91 2.09 −1.34 | 0.89 | −0.03 |
| Se33 | 3.18 | 1.36 −0.34 −2.85 | 0.34 | 0.00 |
| Ba63 | 3.47 | −1.98 −0.13 −2.84 | 0.27 | 0.01 |
| Ba72 | 3.60 | 3.39 −0.59 1.06 | 0.51 | 0.01 |
| Ba75 | 3.67 | −0.21 3.49 1.09 | 0.47 | 0.01 |
| Ba95 | 3.77 | −0.02 −3.53 1.33 | 0.24 | 0.00 |
| Ba61 | 3.79 | −3.68 −0.51 0.74 | 0.23 | 0.01 |
| Se34 | 3.89 | 2.80 2.64 0.56 | 0.31 | 0.00 |
| Ba71 | 4.14 | 1.27 2.88 −2.68 | 0.23 | 0.01 |
| Ba76 | 4.14 | 0.25 −0.44 4.11 | 0.28 | 0.00 |
| V18 | 4.20 | −2.16 3.29 −1.46 | 0.35 | 0.31 |
| N14 | 5.22 | −1.45 4.92 −0.95 | 0.40 | −0.10 |
| N4 | 5.36 | −2.91 3.32 −3.03 | 0.58 | −0.04 |
| Se35 | 5.60 | 3.67 −0.31 4.21 | 0.36 | 0.00 |

VASP's levels round the last filled one were these, in eV.

```
 spin component 1
 k-point     1 :       0.2300    0.1450    0.2500
  band No.  band energies     occupation
    378       2.6041      1.00000
    379       2.6912      1.00000
    380       2.7233      1.00000
    381       2.7688      1.00000
    382       2.8297      1.00000
    383       2.9085      1.00000
    384       3.7821      0.00000
    385       3.8582      0.00000
    386       3.9384      0.00000
    387       3.9680      0.00000
    388       4.0627      0.00000
    389       4.1216      0.00000
 spin component 2
 k-point     1 :       0.2300    0.1450    0.2500
  band No.  band energies     occupation
    372       1.3782      1.00000
    373       1.5889      1.00000
    374       1.6956      1.00000
    375       2.2606      1.00000
    376       2.3813      1.00000
    377       2.5240      1.00000
    378       3.8244      0.00000
    379       3.8827      0.00000
    380       3.9591      0.00000
    381       4.0331      0.00000
    382       4.0860      0.00000
    383       4.1880      0.00000
```

The mean potential at the atoms differs from the perfect cell's so that −0.072 eV is added to each, and the perfect cell's highest filled level, 2.770 eV, is taken away. The shares are from VASP's projections on the atoms.

| Spin | Band | Level (eV) | Filling | Atoms spanned | Largest shares |
|---|---|---|---|---|---|
| up | 383 | 0.07 | 1.00 | 4.4 | V21 40%, V22 23%, V19 8% |
| up | 384 | 0.94 | 0.00 | 48.5 | V18 4%, V17 4%, V19 4% |
| down | 377 | −0.32 | 1.00 | 2.7 | N5 59%, Ba66 12%, Ba76 9% |
| down | 378 | 0.98 | 0.00 | 52.1 | Ba56 4%, Ba87 4%, Ba67 3% |

VASP's potentials at the atoms were these, in eV.

```
       1 -67.6860       2 -67.3979       3 -67.9667       4 -67.5147       5 -66.1494
       6 -67.9149       7 -67.5231       8 -67.6121       9 -67.6194      10 -67.9815
      11 -67.9776      12 -67.3864      13 -67.5396      14 -67.9628      15 -67.8611
      16 -67.5573      17 -55.1853      18 -55.4908      19 -55.2024      20 -55.1564
      21 -55.1756      22 -55.0557      23 -55.1417      24 -59.1228      25 -59.3023
      26 -59.5826      27 -59.1337      28 -58.9651      29 -59.1400      30 -58.9324
      31 -59.1427      32 -59.0724      33 -58.9199      34 -59.4361      35 -58.9962
      36 -58.9502      37 -59.0782      38 -58.8913      39 -59.1056      40 -59.1024
      41 -59.2655      42 -59.3230      43 -59.1643      44 -58.9166      45 -59.1015
      46 -58.9691      47 -59.0916      48 -59.0394      49 -59.2285      50 -59.2196
      51 -59.1491      52 -58.8981      53 -59.0913      54 -58.9184      55 -58.9449
      56 -42.5526      57 -42.2026      58 -42.1001      59 -42.4100      60 -42.0253
      61 -42.2991      62 -42.1026      63 -42.2166      64 -42.0079      65 -42.0154
      66 -41.3206      67 -42.4886      68 -41.9465      69 -42.1161      70 -42.1433
      71 -41.6530      72 -41.7030      73 -42.1137      74 -41.7528      75 -42.0307
      76 -41.2940      77 -42.4591      78 -42.1520      79 -42.1008      80 -42.4258
      81 -41.8857      82 -42.1648      83 -42.0938      84 -41.8048      85 -41.9031
      86 -42.2295      87 -42.5551      88 -42.1197      89 -42.0228      90 -42.4229
      91 -42.0034      92 -41.9016      93 -42.1075      94 -41.7574      95 -41.3722
      96 -42.0489
```

The point-charge model gives +0.105 eV for the images. Beyond 6.66 Å the 50 far atoms' potentials differ from the model's by −0.063 V, with a scatter of 0.070 V. So E_corr = 0.105 − (−1)(−0.063) = +0.042 eV.

E_defect − E_perfect = −1928.8009 − (−1921.0427) = −7.758 eV.

With the second sampling of k the same atoms gave this.

```
   1 F= -.19289480E+04 E0= -.19289480E+04  d E =-.200386E-20  mag=     6.0001
```

There the difference is −1928.9480 − (−1921.2049) = −7.743 eV. The error bar is √(0.015² + 0.070² + 0.004²), which is rounded to 0.07 eV.

Against the pure elements, with E_F = 0, E_f = −7.758 + (0.042) − (−26.193) + (−11.924) + (−1)(2.756) = 3.80 ± 0.07 eV. It becomes 3.80 − (−2.40) + (−2.72) = 3.48 eV when N-rich and 3.80 − (−0.08) + (−0.40) = 3.48 eV when N-poor.

##### Charge −2

VASP printed this energy after each step of the relaxation, in eV, and then these last iterations.

```
   1 F= -.19127483E+04 E0= -.19127483E+04  d E =-.187852E-05  mag=     7.0000
   1 F= -.19167939E+04 E0= -.19167939E+04  d E =-.191679E+04  mag=     7.0000
   2 F= -.19210622E+04 E0= -.19210622E+04  d E =-.192106E+04  mag=     7.0000
   3 F= -.19231471E+04 E0= -.19231471E+04  d E =-.192315E+04  mag=     7.0000
   4 F= -.19239629E+04 E0= -.19239629E+04  d E =-.192396E+04  mag=     7.0000
   5 F= -.19242553E+04 E0= -.19242553E+04  d E =-.192426E+04  mag=     7.0000
   6 F= -.19245052E+04 E0= -.19245052E+04  d E =-.192451E+04  mag=     7.0000
   7 F= -.19246439E+04 E0= -.19246439E+04  d E =-.192464E+04  mag=     7.0000
   8 F= -.19247126E+04 E0= -.19247126E+04  d E =-.192471E+04  mag=     7.0000
   9 F= -.19247721E+04 E0= -.19247721E+04  d E =-.192477E+04  mag=     7.0000
  10 F= -.19248116E+04 E0= -.19248116E+04  d E =-.192481E+04  mag=     7.0000
  11 F= -.19248336E+04 E0= -.19248336E+04  d E =-.192483E+04  mag=     7.0000
  12 F= -.19248573E+04 E0= -.19248573E+04  d E =-.192486E+04  mag=     7.0000
  13 F= -.19248752E+04 E0= -.19248752E+04  d E =-.192488E+04  mag=     7.0000
  14 F= -.19248840E+04 E0= -.19248840E+04  d E =-.192488E+04  mag=     7.0000
  15 F= -.19248906E+04 E0= -.19248906E+04  d E =-.192489E+04  mag=     7.0000
  16 F= -.19248946E+04 E0= -.19248946E+04  d E =-.192489E+04  mag=     7.0000
  17 F= -.19248985E+04 E0= -.19248985E+04  d E =-.192490E+04  mag=     7.0000
  18 F= -.19249015E+04 E0= -.19249015E+04  d E =-.192490E+04  mag=     7.0000
  19 F= -.19249043E+04 E0= -.19249043E+04  d E =-.192490E+04  mag=     7.0000
  20 F= -.19249064E+04 E0= -.19249064E+04  d E =-.192491E+04  mag=     7.0000
   1 F= -.19249080E+04 E0= -.19249080E+04  d E =-.349209E-13  mag=     7.0000

       N       E                     dE             d eps       ncg     rms          rms(c)
...
DAV:   6    -0.192490972375E+04    0.41736E-02   -0.49844E-02  2104   0.336E-01    0.346E-01
DAV:   7    -0.192490950373E+04    0.22002E-03   -0.91771E-03  2008   0.190E-01    0.287E-01
DAV:   8    -0.192490906551E+04    0.43822E-03   -0.18621E-03  1568   0.821E-02    0.234E-01
DAV:   9    -0.192490823930E+04    0.82621E-03   -0.22076E-03  1592   0.120E-01    0.105E-01
DAV:  10    -0.192490801186E+04    0.22743E-03   -0.12793E-03  1320   0.715E-02    0.612E-02
DAV:  11    -0.192490798517E+04    0.26694E-04   -0.70420E-04  1248   0.487E-02
   1 F= -.19249080E+04 E0= -.19249080E+04  d E =-.349209E-13  mag=     7.0000

  free  energy   TOTEN  =     -1924.90798517 eV
  energy  without entropy=    -1924.90798517  energy(sigma->0) =    -1924.90798517
```

At this charge every ion could keep its nominal one. It started from the perfect crystal's positions, slightly shaken. In 22 steps F fell by 12.16 eV, E0 ended at −1924.9080 eV, and the largest force ended at 0.078 eV/Å. The cell's moment is 7.00 μB, against 8.00 without the defect. The relaxation and the second sampling of k took 77 min of wall time on 16 CPU cores.

Its atoms are N 1 to 16, V 17 to 23, Se 24 to 55 and Ba 56 to 96. These are the relaxed atoms nearest to the defect, and any others that moved far, with the moments that VASP found in their spheres.

| Atom | From the defect (Å) | Offset x, y, z (Å) | Moved (Å) | Moment (μB) |
|---|---|---|---|---|
| Ba66 (the defect's) | 0.00 | 0.00 0.00 0.00 | 0.72 | 0.00 |
| N5 | 2.48 | 0.69 −1.18 2.07 | 1.28 | 0.01 |
| N7 | 2.57 | −1.56 1.83 −0.91 | 0.48 | −0.06 |
| N2 | 2.70 | −1.52 −2.06 −0.85 | 0.31 | −0.06 |
| Se33 | 3.09 | 0.99 −0.29 −2.91 | 0.56 | 0.00 |
| Ba72 | 3.39 | 3.08 −0.57 1.30 | 0.63 | 0.01 |
| Ba63 | 3.57 | −2.35 −0.11 −2.69 | 0.27 | 0.01 |
| Se34 | 3.65 | 2.38 2.67 0.74 | 0.35 | 0.00 |
| Ba75 | 3.78 | −0.71 3.47 1.31 | 0.42 | 0.01 |
| Ba95 | 3.80 | −0.40 −3.48 1.48 | 0.23 | 0.00 |
| Ba71 | 3.89 | 0.75 2.92 −2.46 | 0.17 | 0.02 |
| Ba61 | 4.04 | −3.93 −0.31 0.86 | 0.04 | 0.01 |
| Ba91 | 4.22 | 0.76 −3.45 −2.31 | 0.07 | 0.01 |
| Ba76 | 4.27 | −0.15 −0.36 4.25 | 0.24 | 0.00 |
| V18 | 4.36 | −2.53 3.28 −1.36 | 0.32 | 0.93 |
| N14 | 5.30 | −1.81 4.91 −0.79 | 0.33 | −0.09 |
| N4 | 5.44 | −3.21 3.23 −2.98 | 0.45 | −0.09 |
| Se35 | 5.52 | 3.32 −0.23 4.41 | 0.40 | 0.00 |

VASP's levels round the last filled one were these, in eV.

```
 spin component 1
 k-point     1 :       0.2300    0.1450    0.2500
  band No.  band energies     occupation
    379       2.7054      1.00000
    380       2.7523      1.00000
    381       2.7813      1.00000
    382       2.8390      1.00000
    383       2.9139      1.00000
    384       3.3207      1.00000
    385       3.8126      0.00000
    386       3.8832      0.00000
    387       3.9139      0.00000
    388       3.9723      0.00000
    389       4.0688      0.00000
    390       4.1324      0.00000
 spin component 2
 k-point     1 :       0.2300    0.1450    0.2500
  band No.  band energies     occupation
    372       1.4072      1.00000
    373       1.5918      1.00000
    374       1.7290      1.00000
    375       2.3021      1.00000
    376       2.4226      1.00000
    377       2.6309      1.00000
    378       3.8095      0.00000
    379       3.8749      0.00000
    380       3.9477      0.00000
    381       4.0525      0.00000
    382       4.0809      0.00000
    383       4.1691      0.00000
```

The mean potential at the atoms differs from the perfect cell's so that −0.085 eV is added to each, and the perfect cell's highest filled level, 2.770 eV, is taken away. The shares are from VASP's projections on the atoms.

| Spin | Band | Level (eV) | Filling | Atoms spanned | Largest shares |
|---|---|---|---|---|---|
| up | 384 | 0.47 | 1.00 | 4.9 | V18 42%, V20 12%, Se26 8% |
| up | 385 | 0.96 | 0.00 | 47.8 | V18 5%, V17 5%, V20 4% |
| down | 377 | −0.22 | 1.00 | 2.8 | N5 57%, Ba76 12%, Ba66 8% |
| down | 378 | 0.96 | 0.00 | 51.6 | Ba87 4%, Ba67 3%, Ba72 3% |

VASP's potentials at the atoms were these, in eV.

```
       1 -67.6472       2 -67.3669       3 -67.9241       4 -67.3232       5 -66.1012
       6 -67.9156       7 -67.1656       8 -67.6025       9 -67.5864      10 -67.9510
      11 -67.9544      12 -67.3873      13 -67.5054      14 -67.6764      15 -67.8760
      16 -67.5826      17 -55.1469      18 -54.9122      19 -55.1562      20 -55.0727
      21 -55.1672      22 -55.0197      23 -55.1527      24 -59.1312      25 -59.3100
      26 -59.0787      27 -59.0936      28 -58.9831      29 -59.1184      30 -58.9733
      31 -59.1106      32 -59.0947      33 -58.9280      34 -59.4702      35 -59.0470
      36 -58.9949      37 -59.0956      38 -58.9512      39 -59.0917      40 -59.1580
      41 -59.2819      42 -59.3450      43 -59.1987      44 -58.9693      45 -59.1483
      46 -59.0223      47 -59.1328      48 -59.0858      49 -59.2749      50 -59.2486
      51 -59.1293      52 -58.9605      53 -59.1194      54 -58.9741      55 -58.9685
      56 -42.3567      57 -42.2257      58 -42.1423      59 -42.4452      60 -42.0374
      61 -42.3302      62 -41.9086      63 -41.9412      64 -41.8990      65 -42.0578
      66 -41.1247      67 -42.5182      68 -41.9901      69 -42.1673      70 -42.0886
      71 -41.9751      72 -41.8643      73 -42.1475      74 -41.7676      75 -41.9255
      76 -41.2353      77 -42.4745      78 -42.2175      79 -42.1785      80 -42.4641
      81 -41.9327      82 -42.2393      83 -42.1234      84 -41.8257      85 -41.9453
      86 -42.2053      87 -42.5970      88 -42.1568      89 -42.0784      90 -42.4674
      91 -42.0257      92 -41.8349      93 -42.1464      94 -41.7975      95 -41.3425
      96 -42.0459
```

The point-charge model gives +0.420 eV for the images. Beyond 6.66 Å the 50 far atoms' potentials differ from the model's by −0.074 V, with a scatter of 0.078 V. So E_corr = 0.420 − (−2)(−0.074) = +0.272 eV.

E_defect − E_perfect = −1924.9080 − (−1921.0427) = −3.865 eV.

With the second sampling of k the same atoms gave this.

```
   1 F= -.19250831E+04 E0= -.19250831E+04  d E =-.326474E-11  mag=     7.0001
```

There the difference is −1925.0831 − (−1921.2049) = −3.878 eV. The error bar is √(0.013² + 0.156² + 0.003²), which is rounded to 0.16 eV.

Against the pure elements, with E_F = 0, E_f = −3.865 + (0.272) − (−26.193) + (−11.924) + (−2)(2.756) = 5.16 ± 0.16 eV. It becomes 5.16 − (−2.40) + (−2.72) = 4.84 eV when N-rich and 5.16 − (−0.08) + (−0.40) = 4.84 eV when N-poor.

##### Its transition levels

Its lowest states cross where E_F = (3.80 − (3.24))/1 = 0.56 eV, from 0 to −1.

#### The V vacancy, on site V1

##### Charge +1

VASP printed this energy after each step of the relaxation, in eV, and then these last iterations.

```
   1 F= -.19034632E+04 E0= -.19034632E+04  d E =-.481327E-14  mag=     2.0042
   1 F= -.19054065E+04 E0= -.19054065E+04  d E =-.190541E+04  mag=     2.0000
   2 F= -.19067177E+04 E0= -.19067177E+04  d E =-.190672E+04  mag=     2.0000
   3 F= -.19071728E+04 E0= -.19071728E+04  d E =-.190717E+04  mag=     2.0000
   4 F= -.19073714E+04 E0= -.19073714E+04  d E =-.190737E+04  mag=     2.0000
   5 F= -.19075184E+04 E0= -.19075184E+04  d E =-.190752E+04  mag=     2.0000
   6 F= -.19075841E+04 E0= -.19075841E+04  d E =-.190758E+04  mag=     2.0000
   7 F= -.19076304E+04 E0= -.19076304E+04  d E =-.190763E+04  mag=     2.0000
   8 F= -.19076628E+04 E0= -.19076628E+04  d E =-.190766E+04  mag=     2.0000
   9 F= -.19076886E+04 E0= -.19076886E+04  d E =-.190769E+04  mag=     2.0000
  10 F= -.19077066E+04 E0= -.19077066E+04  d E =-.190771E+04  mag=     2.0000
  11 F= -.19077189E+04 E0= -.19077189E+04  d E =-.190772E+04  mag=     2.0000
  12 F= -.19077271E+04 E0= -.19077271E+04  d E =-.190773E+04  mag=     2.0000
  13 F= -.19077329E+04 E0= -.19077329E+04  d E =-.190773E+04  mag=     2.0000
  14 F= -.19077378E+04 E0= -.19077378E+04  d E =-.190774E+04  mag=     2.0000
  15 F= -.19077411E+04 E0= -.19077411E+04  d E =-.190774E+04  mag=     2.0000
  16 F= -.19077440E+04 E0= -.19077440E+04  d E =-.190774E+04  mag=     2.0000
  17 F= -.19077467E+04 E0= -.19077467E+04  d E =-.190775E+04  mag=     2.0000
  18 F= -.19077495E+04 E0= -.19077495E+04  d E =-.190775E+04  mag=     2.0000
   1 F= -.19077515E+04 E0= -.19077515E+04  d E =-.310922E-41  mag=     2.0000

       N       E                     dE             d eps       ncg     rms          rms(c)
...
DAV:   5    -0.190775448962E+04   -0.61583E-02   -0.13657E-01  1808   0.732E-01    0.672E-01
DAV:   6    -0.190775318391E+04    0.13057E-02   -0.29614E-02  2152   0.270E-01    0.482E-01
DAV:   7    -0.190775251415E+04    0.66976E-03   -0.27665E-03  1840   0.927E-02    0.380E-01
DAV:   8    -0.190775173916E+04    0.77499E-03   -0.20661E-03  1648   0.110E-01    0.199E-01
DAV:   9    -0.190775154586E+04    0.19330E-03   -0.15868E-03  1600   0.814E-02    0.109E-01
DAV:  10    -0.190775148102E+04    0.64843E-04   -0.33402E-04   952   0.460E-02
   1 F= -.19077515E+04 E0= -.19077515E+04  d E =-.310922E-41  mag=     2.0000

  free  energy   TOTEN  =     -1907.75148102 eV
  energy  without entropy=    -1907.75148102  energy(sigma->0) =    -1907.75148102
```

It has 5 holes more than the nominal charges would give. It started from the perfect crystal's positions, with the bonds round one or two ions bent to hold the extra charge, slightly shaken. In 20 steps F fell by 4.29 eV, E0 ended at −1907.7515 eV, and the largest force ended at 0.089 eV/Å. The cell's moment is 2.00 μB, against 8.00 without the defect. The relaxation and the second sampling of k took 180 min of wall time on 16 CPU cores.

Its atoms are N 1 to 16, V 17 to 23, Se 24 to 55 and Ba 56 to 95. These are the relaxed atoms nearest to the defect, and any others that moved far, with the moments that VASP found in their spheres.

| Atom | From the defect (Å) | Offset x, y, z (Å) | Moved (Å) | Moment (μB) |
|---|---|---|---|---|
| N5 | 2.03 | 0.01 −0.42 1.99 | 0.78 | −0.59 |
| N7 | 2.36 | −0.73 2.15 −0.67 | 0.62 | −0.03 |
| N2 | 2.51 | −0.83 −2.23 −0.80 | 0.72 | −0.01 |
| Ba63 | 2.62 | −1.42 0.02 −2.20 | 0.63 | 0.00 |
| Ba71 | 2.62 | 2.44 −0.05 0.96 | 0.97 | 0.00 |
| Se33 | 2.96 | 1.78 −0.09 −2.37 | 0.37 | 0.00 |
| Ba61 | 2.97 | −2.70 −0.07 1.24 | 0.57 | 0.00 |
| Ba94 | 3.67 | 0.00 −3.28 1.64 | 0.18 | 0.01 |
| Ba74 | 3.80 | 0.08 3.45 1.60 | 0.18 | 0.00 |
| Ba70 | 4.00 | 1.45 3.07 −2.13 | 0.11 | 0.00 |
| V18 | 4.03 | −1.86 3.46 −0.89 | 0.25 | 0.24 |
| Ba90 | 4.11 | 1.41 −3.25 −2.09 | 0.12 | 0.00 |
| V21 | 4.15 | −1.92 −3.57 −0.90 | 0.37 | −0.01 |
| Ba75 | 4.48 | 0.22 −0.11 4.47 | 0.17 | −0.06 |
| N4 | 5.04 | −2.52 3.57 −2.50 | 0.56 | −0.03 |
| Se25 | 5.06 | −4.71 −0.12 −1.84 | 0.42 | 0.00 |
| N12 | 5.23 | −2.59 −3.81 −2.47 | 0.42 | 0.00 |
| N15 | 5.26 | −1.06 −5.14 −0.33 | 0.40 | −0.03 |

VASP's levels round the last filled one were these, in eV.

```
 spin component 1
 k-point     1 :       0.2300    0.1450    0.2500
  band No.  band energies     occupation
    370       1.6367      1.00000
    371       1.6516      1.00000
    372       1.7083      1.00000
    373       2.3280      1.00000
    374       2.4386      1.00000
    375       2.5191      1.00000
    376       3.3471      0.00000
    377       3.4138      0.00000
    378       3.5133      0.00000
    379       3.6385      0.00000
    380       3.7571      0.00000
    381       3.8790      0.00000
 spin component 2
 k-point     1 :       0.2300    0.1450    0.2500
  band No.  band energies     occupation
    368       1.1592      1.00000
    369       1.2173      1.00000
    370       1.2379      1.00000
    371       1.2758      1.00000
    372       1.6035      1.00000
    373       1.6833      1.00000
    374       3.6354      0.00000
    375       3.7380      0.00000
    376       3.7807      0.00000
    377       3.8893      0.00000
    378       3.9248      0.00000
    379       3.9892      0.00000
```

The mean potential at the atoms differs from the perfect cell's so that +0.100 eV is added to each, and the perfect cell's highest filled level, 2.770 eV, is taken away. The shares are from VASP's projections on the atoms.

| Spin | Band | Level (eV) | Filling | Atoms spanned | Largest shares |
|---|---|---|---|---|---|
| up | 375 | −0.15 | 1.00 | 6 | V17 32%, V20 19%, V23 13% |
| up | 376 | 0.68 | 0.00 | 3.8 | N5 48%, Ba75 13%, V21 9% |
| up | 377 | 0.74 | 0.00 | 5.3 | V23 32%, V20 26%, V17 8% |
| up | 378 | 0.84 | 0.00 | 7.9 | V22 25%, V21 18%, V23 13% |
| down | 373 | −0.99 | 1.00 | 7.5 | N4 23%, N7 20%, N12 14% |
| down | 374 | 0.97 | 0.00 | 5.4 | V21 33%, V22 25%, V19 5% |

VASP's potentials at the atoms were these, in eV.

```
       1 -67.9422       2 -67.7047       3 -68.2092       4 -67.5608       5 -67.3995
       6 -68.3256       7 -67.5177       8 -68.0258       9 -67.9828      10 -68.4630
      11 -68.3764      12 -67.7110      13 -68.0601      14 -68.1008      15 -68.2968
      16 -68.1201      17 -55.6761      18 -55.6043      19 -55.9533      20 -55.6411
      21 -55.9235      22 -55.9125      23 -56.1465      24 -59.1407      25 -59.2856
      26 -59.5024      27 -59.0652      28 -58.9150      29 -59.0417      30 -58.9104
      31 -59.1547      32 -59.0780      33 -58.8664      34 -59.6422      35 -59.0341
      36 -58.9359      37 -59.0457      38 -58.9068      39 -59.0743      40 -59.1551
      41 -59.4487      42 -59.6482      43 -59.1993      44 -58.9282      45 -59.1084
      46 -58.9396      47 -59.1598      48 -59.1031      49 -59.5458      50 -59.7152
      51 -59.1929      52 -58.9459      53 -59.1027      54 -58.9317      55 -59.0644
      56 -42.5175      57 -42.1368      58 -42.0823      59 -42.5020      60 -42.0498
      61 -42.3134      62 -42.0679      63 -41.9271      64 -42.1176      65 -42.2335
      66 -42.5201      67 -42.1546      68 -42.0576      69 -42.2158      70 -41.8634
      71 -42.3022      72 -42.2206      73 -42.0011      74 -41.9934      75 -41.7658
      76 -42.5646      77 -42.1181      78 -42.0886      79 -42.4959      80 -42.0572
      81 -42.2743      82 -42.1418      83 -41.9176      84 -42.1497      85 -42.2153
      86 -42.5491      87 -42.1125      88 -42.0582      89 -42.4998      90 -41.9781
      91 -42.2592      92 -42.2524      93 -41.9647      94 -41.9560      95 -42.2081
```

The point-charge model gives +0.105 eV for the images. Beyond 6.66 Å the 45 far atoms' potentials differ from the model's by +0.111 V, with a scatter of 0.111 V. So E_corr = 0.105 − (+1)(0.111) = −0.006 eV.

E_defect − E_perfect = −1907.7515 − (−1921.0427) = 13.291 eV.

With the second sampling of k the same atoms gave this.

```
   1 F= -.19079149E+04 E0= -.19079149E+04  d E =-.203676E-13  mag=     2.0000
```

There the difference is −1907.9149 − (−1921.2049) = 13.290 eV. The error bar is √(0.001² + 0.111² + 0.008²), which is rounded to 0.11 eV.

Against the pure elements, with E_F = 0, E_f = 13.291 + (−0.006) + (−11.924) + (+1)(2.756) = 4.12 ± 0.11 eV. It becomes 4.12 + (−2.72) = 1.40 eV when N-rich and 4.12 + (−0.40) = 3.71 eV when N-poor.

##### Charge 0

VASP printed this energy after each step of the relaxation, in eV, and then these last iterations.

```
   1 F= -.19021045E+04 E0= -.19021045E+04  d E =-.147749E-27  mag=     2.9998
   1 F= -.19035603E+04 E0= -.19035603E+04  d E =-.190356E+04  mag=     2.9993
   2 F= -.19044040E+04 E0= -.19044040E+04  d E =-.190440E+04  mag=     2.9998
   3 F= -.19047139E+04 E0= -.19047139E+04  d E =-.190471E+04  mag=     3.0010
   4 F= -.19048437E+04 E0= -.19048437E+04  d E =-.190484E+04  mag=     3.0003
   5 F= -.19049067E+04 E0= -.19049067E+04  d E =-.190491E+04  mag=     3.0006
   6 F= -.19049478E+04 E0= -.19049478E+04  d E =-.190495E+04  mag=     3.0001
   7 F= -.19049759E+04 E0= -.19049759E+04  d E =-.190498E+04  mag=     2.9996
   8 F= -.19049956E+04 E0= -.19049956E+04  d E =-.190500E+04  mag=     2.9997
   9 F= -.19050079E+04 E0= -.19050079E+04  d E =-.190501E+04  mag=     2.9998
  10 F= -.19050153E+04 E0= -.19050153E+04  d E =-.190502E+04  mag=     2.9999
  11 F= -.19050222E+04 E0= -.19050222E+04  d E =-.190502E+04  mag=     3.0001
  12 F= -.19050260E+04 E0= -.19050260E+04  d E =-.190503E+04  mag=     2.9994
  13 F= -.19050291E+04 E0= -.19050291E+04  d E =-.190503E+04  mag=     2.9996
  14 F= -.19050316E+04 E0= -.19050316E+04  d E =-.190503E+04  mag=     3.0001
  15 F= -.19050335E+04 E0= -.19050335E+04  d E =-.190503E+04  mag=     2.9999
  16 F= -.19050347E+04 E0= -.19050347E+04  d E =-.190503E+04  mag=     2.9998
  17 F= -.19050353E+04 E0= -.19050353E+04  d E =-.190504E+04  mag=     2.9999
  18 F= -.19050357E+04 E0= -.19050357E+04  d E =-.190504E+04  mag=     3.0003
   1 F= -.19050363E+04 E0= -.19050363E+04  d E =-.182209E-37  mag=     3.0000

       N       E                     dE             d eps       ncg     rms          rms(c)
...
DAV:   2    -0.190507784749E+04    0.21233E-01   -0.14199E-01  1688   0.802E-01    0.948E-01
DAV:   3    -0.190504999124E+04    0.27856E-01   -0.36434E-02  1712   0.439E-01    0.579E-01
DAV:   4    -0.190503560303E+04    0.14388E-01   -0.74731E-02  1704   0.545E-01    0.210E-01
DAV:   5    -0.190503672374E+04   -0.11207E-02   -0.16294E-02  1904   0.229E-01    0.217E-01
DAV:   6    -0.190503634687E+04    0.37687E-03   -0.38088E-03  1656   0.103E-01    0.128E-01
DAV:   7    -0.190503628429E+04    0.62577E-04   -0.43224E-04   984   0.480E-02
   1 F= -.19050363E+04 E0= -.19050363E+04  d E =-.182209E-37  mag=     3.0000

  free  energy   TOTEN  =     -1905.03628429 eV
  energy  without entropy=    -1905.03628429  energy(sigma->0) =    -1905.03628429
```

It has 4 holes more than the nominal charges would give. It started from PET-MAD's structure, with the bonds round one or two ions bent to hold the extra charge, slightly shaken. In 20 steps F fell by 2.93 eV, E0 ended at −1905.0363 eV, and the largest force ended at 0.042 eV/Å. The cell's moment is 3.00 μB, against 8.00 without the defect. The relaxation and the second sampling of k took 107 min of wall time on 16 CPU cores.

Its atoms are N 1 to 16, V 17 to 23, Se 24 to 55 and Ba 56 to 95. These are the relaxed atoms nearest to the defect, and any others that moved far, with the moments that VASP found in their spheres.

| Atom | From the defect (Å) | Offset x, y, z (Å) | Moved (Å) | Moment (μB) |
|---|---|---|---|---|
| N5 | 2.02 | 0.51 −0.08 1.95 | 0.40 | 0.00 |
| Ba63 | 2.53 | −1.40 −0.05 −2.10 | 0.72 | 0.00 |
| N7 | 2.58 | −0.77 2.26 −0.97 | 0.87 | 0.00 |
| N2 | 2.68 | −0.80 −2.37 −0.98 | 0.93 | 0.00 |
| Ba74 | 2.90 | 0.01 2.44 1.57 | 0.86 | 0.00 |
| Se33 | 2.91 | 1.79 −0.08 −2.30 | 0.32 | 0.00 |
| Ba94 | 3.03 | 0.01 −2.59 1.57 | 0.55 | 0.00 |
| Ba71 | 3.11 | 2.93 −0.08 1.06 | 0.47 | 0.00 |
| Ba61 | 3.47 | −3.22 −0.08 1.30 | 0.19 | 0.00 |
| Ba70 | 4.04 | 1.49 3.10 −2.13 | 0.12 | 0.00 |
| V18 | 4.14 | −1.90 3.56 −0.92 | 0.35 | 0.01 |
| Ba90 | 4.14 | 1.46 −3.25 −2.12 | 0.13 | 0.00 |
| V21 | 4.25 | −1.92 −3.68 −0.92 | 0.48 | 0.01 |
| Ba75 | 4.55 | 0.34 −0.08 4.54 | 0.17 | 0.00 |
| Se25 | 5.09 | −4.75 −0.07 −1.81 | 0.41 | 0.00 |
| N4 | 5.25 | −2.67 3.80 −2.46 | 0.80 | 0.00 |
| N14 | 5.30 | −1.19 5.15 −0.31 | 0.43 | −0.03 |
| N12 | 5.37 | −2.67 −3.95 −2.46 | 0.57 | 0.00 |
| N15 | 5.40 | −1.17 −5.26 −0.31 | 0.56 | −0.03 |
| Se29 | 5.72 | −2.01 −0.07 −5.36 | 0.35 | 0.00 |
| N9 | 7.00 | 0.65 6.80 1.56 | 0.57 | −0.08 |
| N13 | 7.14 | 0.66 −6.93 1.56 | 0.32 | −0.09 |
| Ba83 | 7.45 | −2.04 −6.70 −2.56 | 0.37 | 0.00 |

VASP's levels round the last filled one were these, in eV.

```
 spin component 1
 k-point     1 :       0.2300    0.1450    0.2500
  band No.  band energies     occupation
    371       2.0990      1.00000
    372       2.2742      1.00000
    373       2.3592      1.00000
    374       2.3927      1.00000
    375       2.4706      1.00000
    376       2.5128      1.00000
    377       3.4414      0.00000
    378       3.6030      0.00000
    379       3.6391      0.00000
    380       3.7392      0.00000
    381       3.8714      0.00000
    382       3.8932      0.00000
 spin component 2
 k-point     1 :       0.2300    0.1450    0.2500
  band No.  band energies     occupation
    368       1.2742      1.00000
    369       1.6866      1.00000
    370       1.7574      1.00000
    371       2.0959      1.00000
    372       2.3061      1.00000
    373       2.3859      1.00000
    374       3.6918      0.00000
    375       3.7443      0.00000
    376       3.8159      0.00000
    377       3.8785      0.00000
    378       3.9092      0.00000
    379       4.0083      0.00000
```

The mean potential at the atoms differs from the perfect cell's so that +0.075 eV is added to each, and the perfect cell's highest filled level, 2.770 eV, is taken away. The shares are from VASP's projections on the atoms.

| Spin | Band | Level (eV) | Filling | Atoms spanned | Largest shares |
|---|---|---|---|---|---|
| up | 376 | −0.18 | 1.00 | 7 | V20 24%, V22 19%, V23 18% |
| up | 377 | 0.75 | 0.00 | 5.3 | V17 32%, V23 21%, V19 18% |
| down | 373 | −0.31 | 1.00 | 2.1 | N5 67%, Ba75 12%, Ba71 7% |
| down | 374 | 1.00 | 0.00 | 10.6 | V21 22%, V22 18%, V18 7% |

E_defect − E_perfect = −1905.0363 − (−1921.0427) = 16.006 eV.

With the second sampling of k the same atoms gave this.

```
   1 F= -.19051920E+04 E0= -.19051920E+04  d E =-.201267E-16  mag=     3.0000
```

There the difference is −1905.1920 − (−1921.2049) = 16.013 eV. The error bar is √(0.006² + 0.001²), which is rounded to 0.01 eV.

Against the pure elements, with E_F = 0, E_f = 16.006 + (−11.924) = 4.08 ± 0.01 eV. It becomes 4.08 + (−2.72) = 1.36 eV when N-rich and 4.08 + (−0.40) = 3.68 eV when N-poor.

##### Charge 0, another start, from the atoms of charge +1

VASP printed this energy after each step of the relaxation, in eV, and then these last iterations.

```
   1 F= -.19045079E+04 E0= -.19045079E+04  d E =-.110087E-19  mag=     3.0020
   1 F= -.19046311E+04 E0= -.19046311E+04  d E =-.190463E+04  mag=     3.0000
   2 F= -.19046845E+04 E0= -.19046845E+04  d E =-.190468E+04  mag=     3.0000
   3 F= -.19047039E+04 E0= -.19047039E+04  d E =-.190470E+04  mag=     3.0000
   4 F= -.19047172E+04 E0= -.19047172E+04  d E =-.190472E+04  mag=     3.0000
   5 F= -.19047248E+04 E0= -.19047248E+04  d E =-.190472E+04  mag=     3.0000
   6 F= -.19047317E+04 E0= -.19047317E+04  d E =-.190473E+04  mag=     3.0000
   7 F= -.19047348E+04 E0= -.19047348E+04  d E =-.190473E+04  mag=     3.0000
   8 F= -.19047369E+04 E0= -.19047369E+04  d E =-.190474E+04  mag=     3.0000
   9 F= -.19047381E+04 E0= -.19047381E+04  d E =-.190474E+04  mag=     3.0000
  10 F= -.19047392E+04 E0= -.19047392E+04  d E =-.190474E+04  mag=     3.0000
  11 F= -.19047399E+04 E0= -.19047399E+04  d E =-.190474E+04  mag=     3.0000
  12 F= -.19047403E+04 E0= -.19047403E+04  d E =-.190474E+04  mag=     3.0000
  13 F= -.19047406E+04 E0= -.19047406E+04  d E =-.190474E+04  mag=     3.0000
  14 F= -.19047410E+04 E0= -.19047410E+04  d E =-.190474E+04  mag=     3.0000
  15 F= -.19047413E+04 E0= -.19047413E+04  d E =-.190474E+04  mag=     3.0000
   1 F= -.19047417E+04 E0= -.19047417E+04  d E =-.380613E-11  mag=     3.0000

       N       E                     dE             d eps       ncg     rms          rms(c)
...
DAV:   2    -0.190476168337E+04    0.89586E-02   -0.72546E-02  1696   0.538E-01    0.605E-01
DAV:   3    -0.190475045141E+04    0.11232E-01   -0.12685E-02  1704   0.266E-01    0.414E-01
DAV:   4    -0.190474128350E+04    0.91679E-02   -0.41824E-02  1712   0.415E-01    0.163E-01
DAV:   5    -0.190474213317E+04   -0.84967E-03   -0.11589E-02  1768   0.183E-01    0.176E-01
DAV:   6    -0.190474177051E+04    0.36266E-03   -0.20677E-03  1608   0.782E-02    0.105E-01
DAV:   7    -0.190474165766E+04    0.11285E-03   -0.42163E-04  1016   0.498E-02
   1 F= -.19047417E+04 E0= -.19047417E+04  d E =-.380613E-11  mag=     3.0000

  free  energy   TOTEN  =     -1904.74165766 eV
  energy  without entropy=    -1904.74165766  energy(sigma->0) =    -1904.74165766
```

It has 4 holes more than the nominal charges would give. It started from an earlier relaxed structure of charge +1, whose atoms had ended in other places. In 17 steps F fell by 0.23 eV, E0 ended at −1904.7417 eV, and the largest force ended at 0.059 eV/Å. The cell's moment is 3.00 μB, against 8.00 without the defect. The relaxation and the second sampling of k took 62 min of wall time on 16 CPU cores.

Its atoms are N 1 to 16, V 17 to 23, Se 24 to 55 and Ba 56 to 95. These are the relaxed atoms nearest to the defect, and any others that moved far, with the moments that VASP found in their spheres.

| Atom | From the defect (Å) | Offset x, y, z (Å) | Moved (Å) | Moment (μB) |
|---|---|---|---|---|
| N5 | 2.03 | 0.01 −0.40 1.99 | 0.78 | −0.59 |
| N7 | 2.34 | −0.72 2.12 −0.68 | 0.60 | −0.04 |
| N2 | 2.50 | −0.82 −2.22 −0.79 | 0.71 | −0.01 |
| Ba63 | 2.61 | −1.41 0.01 −2.20 | 0.64 | 0.00 |
| Ba71 | 2.63 | 2.45 −0.08 0.94 | 0.96 | 0.00 |
| Se33 | 2.98 | 1.80 −0.10 −2.38 | 0.39 | 0.00 |
| Ba61 | 3.01 | −2.74 −0.06 1.24 | 0.54 | 0.00 |
| Ba94 | 3.66 | 0.00 −3.28 1.64 | 0.17 | 0.01 |
| Ba74 | 3.78 | 0.08 3.43 1.59 | 0.16 | 0.01 |
| Ba70 | 4.01 | 1.46 3.07 −2.11 | 0.10 | 0.00 |
| V18 | 4.01 | −1.85 3.44 −0.90 | 0.24 | 0.31 |
| Ba90 | 4.13 | 1.43 −3.26 −2.09 | 0.10 | 0.00 |
| V21 | 4.14 | −1.92 −3.56 −0.89 | 0.36 | 0.00 |
| Ba75 | 4.47 | 0.22 −0.10 4.46 | 0.16 | −0.06 |
| N4 | 5.03 | −2.53 3.56 −2.51 | 0.55 | −0.03 |
| Se25 | 5.06 | −4.70 −0.09 −1.87 | 0.42 | 0.00 |
| N12 | 5.22 | −2.60 −3.80 −2.47 | 0.40 | 0.00 |
| N15 | 5.25 | −1.07 −5.13 −0.33 | 0.40 | −0.03 |

VASP's levels round the last filled one were these, in eV.

```
 spin component 1
 k-point     1 :       0.2300    0.1450    0.2500
  band No.  band energies     occupation
    371       1.6694      1.00000
    372       1.7524      1.00000
    373       2.4314      1.00000
    374       2.5058      1.00000
    375       2.6056      1.00000
    376       2.6669      1.00000
    377       3.3708      0.00000
    378       3.5752      0.00000
    379       3.6867      0.00000
    380       3.7468      0.00000
    381       3.8619      0.00000
    382       3.8758      0.00000
 spin component 2
 k-point     1 :       0.2300    0.1450    0.2500
  band No.  band energies     occupation
    368       1.2128      1.00000
    369       1.2480      1.00000
    370       1.2627      1.00000
    371       1.3115      1.00000
    372       1.6335      1.00000
    373       1.7171      1.00000
    374       3.7111      0.00000
    375       3.7648      0.00000
    376       3.8790      0.00000
    377       3.8978      0.00000
    378       3.9876      0.00000
    379       4.0652      0.00000
```

The mean potential at the atoms differs from the perfect cell's so that +0.072 eV is added to each, and the perfect cell's highest filled level, 2.770 eV, is taken away. The shares are from VASP's projections on the atoms.

| Spin | Band | Level (eV) | Filling | Atoms spanned | Largest shares |
|---|---|---|---|---|---|
| up | 376 | −0.03 | 1.00 | 4.7 | V20 41%, V18 16%, V17 11% |
| up | 377 | 0.67 | 0.00 | 3.2 | N5 53%, Ba75 15%, V21 8% |
| down | 373 | −0.98 | 1.00 | 7.1 | N4 25%, N7 22%, N12 12% |
| down | 374 | 1.01 | 0.00 | 4.3 | V21 39%, V22 28% |

E_defect − E_perfect = −1904.7417 − (−1921.0427) = 16.301 eV.

With the second sampling of k the same atoms gave this.

```
   1 F= -.19049090E+04 E0= -.19049090E+04  d E =-.810412E-15  mag=     3.0000
```

There the difference is −1904.9090 − (−1921.2049) = 16.296 eV. The error bar is √(0.005² + 0.001²), which is rounded to 0.01 eV.

Against the pure elements, with E_F = 0, E_f = 16.301 + (−11.924) = 4.38 ± 0.01 eV. It becomes 4.38 + (−2.72) = 1.66 eV when N-rich and 4.38 + (−0.40) = 3.97 eV when N-poor. The first start shown for this charge has a formation energy lower by 0.295 eV, and that one counts.

Another start, from the atoms of charge −1, ended at nearly the same energy, in 125 min of wall time on 16 CPU cores.

```
1 F= -.19047410E+04 E0= -.19047410E+04  d E =-.124780E-11  mag=     3.0000
```

##### Charge −1, from the atoms of charge 0

VASP printed this energy after each step of the relaxation, in eV, and then these last iterations.

```
   1 F= -.19017147E+04 E0= -.19017147E+04  d E =-.850109E-53  mag=     4.0001
   1 F= -.19018425E+04 E0= -.19018425E+04  d E =-.190184E+04  mag=     4.0000
   2 F= -.19018841E+04 E0= -.19018841E+04  d E =-.190188E+04  mag=     4.0000
   3 F= -.19018942E+04 E0= -.19018942E+04  d E =-.190189E+04  mag=     4.0000
   4 F= -.19019028E+04 E0= -.19019028E+04  d E =-.190190E+04  mag=     4.0000
   5 F= -.19019069E+04 E0= -.19019069E+04  d E =-.190191E+04  mag=     4.0000
   6 F= -.19019093E+04 E0= -.19019093E+04  d E =-.190191E+04  mag=     4.0000
   7 F= -.19019105E+04 E0= -.19019105E+04  d E =-.190191E+04  mag=     4.0000
   8 F= -.19019115E+04 E0= -.19019115E+04  d E =-.190191E+04  mag=     4.0000
   9 F= -.19019122E+04 E0= -.19019122E+04  d E =-.190191E+04  mag=     4.0000
  10 F= -.19019127E+04 E0= -.19019127E+04  d E =-.190191E+04  mag=     4.0000
  11 F= -.19019133E+04 E0= -.19019133E+04  d E =-.190191E+04  mag=     4.0000
  12 F= -.19019136E+04 E0= -.19019136E+04  d E =-.190191E+04  mag=     4.0000
  13 F= -.19019138E+04 E0= -.19019138E+04  d E =-.190191E+04  mag=     4.0000
   1 F= -.19019143E+04 E0= -.19019143E+04  d E =-.878845E-56  mag=     4.0000

       N       E                     dE             d eps       ncg     rms          rms(c)
...
DAV:   3    -0.190192907347E+04    0.17190E-01   -0.19302E-02  1736   0.344E-01    0.537E-01
DAV:   4    -0.190191425573E+04    0.14818E-01   -0.67819E-02  1888   0.561E-01    0.238E-01
DAV:   5    -0.190191535558E+04   -0.10998E-02   -0.17449E-02  1704   0.231E-01    0.220E-01
DAV:   6    -0.190191468405E+04    0.67153E-03   -0.42430E-03  1752   0.109E-01    0.130E-01
DAV:   7    -0.190191442489E+04    0.25916E-03   -0.72002E-04  1136   0.624E-02    0.104E-01
DAV:   8    -0.190191428946E+04    0.13543E-03   -0.26339E-04   904   0.421E-02
   1 F= -.19019143E+04 E0= -.19019143E+04  d E =-.878845E-56  mag=     4.0000

  free  energy   TOTEN  =     -1901.91428946 eV
  energy  without entropy=    -1901.91428946  energy(sigma->0) =    -1901.91428946
```

It has 3 holes more than the nominal charges would give. It started from an earlier relaxed structure of charge 0, whose atoms had ended in other places. In 15 steps F fell by 0.20 eV, E0 ended at −1901.9143 eV, and the largest force ended at 0.025 eV/Å. The cell's moment is 4.00 μB, against 8.00 without the defect. The relaxation and the second sampling of k took 88 min of wall time on 16 CPU cores.

Its atoms are N 1 to 16, V 17 to 23, Se 24 to 55 and Ba 56 to 95. These are the relaxed atoms nearest to the defect, and any others that moved far, with the moments that VASP found in their spheres.

| Atom | From the defect (Å) | Offset x, y, z (Å) | Moved (Å) | Moment (μB) |
|---|---|---|---|---|
| N5 | 2.07 | 0.60 −0.07 1.98 | 0.40 | 0.00 |
| Ba63 | 2.55 | −1.44 −0.06 −2.11 | 0.69 | 0.00 |
| N7 | 2.55 | −0.78 2.22 −0.98 | 0.84 | 0.00 |
| N2 | 2.68 | −0.79 −2.36 −0.98 | 0.93 | 0.00 |
| Ba74 | 2.86 | 0.03 2.39 1.57 | 0.91 | 0.00 |
| Se33 | 2.90 | 1.76 −0.07 −2.30 | 0.29 | 0.00 |
| Ba94 | 2.98 | 0.03 −2.54 1.56 | 0.60 | 0.00 |
| Ba71 | 3.24 | 3.05 −0.07 1.09 | 0.35 | 0.01 |
| Ba61 | 3.59 | −3.35 −0.08 1.28 | 0.19 | 0.00 |
| Ba70 | 4.03 | 1.50 3.10 −2.11 | 0.10 | 0.00 |
| V18 | 4.12 | −1.91 3.53 −0.92 | 0.32 | 0.01 |
| Ba90 | 4.14 | 1.49 −3.24 −2.11 | 0.13 | 0.00 |
| V21 | 4.24 | −1.91 −3.67 −0.92 | 0.48 | 0.01 |
| Ba75 | 4.56 | 0.36 −0.07 4.54 | 0.18 | 0.00 |
| Se25 | 5.19 | −4.84 −0.08 −1.88 | 0.30 | −0.01 |
| N4 | 5.24 | −2.67 3.78 −2.47 | 0.77 | 0.00 |
| N14 | 5.26 | −1.17 5.11 −0.31 | 0.39 | −0.04 |
| N12 | 5.36 | −2.68 −3.93 −2.47 | 0.56 | 0.00 |
| N15 | 5.39 | −1.16 −5.25 −0.32 | 0.56 | −0.04 |
| Se29 | 5.73 | −2.00 −0.07 −5.37 | 0.34 | 0.00 |
| N9 | 7.00 | 0.67 6.79 1.57 | 0.55 | −0.09 |
| N13 | 7.13 | 0.68 −6.93 1.57 | 0.33 | −0.09 |
| Ba83 | 7.44 | −2.03 −6.68 −2.56 | 0.36 | 0.01 |

VASP's levels round the last filled one were these, in eV.

```
 spin component 1
 k-point     1 :       0.2300    0.1450    0.2500
  band No.  band energies     occupation
    372       2.3444      1.00000
    373       2.4286      1.00000
    374       2.4643      1.00000
    375       2.5778      1.00000
    376       2.6256      1.00000
    377       2.8061      1.00000
    378       3.6253      0.00000
    379       3.6539      0.00000
    380       3.7305      0.00000
    381       3.8492      0.00000
    382       3.8977      0.00000
    383       3.9577      0.00000
 spin component 2
 k-point     1 :       0.2300    0.1450    0.2500
  band No.  band energies     occupation
    368       1.3256      1.00000
    369       1.7037      1.00000
    370       1.7669      1.00000
    371       2.1646      1.00000
    372       2.3767      1.00000
    373       2.4446      1.00000
    374       3.7284      0.00000
    375       3.7587      0.00000
    376       3.8463      0.00000
    377       3.8788      0.00000
    378       3.9166      0.00000
    379       4.0416      0.00000
```

The mean potential at the atoms differs from the perfect cell's so that +0.046 eV is added to each, and the perfect cell's highest filled level, 2.770 eV, is taken away. The shares are from VASP's projections on the atoms.

| Spin | Band | Level (eV) | Filling | Atoms spanned | Largest shares |
|---|---|---|---|---|---|
| up | 377 | 0.08 | 1.00 | 4.7 | V17 33%, V19 23%, V23 22% |
| up | 378 | 0.90 | 0.00 | 8.1 | V22 24%, V21 21%, V18 11% |
| down | 373 | −0.28 | 1.00 | 2.2 | N5 66%, Ba75 13%, Ba71 6% |
| down | 374 | 1.00 | 0.00 | 25.4 | V18 13%, V20 8%, V22 7% |

VASP's potentials at the atoms were these, in eV.

```
       1 -67.7414       2 -67.5692       3 -68.1225       4 -67.6284       5 -66.1365
       6 -68.1279       7 -67.5647       8 -67.7411       9 -67.8107      10 -68.1913
      11 -68.1904      12 -67.6275      13 -67.8097      14 -68.0992      15 -68.0998
      16 -67.7449      17 -55.3576      18 -55.8224      19 -55.4145      20 -55.5950
      21 -55.8201      22 -55.5934      23 -55.4291      24 -59.2437      25 -59.3536
      26 -59.6520      27 -59.2159      28 -59.0560      29 -59.1929      30 -59.0318
      31 -59.1935      32 -59.1759      33 -58.7437      34 -59.4139      35 -59.0732
      36 -59.0442      37 -59.1448      38 -58.9900      39 -59.0992      40 -59.2473
      41 -59.4288      42 -59.6519      43 -59.2652      44 -59.0549      45 -59.1950
      46 -59.0216      47 -59.1931      48 -59.1733      49 -59.4290      50 -59.4164
      51 -59.2615      52 -59.0445      53 -59.1960      54 -59.0176      55 -59.1002
      56 -42.6665      57 -42.3358      58 -42.2086      59 -42.5824      60 -42.0730
      61 -42.3916      62 -42.2847      63 -41.8999      64 -41.9492      65 -42.1622
      66 -42.5947      67 -42.1770      68 -42.2012      69 -42.2642      70 -41.7650
      71 -41.7044      72 -42.2485      73 -41.8324      74 -41.4485      75 -41.4565
      76 -42.6701      77 -42.2362      78 -42.2160      79 -42.5840      80 -42.0725
      81 -42.1740      82 -42.2904      83 -41.7768      84 -41.9411      85 -42.2223
      86 -42.5927      87 -42.2315      88 -42.1958      89 -42.5738      90 -41.7752
      91 -42.1711      92 -42.2520      93 -41.7776      94 -41.4489      95 -42.2180
```

The point-charge model gives +0.105 eV for the images. Beyond 6.66 Å the 45 far atoms' potentials differ from the model's by +0.061 V, with a scatter of 0.083 V. So E_corr = 0.105 − (−1)(0.061) = +0.166 eV.

E_defect − E_perfect = −1901.9143 − (−1921.0427) = 19.128 eV.

With the second sampling of k the same atoms gave this.

```
   1 F= -.19020680E+04 E0= -.19020680E+04  d E =-.548326E-18  mag=     4.0000
```

There the difference is −1902.0680 − (−1921.2049) = 19.137 eV. The error bar is √(0.008² + 0.083² + 0.001²), which is rounded to 0.08 eV.

Against the pure elements, with E_F = 0, E_f = 19.128 + (0.166) + (−11.924) + (−1)(2.756) = 4.62 ± 0.08 eV. It becomes 4.62 + (−2.72) = 1.90 eV when N-rich and 4.62 + (−0.40) = 4.21 eV when N-poor.

##### Charge −1, another start, from the atoms of charge −2

VASP printed this energy after each step of the relaxation, in eV, and then these last iterations.

```
   1 F= -.19012995E+04 E0= -.19012995E+04  d E =-.414355E-23  mag=     4.0000
   1 F= -.19014246E+04 E0= -.19014246E+04  d E =-.190142E+04  mag=     4.0000
   2 F= -.19014669E+04 E0= -.19014669E+04  d E =-.190147E+04  mag=     4.0000
   3 F= -.19014939E+04 E0= -.19014939E+04  d E =-.190149E+04  mag=     4.0000
   4 F= -.19015038E+04 E0= -.19015038E+04  d E =-.190150E+04  mag=     4.0000
   5 F= -.19015151E+04 E0= -.19015151E+04  d E =-.190152E+04  mag=     4.0000
   6 F= -.19015208E+04 E0= -.19015208E+04  d E =-.190152E+04  mag=     4.0000
   7 F= -.19015282E+04 E0= -.19015282E+04  d E =-.190153E+04  mag=     4.0000
   8 F= -.19015334E+04 E0= -.19015334E+04  d E =-.190153E+04  mag=     4.0000
   9 F= -.19015394E+04 E0= -.19015394E+04  d E =-.190154E+04  mag=     4.0000
  10 F= -.19015425E+04 E0= -.19015425E+04  d E =-.190154E+04  mag=     4.0000
  11 F= -.19015457E+04 E0= -.19015457E+04  d E =-.190155E+04  mag=     4.0000
  12 F= -.19015483E+04 E0= -.19015483E+04  d E =-.190155E+04  mag=     4.0000
  13 F= -.19015528E+04 E0= -.19015528E+04  d E =-.190155E+04  mag=     4.0000
  14 F= -.19015548E+04 E0= -.19015548E+04  d E =-.190155E+04  mag=     4.0000
  15 F= -.19015568E+04 E0= -.19015568E+04  d E =-.190156E+04  mag=     4.0000
  16 F= -.19015584E+04 E0= -.19015584E+04  d E =-.190156E+04  mag=     4.0000
  17 F= -.19015604E+04 E0= -.19015604E+04  d E =-.190156E+04  mag=     4.0000
  18 F= -.19015618E+04 E0= -.19015618E+04  d E =-.190156E+04  mag=     4.0000
  19 F= -.19015629E+04 E0= -.19015629E+04  d E =-.190156E+04  mag=     4.0000
  20 F= -.19015622E+04 E0= -.19015622E+04  d E =-.190156E+04  mag=     4.0000
  21 F= -.19014337E+04 E0= -.19014337E+04  d E =-.190143E+04  mag=     4.0000
  22 F= -.19015634E+04 E0= -.19015634E+04  d E =-.190156E+04  mag=     4.0000
  23 F= -.19015098E+04 E0= -.19015098E+04  d E =-.190151E+04  mag=     4.0000
   1 F= -.19015652E+04 E0= -.19015652E+04  d E =-.143550E-34  mag=     4.0000

       N       E                     dE             d eps       ncg     rms          rms(c)
DAV:   1    -0.190156520457E+04   -0.19016E+04   -0.11329E-03   896   0.617E-02    0.107E-01
DAV:   2    -0.190156522309E+04   -0.18524E-04   -0.22952E-04   832   0.394E-02    0.555E-02
DAV:   3    -0.190156522955E+04   -0.64569E-05   -0.10248E-04   832   0.222E-02
   1 F= -.19015652E+04 E0= -.19015652E+04  d E =-.143550E-34  mag=     4.0000

  free  energy   TOTEN  =     -1901.56522955 eV
  energy  without entropy=    -1901.56522955  energy(sigma->0) =    -1901.56522955
```

It has 3 holes more than the nominal charges would give. It started from an earlier relaxed structure of charge −2, whose atoms had ended in other places. In 25 steps F fell by 0.27 eV, E0 ended at −1901.5652 eV, and the largest force ended at 0.134 eV/Å. The cell's moment is 4.00 μB, against 8.00 without the defect. The relaxation and the second sampling of k took 265 min of wall time on 16 CPU cores.

Its atoms are N 1 to 16, V 17 to 23, Se 24 to 55 and Ba 56 to 95. These are the relaxed atoms nearest to the defect, and any others that moved far, with the moments that VASP found in their spheres.

| Atom | From the defect (Å) | Offset x, y, z (Å) | Moved (Å) | Moment (μB) |
|---|---|---|---|---|
| N5 | 2.05 | 0.04 −0.41 2.01 | 0.76 | −0.59 |
| N7 | 2.36 | −0.73 2.13 −0.70 | 0.62 | −0.04 |
| N2 | 2.41 | −0.85 −2.14 −0.72 | 0.60 | −0.06 |
| Ba71 | 2.62 | 2.45 −0.08 0.93 | 0.96 | 0.00 |
| Ba63 | 2.63 | −1.41 0.00 −2.22 | 0.63 | 0.00 |
| Ba61 | 2.91 | −2.64 −0.12 1.21 | 0.63 | 0.00 |
| Se33 | 3.00 | 1.80 −0.10 −2.40 | 0.40 | 0.00 |
| Ba94 | 3.72 | 0.03 −3.34 1.63 | 0.22 | 0.01 |
| Ba74 | 3.78 | 0.08 3.43 1.58 | 0.17 | 0.01 |
| Ba70 | 4.02 | 1.48 3.08 −2.12 | 0.12 | 0.01 |
| V18 | 4.02 | −1.87 3.44 −0.91 | 0.24 | 0.32 |
| Ba90 | 4.09 | 1.40 −3.25 −2.06 | 0.10 | 0.01 |
| V21 | 4.11 | −1.90 −3.53 −0.90 | 0.33 | 0.40 |
| Ba75 | 4.47 | 0.24 −0.12 4.46 | 0.15 | −0.06 |
| N4 | 5.06 | −2.56 3.57 −2.52 | 0.56 | −0.04 |
| Se25 | 5.09 | −4.72 −0.07 −1.91 | 0.39 | 0.00 |
| N15 | 5.20 | −1.04 −5.08 −0.36 | 0.34 | −0.13 |
| N12 | 5.21 | −2.59 −3.76 −2.50 | 0.37 | −0.04 |

VASP's levels round the last filled one were these, in eV.

```
 spin component 1
 k-point     1 :       0.2300    0.1450    0.2500
  band No.  band energies     occupation
    372       1.8189      1.00000
    373       2.4904      1.00000
    374       2.5856      1.00000
    375       2.6616      1.00000
    376       2.7145      1.00000
    377       2.7899      1.00000
    378       3.4095      0.00000
    379       3.7042      0.00000
    380       3.7532      0.00000
    381       3.8450      0.00000
    382       3.8530      0.00000
    383       3.9081      0.00000
 spin component 2
 k-point     1 :       0.2300    0.1450    0.2500
  band No.  band energies     occupation
    368       1.2484      1.00000
    369       1.2723      1.00000
    370       1.2929      1.00000
    371       1.3531      1.00000
    372       1.6550      1.00000
    373       1.7608      1.00000
    374       3.7516      0.00000
    375       3.8224      0.00000
    376       3.8765      0.00000
    377       3.9747      0.00000
    378       4.0368      0.00000
    379       4.1128      0.00000
```

The mean potential at the atoms differs from the perfect cell's so that +0.048 eV is added to each, and the perfect cell's highest filled level, 2.770 eV, is taken away. The shares are from VASP's projections on the atoms.

| Spin | Band | Level (eV) | Filling | Atoms spanned | Largest shares |
|---|---|---|---|---|---|
| up | 377 | 0.07 | 1.00 | 3.6 | V22 45%, V21 26%, V17 5% |
| up | 378 | 0.69 | 0.00 | 3 | N5 55%, Ba75 16%, Ba71 7% |
| down | 373 | −0.96 | 1.00 | 7.5 | N12 22%, N2 22%, N4 14% |
| down | 374 | 1.03 | 0.00 | 44.1 | Ba56 4%, Ba66 4%, Ba76 4% |

VASP's potentials at the atoms were these, in eV.

```
       1 -67.8143       2 -67.4286       3 -68.0339       4 -67.4860       5 -67.3852
       6 -68.0408       7 -67.4497       8 -67.7559       9 -67.6974      10 -68.1190
      11 -68.0861      12 -67.4505      13 -67.6696      14 -68.0090      15 -68.0117
      16 -67.7875      17 -55.4628      18 -55.4881      19 -55.4182      20 -55.2574
      21 -55.4352      22 -55.2345      23 -55.4490      24 -59.2193      25 -59.2266
      26 -59.4727      27 -59.1444      28 -59.0361      29 -59.1355      30 -59.0281
      31 -59.2447      32 -59.1611      33 -58.9066      34 -59.4959      35 -59.1138
      36 -59.0405      37 -59.1322      38 -59.0336      39 -59.1637      40 -59.2142
      41 -59.3172      42 -59.4737      43 -59.2363      44 -59.0244      45 -59.1747
      46 -59.0339      47 -59.2425      48 -59.1530      49 -59.3104      50 -59.4918
      51 -59.2339      52 -59.0406      53 -59.1728      54 -59.0246      55 -59.1217
      56 -42.6056      57 -42.2605      58 -42.2149      59 -42.5896      60 -42.0108
      61 -42.2946      62 -42.1300      63 -41.8677      64 -42.0692      65 -42.3069
      66 -42.5883      67 -42.2747      68 -42.1888      69 -42.2976      70 -41.9007
      71 -42.3278      72 -42.2412      73 -41.9643      74 -41.9726      75 -41.8118
      76 -42.6291      77 -42.2154      78 -42.2313      79 -42.5392      80 -42.0137
      81 -42.1836      82 -42.1359      83 -41.8198      84 -42.0876      85 -42.2053
      86 -42.5834      87 -42.2308      88 -42.1651      89 -42.5451      90 -41.9538
      91 -42.1290      92 -42.2518      93 -41.8113      94 -41.8189      95 -42.1651
```

The point-charge model gives +0.105 eV for the images. Beyond 6.66 Å the 44 far atoms' potentials differ from the model's by +0.052 V, with a scatter of 0.067 V. So E_corr = 0.105 − (−1)(0.052) = +0.157 eV.

E_defect − E_perfect = −1901.5652 − (−1921.0427) = 19.477 eV.

With the second sampling of k the same atoms gave this.

```
   1 F= -.19017300E+04 E0= -.19017300E+04  d E =-.121737E-21  mag=     4.0000
```

There the difference is −1901.7300 − (−1921.2049) = 19.475 eV. The error bar is √(0.003² + 0.067² + 0.005²), which is rounded to 0.07 eV.

Against the pure elements, with E_F = 0, E_f = 19.477 + (0.157) + (−11.924) + (−1)(2.756) = 4.96 ± 0.07 eV. It becomes 4.96 + (−2.72) = 2.24 eV when N-rich and 4.96 + (−0.40) = 4.55 eV when N-poor. The first start shown for this charge has a formation energy lower by 0.340 eV, and that one counts.

##### Charge −1, another start

VASP printed this energy after each step of the relaxation, in eV, and then these last iterations.

```
   1 F= -.18976127E+04 E0= -.18976127E+04  d E =-.402679E-28  mag=     6.0012
   1 F= -.18997326E+04 E0= -.18997326E+04  d E =-.189973E+04  mag=     4.0004
   2 F= -.19007480E+04 E0= -.19007480E+04  d E =-.190075E+04  mag=     3.9995
   3 F= -.19010119E+04 E0= -.19010119E+04  d E =-.190101E+04  mag=     3.9998
   4 F= -.19011845E+04 E0= -.19011845E+04  d E =-.190118E+04  mag=     3.9999
   5 F= -.19012780E+04 E0= -.19012780E+04  d E =-.190128E+04  mag=     4.0000
   6 F= -.19013273E+04 E0= -.19013273E+04  d E =-.190133E+04  mag=     4.0001
   7 F= -.19013639E+04 E0= -.19013639E+04  d E =-.190136E+04  mag=     4.0000
   8 F= -.19013883E+04 E0= -.19013883E+04  d E =-.190139E+04  mag=     4.0000
   9 F= -.19014045E+04 E0= -.19014045E+04  d E =-.190140E+04  mag=     4.0000
  10 F= -.19014161E+04 E0= -.19014161E+04  d E =-.190142E+04  mag=     3.9999
  11 F= -.19014248E+04 E0= -.19014248E+04  d E =-.190142E+04  mag=     3.9999
  12 F= -.19014314E+04 E0= -.19014314E+04  d E =-.190143E+04  mag=     4.0001
  13 F= -.19014343E+04 E0= -.19014343E+04  d E =-.190143E+04  mag=     4.0002
  14 F= -.19014374E+04 E0= -.19014374E+04  d E =-.190144E+04  mag=     4.0001
  15 F= -.19014395E+04 E0= -.19014395E+04  d E =-.190144E+04  mag=     3.9998
  16 F= -.19014403E+04 E0= -.19014403E+04  d E =-.190144E+04  mag=     3.9999
  17 F= -.19014415E+04 E0= -.19014415E+04  d E =-.190144E+04  mag=     3.9999
  18 F= -.19014423E+04 E0= -.19014423E+04  d E =-.190144E+04  mag=     4.0001
   1 F= -.19014438E+04 E0= -.19014438E+04  d E =-.218044E-31  mag=     4.0000

       N       E                     dE             d eps       ncg     rms          rms(c)
...
DAV:   2    -0.190152284972E+04    0.35920E-01   -0.26633E-01  1688   0.107E+00    0.132E+00
DAV:   3    -0.190147204928E+04    0.50800E-01   -0.61665E-02  1704   0.560E-01    0.838E-01
DAV:   4    -0.190144232138E+04    0.29728E-01   -0.15245E-01  1736   0.762E-01    0.300E-01
DAV:   5    -0.190144462836E+04   -0.23070E-02   -0.34510E-02  1800   0.328E-01    0.321E-01
DAV:   6    -0.190144390977E+04    0.71859E-03   -0.10633E-02  1880   0.160E-01    0.183E-01
DAV:   7    -0.190144383613E+04    0.73643E-04   -0.17681E-03  1672   0.812E-02
   1 F= -.19014438E+04 E0= -.19014438E+04  d E =-.218044E-31  mag=     4.0000

  free  energy   TOTEN  =     -1901.44383613 eV
  energy  without entropy=    -1901.44383613  energy(sigma->0) =    -1901.44383613
```

It has 3 holes more than the nominal charges would give. It started from the perfect crystal's positions, with the bonds round one or two ions bent to hold the extra charge, slightly shaken. In 20 steps F fell by 3.83 eV, E0 ended at −1901.4438 eV, and the largest force ended at 0.065 eV/Å. The cell's moment is 4.00 μB, against 8.00 without the defect. The relaxation and the second sampling of k took 70 min of wall time on 16 CPU cores.

Its atoms are N 1 to 16, V 17 to 23, Se 24 to 55 and Ba 56 to 95. These are the relaxed atoms nearest to the defect, and any others that moved far, with the moments that VASP found in their spheres.

| Atom | From the defect (Å) | Offset x, y, z (Å) | Moved (Å) | Moment (μB) |
|---|---|---|---|---|
| N5 | 1.99 | 0.14 −0.29 1.96 | 0.64 | −0.60 |
| N7 | 2.34 | −0.76 2.10 −0.70 | 0.58 | −0.04 |
| N2 | 2.46 | −0.89 −2.15 −0.79 | 0.63 | −0.01 |
| Ba63 | 2.67 | −1.45 0.04 −2.24 | 0.59 | 0.00 |
| Ba71 | 2.91 | 2.74 −0.10 0.97 | 0.67 | 0.01 |
| Ba61 | 2.94 | −2.69 −0.07 1.20 | 0.58 | 0.00 |
| Se33 | 2.94 | 1.77 −0.11 −2.35 | 0.35 | 0.00 |
| Ba94 | 3.55 | 0.04 −3.16 1.62 | 0.08 | 0.01 |
| Ba74 | 3.69 | 0.10 3.33 1.58 | 0.09 | 0.01 |
| Ba70 | 3.99 | 1.47 3.07 −2.09 | 0.09 | 0.01 |
| V18 | 4.01 | −1.88 3.42 −0.90 | 0.22 | 0.31 |
| V21 | 4.12 | −1.94 −3.52 −0.88 | 0.33 | 0.01 |
| Ba90 | 4.12 | 1.45 −3.27 −2.06 | 0.08 | 0.01 |
| Ba75 | 4.45 | 0.27 −0.08 4.44 | 0.11 | −0.06 |
| N4 | 5.03 | −2.57 3.53 −2.51 | 0.52 | −0.03 |
| Se25 | 5.15 | −4.78 −0.13 −1.93 | 0.32 | −0.01 |
| N15 | 5.16 | −1.03 −5.05 −0.32 | 0.31 | −0.04 |
| N12 | 5.22 | −2.62 −3.79 −2.46 | 0.40 | 0.00 |

VASP's levels round the last filled one were these, in eV.

```
 spin component 1
 k-point     1 :       0.2300    0.1450    0.2500
  band No.  band energies     occupation
    372       1.7841      1.00000
    373       2.5179      1.00000
    374       2.6091      1.00000
    375       2.6647      1.00000
    376       2.7620      1.00000
    377       2.9287      1.00000
    378       3.4747      0.00000
    379       3.6036      0.00000
    380       3.7217      0.00000
    381       3.8518      0.00000
    382       3.8742      0.00000
    383       3.9537      0.00000
 spin component 2
 k-point     1 :       0.2300    0.1450    0.2500
  band No.  band energies     occupation
    368       1.2695      1.00000
    369       1.3083      1.00000
    370       1.3511      1.00000
    371       1.3739      1.00000
    372       1.6271      1.00000
    373       1.7386      1.00000
    374       3.7304      0.00000
    375       3.7575      0.00000
    376       3.8676      0.00000
    377       3.8866      0.00000
    378       4.0246      0.00000
    379       4.0688      0.00000
```

The mean potential at the atoms differs from the perfect cell's so that +0.048 eV is added to each, and the perfect cell's highest filled level, 2.770 eV, is taken away. The shares are from VASP's projections on the atoms.

| Spin | Band | Level (eV) | Filling | Atoms spanned | Largest shares |
|---|---|---|---|---|---|
| up | 377 | 0.21 | 1.00 | 4.3 | V17 38%, V23 26%, V19 15% |
| up | 378 | 0.75 | 0.00 | 3.7 | N5 48%, Ba75 14%, V21 10% |
| down | 373 | −0.98 | 1.00 | 7 | N4 26%, N7 23%, N12 10% |
| down | 374 | 1.01 | 0.00 | 7 | V21 32%, V22 20% |

VASP's potentials at the atoms were these, in eV.

```
       1 -67.5558       2 -67.6720       3 -67.8657       4 -67.4866       5 -67.3655
       6 -67.9222       7 -67.4250       8 -67.6693       9 -67.6438      10 -68.1220
      11 -67.9780      12 -67.6686      13 -67.8880      14 -67.9830      15 -68.2243
      16 -67.5679      17 -55.2136      18 -55.4747      19 -55.2027      20 -55.1979
      21 -55.8747      22 -55.5910      23 -55.0525      24 -59.2149      25 -59.1838
      26 -59.4857      27 -59.1532      28 -59.0328      29 -59.1426      30 -58.9969
      31 -59.2260      32 -59.1593      33 -58.8479      34 -59.4495      35 -59.1138
      36 -59.0402      37 -59.1086      38 -59.0199      39 -59.1469      40 -59.2074
      41 -59.3151      42 -59.6347      43 -59.2603      44 -59.0408      45 -59.1980
      46 -59.0289      47 -59.2147      48 -59.1833      49 -59.4409      50 -59.4260
      51 -59.2420      52 -59.0226      53 -59.1754      54 -59.0397      55 -59.1662
      56 -42.6041      57 -42.2576      58 -42.2122      59 -42.5577      60 -42.0318
      61 -42.4361      62 -42.1335      63 -41.8770      64 -41.9998      65 -42.1893
      66 -42.5822      67 -42.2349      68 -42.1900      69 -42.3213      70 -41.9027
      71 -42.3415      72 -42.1960      73 -41.8607      74 -41.9273      75 -41.8138
      76 -42.6503      77 -42.2385      78 -42.2029      79 -42.5421      80 -42.0339
      81 -42.2371      82 -42.2485      83 -41.8760      84 -42.0041      85 -42.1698
      86 -42.5675      87 -42.2222      88 -42.2070      89 -42.5879      90 -42.0309
      91 -42.1619      92 -42.1677      93 -41.8286      94 -41.9542      95 -42.2578
```

The point-charge model gives +0.105 eV for the images. Beyond 6.66 Å the 44 far atoms' potentials differ from the model's by +0.052 V, with a scatter of 0.063 V. So E_corr = 0.105 − (−1)(0.052) = +0.157 eV.

E_defect − E_perfect = −1901.4438 − (−1921.0427) = 19.599 eV.

With the second sampling of k the same atoms gave this.

```
   1 F= -.19016065E+04 E0= -.19016065E+04  d E =-.966802E-23  mag=     4.0000
```

There the difference is −1901.6065 − (−1921.2049) = 19.598 eV. The error bar is √(0.000² + 0.063² + 0.001²), which is rounded to 0.07 eV.

Against the pure elements, with E_F = 0, E_f = 19.599 + (0.157) + (−11.924) + (−1)(2.756) = 5.08 ± 0.07 eV. It becomes 5.08 + (−2.72) = 2.36 eV when N-rich and 5.08 + (−0.40) = 4.67 eV when N-poor. The first start shown for this charge has a formation energy lower by 0.461 eV, and that one counts.

##### Charge −2

VASP printed this energy after each step of the relaxation, in eV, and then these last iterations.

```
   1 F= -.18946293E+04 E0= -.18946293E+04  d E =-.199841E-13  mag=     6.9989
   1 F= -.18966613E+04 E0= -.18966613E+04  d E =-.189666E+04  mag=     5.0001
   2 F= -.18975794E+04 E0= -.18975794E+04  d E =-.189758E+04  mag=     5.0002
   3 F= -.18978064E+04 E0= -.18978064E+04  d E =-.189781E+04  mag=     4.9999
   4 F= -.18979637E+04 E0= -.18979637E+04  d E =-.189796E+04  mag=     5.0004
   5 F= -.18980491E+04 E0= -.18980491E+04  d E =-.189805E+04  mag=     5.0002
   6 F= -.18980913E+04 E0= -.18980913E+04  d E =-.189809E+04  mag=     5.0000
   7 F= -.18981188E+04 E0= -.18981188E+04  d E =-.189812E+04  mag=     4.9997
   8 F= -.18981357E+04 E0= -.18981357E+04  d E =-.189814E+04  mag=     5.0000
   9 F= -.18981495E+04 E0= -.18981495E+04  d E =-.189815E+04  mag=     5.0001
  10 F= -.18981623E+04 E0= -.18981623E+04  d E =-.189816E+04  mag=     5.0001
  11 F= -.18981708E+04 E0= -.18981708E+04  d E =-.189817E+04  mag=     4.9997
  12 F= -.18981781E+04 E0= -.18981781E+04  d E =-.189818E+04  mag=     5.0000
  13 F= -.18981827E+04 E0= -.18981827E+04  d E =-.189818E+04  mag=     4.9999
  14 F= -.18981851E+04 E0= -.18981851E+04  d E =-.189819E+04  mag=     5.0001
  15 F= -.18981868E+04 E0= -.18981868E+04  d E =-.189819E+04  mag=     5.0001
  16 F= -.18981882E+04 E0= -.18981882E+04  d E =-.189819E+04  mag=     4.9999
  17 F= -.18981892E+04 E0= -.18981892E+04  d E =-.189819E+04  mag=     4.9999
  18 F= -.18981900E+04 E0= -.18981900E+04  d E =-.189819E+04  mag=     4.9999
   1 F= -.18981904E+04 E0= -.18981904E+04  d E =-.645011E-36  mag=     5.0000

       N       E                     dE             d eps       ncg     rms          rms(c)
...
DAV:   5    -0.189819307087E+04   -0.31754E-02   -0.45125E-02  1760   0.378E-01    0.393E-01
DAV:   6    -0.189819142086E+04    0.16500E-02   -0.12176E-02  1968   0.173E-01    0.229E-01
DAV:   7    -0.189819108773E+04    0.33313E-03   -0.35124E-03  1816   0.120E-01    0.169E-01
DAV:   8    -0.189819082367E+04    0.26406E-03   -0.70498E-04  1240   0.616E-02    0.130E-01
DAV:   9    -0.189819051653E+04    0.30714E-03   -0.13101E-03  1328   0.739E-02    0.844E-02
DAV:  10    -0.189819040305E+04    0.11349E-03   -0.69122E-04  1168   0.617E-02
   1 F= -.18981904E+04 E0= -.18981904E+04  d E =-.645011E-36  mag=     5.0000

  free  energy   TOTEN  =     -1898.19040305 eV
  energy  without entropy=    -1898.19040305  energy(sigma->0) =    -1898.19040305
```

It has 2 holes more than the nominal charges would give. It started from the perfect crystal's positions, with the bonds round one or two ions bent to hold the extra charge, slightly shaken. In 20 steps F fell by 3.56 eV, E0 ended at −1898.1904 eV, and the largest force ended at 0.042 eV/Å. The cell's moment is 5.00 μB, against 8.00 without the defect. The relaxation and the second sampling of k took 135 min of wall time on 16 CPU cores.

Its atoms are N 1 to 16, V 17 to 23, Se 24 to 55 and Ba 56 to 95. These are the relaxed atoms nearest to the defect, and any others that moved far, with the moments that VASP found in their spheres.

| Atom | From the defect (Å) | Offset x, y, z (Å) | Moved (Å) | Moment (μB) |
|---|---|---|---|---|
| N5 | 2.01 | 0.13 −0.32 1.98 | 0.65 | −0.59 |
| N7 | 2.36 | −0.74 2.12 −0.73 | 0.62 | −0.04 |
| N2 | 2.38 | −0.90 −2.08 −0.72 | 0.54 | −0.07 |
| Ba63 | 2.67 | −1.44 0.03 −2.24 | 0.59 | 0.00 |
| Ba71 | 2.84 | 2.68 −0.10 0.96 | 0.73 | 0.01 |
| Ba61 | 2.89 | −2.63 −0.13 1.18 | 0.64 | 0.01 |
| Se33 | 2.97 | 1.77 −0.10 −2.38 | 0.38 | 0.00 |
| Ba94 | 3.61 | 0.05 −3.23 1.62 | 0.12 | 0.01 |
| Ba74 | 3.70 | 0.09 3.35 1.57 | 0.11 | 0.01 |
| Ba70 | 4.01 | 1.50 3.07 −2.11 | 0.12 | 0.01 |
| V18 | 4.02 | −1.88 3.43 −0.92 | 0.23 | 0.33 |
| V21 | 4.09 | −1.92 −3.50 −0.90 | 0.30 | 0.57 |
| Ba90 | 4.10 | 1.42 −3.26 −2.04 | 0.08 | 0.01 |
| Ba75 | 4.45 | 0.26 −0.10 4.44 | 0.12 | −0.06 |
| N4 | 5.07 | −2.59 3.56 −2.52 | 0.55 | −0.04 |
| N12 | 5.22 | −2.61 −3.77 −2.51 | 0.38 | −0.06 |

VASP's levels round the last filled one were these, in eV.

```
 spin component 1
 k-point     1 :       0.2300    0.1450    0.2500
  band No.  band energies     occupation
    373       2.6113      1.00000
    374       2.6989      1.00000
    375       2.7604      1.00000
    376       2.8312      1.00000
    377       2.9080      1.00000
    378       2.9943      1.00000
    379       3.4760      0.00000
    380       3.6954      0.00000
    381       3.8191      0.00000
    382       3.8673      0.00000
    383       3.9281      0.00000
    384       4.0060      0.00000
 spin component 2
 k-point     1 :       0.2300    0.1450    0.2500
  band No.  band energies     occupation
    368       1.3009      1.00000
    369       1.3097      1.00000
    370       1.3711      1.00000
    371       1.4147      1.00000
    372       1.6581      1.00000
    373       1.7773      1.00000
    374       3.7333      0.00000
    375       3.8072      0.00000
    376       3.8573      0.00000
    377       3.9907      0.00000
    378       4.0389      0.00000
    379       4.1033      0.00000
```

The mean potential at the atoms differs from the perfect cell's so that +0.025 eV is added to each, and the perfect cell's highest filled level, 2.770 eV, is taken away. The shares are from VASP's projections on the atoms.

| Spin | Band | Level (eV) | Filling | Atoms spanned | Largest shares |
|---|---|---|---|---|---|
| up | 377 | 0.16 | 1.00 | 5.8 | V22 24%, V21 23%, V17 21% |
| up | 378 | 0.25 | 1.00 | 7.5 | V17 21%, V19 20%, V23 13% |
| up | 379 | 0.73 | 0.00 | 3.1 | N5 53%, Ba75 16%, Ba71 6% |
| down | 373 | −0.97 | 1.00 | 8.1 | N12 20%, N2 19%, N4 16% |
| down | 374 | 0.99 | 0.00 | 40.2 | Ba56 4%, Ba66 4%, Ba76 4% |

VASP's potentials at the atoms were these, in eV.

```
       1 -67.5225       2 -67.3743       3 -67.8414       4 -67.4770       5 -67.3606
       6 -67.9065       7 -67.4269       8 -67.5721       9 -67.6209      10 -68.0132
      11 -67.9727      12 -67.3862      13 -67.5567      14 -67.9873      15 -67.9679
      16 -67.5578      17 -55.1738      18 -55.4603      19 -55.0376      20 -55.1666
      21 -55.2364      22 -55.0172      23 -55.0412      24 -59.2412      25 -59.1724
      26 -59.4813      27 -59.1783      28 -59.0974      29 -59.1819      30 -59.0605
      31 -59.2702      32 -59.2088      33 -58.8640      34 -59.4185      35 -59.1538
      36 -59.0991      37 -59.1566      38 -59.0930      39 -59.2096      40 -59.2377
      41 -59.3063      42 -59.4328      43 -59.2646      44 -59.0827      45 -59.2166
      46 -59.0900      47 -59.2627      48 -59.1906      49 -59.2616      50 -59.4167
      51 -59.2699      52 -59.0887      53 -59.2199      54 -59.0775      55 -59.1819
      56 -42.6564      57 -42.3164      58 -42.2658      59 -42.5807      60 -42.0189
      61 -42.3608      62 -42.1855      63 -41.8203      64 -41.9899      65 -42.2354
      66 -42.6182      67 -42.3134      68 -42.2741      69 -42.3482      70 -41.8939
      71 -42.3528      72 -42.2011      73 -41.8568      74 -41.9487      75 -41.8315
      76 -42.6416      77 -42.2861      78 -42.2727      79 -42.5870      80 -42.0031
      81 -42.1677      82 -42.1726      83 -41.7784      84 -41.9730      85 -42.2109
      86 -42.6203      87 -42.2846      88 -42.2599      89 -42.5585      90 -41.9974
      91 -42.1108      92 -42.2111      93 -41.8156      94 -41.8432      95 -42.1557
```

The point-charge model gives +0.420 eV for the images. Beyond 6.66 Å the 44 far atoms' potentials differ from the model's by +0.025 V, with a scatter of 0.075 V. So E_corr = 0.420 − (−2)(0.025) = +0.470 eV.

E_defect − E_perfect = −1898.1904 − (−1921.0427) = 22.852 eV.

With the second sampling of k the same atoms gave this.

```
   1 F= -.18983481E+04 E0= -.18983481E+04  d E =-.308090E-28  mag=     5.0000
```

There the difference is −1898.3481 − (−1921.2049) = 22.857 eV. The error bar is √(0.004² + 0.150² + 0.001²), which is rounded to 0.15 eV.

Against the pure elements, with E_F = 0, E_f = 22.852 + (0.470) + (−11.924) + (−2)(2.756) = 5.89 ± 0.15 eV. It becomes 5.89 + (−2.72) = 3.17 eV when N-rich and 5.89 + (−0.40) = 5.48 eV when N-poor.

##### Charge −3

VASP printed this energy after each step of the relaxation, in eV, and then these last iterations.

```
   1 F= -.18910350E+04 E0= -.18910348E+04  d E =-.315086E-03  mag=     5.9927
   1 F= -.18930083E+04 E0= -.18930083E+04  d E =-.189301E+04  mag=     5.9993
   2 F= -.18940030E+04 E0= -.18940030E+04  d E =-.189400E+04  mag=     5.9999
   3 F= -.18944034E+04 E0= -.18944034E+04  d E =-.189440E+04  mag=     6.0001
   4 F= -.18944889E+04 E0= -.18944889E+04  d E =-.189449E+04  mag=     6.0375
   5 F= -.18948080E+04 E0= -.18948080E+04  d E =-.189481E+04  mag=     6.0130
   6 F= -.18949478E+04 E0= -.18949478E+04  d E =-.189495E+04  mag=     6.0296
   7 F= -.18950467E+04 E0= -.18950467E+04  d E =-.189505E+04  mag=     5.9958
   8 F= -.18951078E+04 E0= -.18951078E+04  d E =-.189511E+04  mag=     5.9976
   9 F= -.18951583E+04 E0= -.18951583E+04  d E =-.189516E+04  mag=     6.0006
  10 F= -.18951956E+04 E0= -.18951956E+04  d E =-.189520E+04  mag=     5.9995
  11 F= -.18952205E+04 E0= -.18952205E+04  d E =-.189522E+04  mag=     6.0014
  12 F= -.18952338E+04 E0= -.18952338E+04  d E =-.189523E+04  mag=     5.9975
  13 F= -.18952410E+04 E0= -.18952410E+04  d E =-.189524E+04  mag=     6.0002
  14 F= -.18952470E+04 E0= -.18952470E+04  d E =-.189525E+04  mag=     5.9997
  15 F= -.18952489E+04 E0= -.18952489E+04  d E =-.189525E+04  mag=     5.9991
  16 F= -.18952508E+04 E0= -.18952508E+04  d E =-.189525E+04  mag=     5.9979
  17 F= -.18952520E+04 E0= -.18952520E+04  d E =-.189525E+04  mag=     6.0022
  18 F= -.18952525E+04 E0= -.18952525E+04  d E =-.189525E+04  mag=     6.0003
   1 F= -.18952532E+04 E0= -.18952532E+04  d E =-.490397E-17  mag=     6.0000

       N       E                     dE             d eps       ncg     rms          rms(c)
...
DAV:   5    -0.189525649602E+04   -0.39295E-02   -0.56964E-02  1760   0.387E-01    0.358E-01
DAV:   6    -0.189525513022E+04    0.13658E-02   -0.83244E-03  2144   0.153E-01    0.231E-01
DAV:   7    -0.189525444156E+04    0.68866E-03   -0.20776E-03  1712   0.889E-02    0.170E-01
DAV:   8    -0.189525391002E+04    0.53154E-03   -0.63089E-04  1144   0.676E-02    0.114E-01
DAV:   9    -0.189525321949E+04    0.69053E-03   -0.15291E-03  1376   0.104E-01    0.512E-02
DAV:  10    -0.189525315811E+04    0.61374E-04   -0.15479E-03  1472   0.716E-02
   1 F= -.18952532E+04 E0= -.18952532E+04  d E =-.490397E-17  mag=     6.0000

  free  energy   TOTEN  =     -1895.25315811 eV
  energy  without entropy=    -1895.25315811  energy(sigma->0) =    -1895.25315811
```

It has 1 hole more than the nominal charges would give. It started from the perfect crystal's positions, with the bonds round one or two ions bent to hold the extra charge, slightly shaken. In 20 steps F fell by 4.22 eV, E0 ended at −1895.2532 eV, and the largest force ended at 0.037 eV/Å. The cell's moment is 6.00 μB, against 8.00 without the defect. The relaxation and the second sampling of k took 151 min of wall time on 16 CPU cores.

Its atoms are N 1 to 16, V 17 to 23, Se 24 to 55 and Ba 56 to 95. These are the relaxed atoms nearest to the defect, and any others that moved far, with the moments that VASP found in their spheres.

| Atom | From the defect (Å) | Offset x, y, z (Å) | Moved (Å) | Moment (μB) |
|---|---|---|---|---|
| N5 | 2.13 | 0.12 −0.51 2.06 | 0.78 | 0.00 |
| N7 | 2.32 | −0.73 2.10 −0.65 | 0.57 | −0.03 |
| N2 | 2.48 | −0.88 −2.15 −0.87 | 0.67 | −0.05 |
| Ba71 | 2.54 | 2.35 −0.08 0.97 | 1.06 | 0.01 |
| Ba61 | 2.58 | −2.27 −0.09 1.21 | 0.99 | 0.00 |
| Ba63 | 2.69 | −1.49 0.04 −2.24 | 0.55 | 0.00 |
| Se33 | 2.96 | 1.72 −0.10 −2.41 | 0.37 | 0.00 |
| Ba94 | 3.52 | 0.04 −3.12 1.62 | 0.08 | 0.00 |
| Ba74 | 3.81 | 0.12 3.45 1.60 | 0.17 | 0.01 |
| V18 | 3.99 | −1.86 3.41 −0.88 | 0.21 | 0.33 |
| Ba70 | 4.00 | 1.49 3.07 −2.09 | 0.10 | 0.01 |
| Ba90 | 4.11 | 1.42 −3.28 −2.04 | 0.06 | 0.01 |
| V21 | 4.14 | −1.91 −3.55 −0.94 | 0.35 | 0.46 |
| Ba75 | 4.53 | 0.27 −0.09 4.52 | 0.18 | 0.00 |
| N4 | 5.00 | −2.55 3.51 −2.49 | 0.49 | −0.04 |
| N15 | 5.18 | −1.01 −5.07 −0.37 | 0.31 | −0.15 |
| N12 | 5.31 | −2.65 −3.85 −2.52 | 0.47 | −0.05 |

VASP's levels round the last filled one were these, in eV.

```
 spin component 1
 k-point     1 :       0.2300    0.1450    0.2500
  band No.  band energies     occupation
    374       2.6183      1.00000
    375       2.7121      1.00000
    376       2.7569      1.00000
    377       2.8310      1.00000
    378       2.9457      1.00000
    379       3.0344      1.00000
    380       3.6750      0.00000
    381       3.7847      0.00000
    382       3.8604      0.00000
    383       3.9186      0.00000
    384       3.9887      0.00000
    385       4.0687      0.00000
 spin component 2
 k-point     1 :       0.2300    0.1450    0.2500
  band No.  band energies     occupation
    368       1.4399      1.00000
    369       1.6202      1.00000
    370       1.7825      1.00000
    371       2.1646      1.00000
    372       2.2287      1.00000
    373       2.5156      1.00000
    374       3.7091      0.00000
    375       3.7926      0.00000
    376       3.8382      0.00000
    377       3.9797      0.00000
    378       4.0323      0.00000
    379       4.0967      0.00000
```

The mean potential at the atoms differs from the perfect cell's so that +0.010 eV is added to each, and the perfect cell's highest filled level, 2.770 eV, is taken away. The shares are from VASP's projections on the atoms.

| Spin | Band | Level (eV) | Filling | Atoms spanned | Largest shares |
|---|---|---|---|---|---|
| up | 378 | 0.19 | 1.00 | 5.9 | V22 30%, V21 19%, V17 18% |
| up | 379 | 0.27 | 1.00 | 6.9 | V19 23%, V17 22%, V23 14% |
| up | 380 | 0.92 | 0.00 | 47.2 | Ba89 4%, Ba79 4%, Ba56 3% |
| down | 373 | −0.24 | 1.00 | 2.3 | N5 64%, Ba75 14%, Ba71 5% |
| down | 374 | 0.95 | 0.00 | 40.4 | Ba89 4%, Ba79 4%, Ba59 3% |

VASP's potentials at the atoms were these, in eV.

```
       1 -67.4412       2 -67.3355       3 -67.7858       4 -67.5469       5 -66.1351
       6 -67.8670       7 -67.5085       8 -67.5764       9 -67.6563      10 -68.0165
      11 -68.0263      12 -67.3735      13 -67.4888      14 -68.0348      15 -67.9044
      16 -67.5639      17 -55.1167      18 -55.5262      19 -55.0353      20 -55.1705
      21 -55.2899      22 -54.8978      23 -55.0499      24 -59.3047      25 -59.1226
      26 -59.4758      27 -59.1231      28 -59.1657      29 -59.2539      30 -59.1018
      31 -59.3008      32 -59.2723      33 -58.8651      34 -59.4134      35 -59.0725
      36 -59.1655      37 -59.2105      38 -59.0890      39 -59.2348      40 -59.2871
      41 -59.3312      42 -59.4169      43 -59.3116      44 -59.1365      45 -59.2791
      46 -59.1618      47 -59.3034      48 -59.2335      49 -59.2594      50 -59.3747
      51 -59.3109      52 -59.1392      53 -59.2986      54 -59.1277      55 -59.1322
      56 -42.6900      57 -42.3582      58 -42.3336      59 -42.5742      60 -42.0529
      61 -41.8750      62 -42.2900      63 -41.9072      64 -41.9580      65 -42.2009
      66 -42.6534      67 -42.3366      68 -42.3373      69 -42.3023      70 -41.9402
      71 -41.7589      72 -42.2683      73 -41.8088      74 -41.9667      75 -41.2871
      76 -42.6979      77 -42.3638      78 -42.3280      79 -42.6410      80 -41.9830
      81 -42.2325      82 -42.2501      83 -41.7524      84 -41.9763      85 -42.2612
      86 -42.6574      87 -42.3672      88 -42.2873      89 -42.5905      90 -41.9283
      91 -42.1439      92 -42.2651      93 -41.8972      94 -41.5393      95 -42.1309
```

The point-charge model gives +0.945 eV for the images. Beyond 6.66 Å the 44 far atoms' potentials differ from the model's by +0.025 V, with a scatter of 0.085 V. So E_corr = 0.945 − (−3)(0.025) = +1.021 eV.

E_defect − E_perfect = −1895.2532 − (−1921.0427) = 25.790 eV.

With the second sampling of k the same atoms gave this.

```
   1 F= -.18954044E+04 E0= -.18954044E+04  d E =-.157508E-16  mag=     6.0000
```

There the difference is −1895.4044 − (−1921.2049) = 25.801 eV. The error bar is √(0.011² + 0.255² + 0.002²), which is rounded to 0.26 eV.

Against the pure elements, with E_F = 0, E_f = 25.790 + (1.021) + (−11.924) + (−3)(2.756) = 6.62 ± 0.26 eV. It becomes 6.62 + (−2.72) = 3.90 eV when N-rich and 6.62 + (−0.40) = 6.22 eV when N-poor.

##### Charge −4

VASP printed this energy after each step of the relaxation, in eV, and then these last iterations.

```
   1 F= -.18875046E+04 E0= -.18875046E+04  d E =-.607184E-04  mag=     7.0000
   1 F= -.18893114E+04 E0= -.18893112E+04  d E =-.188931E+04  mag=     7.0000
   2 F= -.18903251E+04 E0= -.18903250E+04  d E =-.189033E+04  mag=     7.0000
   3 F= -.18908957E+04 E0= -.18908957E+04  d E =-.189090E+04  mag=     7.0000
   4 F= -.18911038E+04 E0= -.18911038E+04  d E =-.189110E+04  mag=     7.0000
   5 F= -.18912659E+04 E0= -.18912659E+04  d E =-.189127E+04  mag=     7.0000
   6 F= -.18913676E+04 E0= -.18913676E+04  d E =-.189137E+04  mag=     7.0000
   7 F= -.18914261E+04 E0= -.18914261E+04  d E =-.189143E+04  mag=     7.0000
   8 F= -.18914707E+04 E0= -.18914707E+04  d E =-.189147E+04  mag=     7.0000
   9 F= -.18915188E+04 E0= -.18915188E+04  d E =-.189152E+04  mag=     7.0000
  10 F= -.18915522E+04 E0= -.18915522E+04  d E =-.189155E+04  mag=     7.0000
  11 F= -.18915729E+04 E0= -.18915729E+04  d E =-.189157E+04  mag=     7.0000
  12 F= -.18915822E+04 E0= -.18915822E+04  d E =-.189158E+04  mag=     7.0000
  13 F= -.18915876E+04 E0= -.18915876E+04  d E =-.189159E+04  mag=     7.0000
  14 F= -.18915917E+04 E0= -.18915917E+04  d E =-.189159E+04  mag=     7.0000
  15 F= -.18915936E+04 E0= -.18915936E+04  d E =-.189159E+04  mag=     7.0000
  16 F= -.18915952E+04 E0= -.18915952E+04  d E =-.189160E+04  mag=     7.0000
  17 F= -.18915956E+04 E0= -.18915956E+04  d E =-.189160E+04  mag=     7.0000
  18 F= -.18915961E+04 E0= -.18915961E+04  d E =-.189160E+04  mag=     7.0000
   1 F= -.18915968E+04 E0= -.18915968E+04  d E =-.161065E-05  mag=     7.0000

       N       E                     dE             d eps       ncg     rms          rms(c)
...
DAV:   2    -0.189166235525E+04    0.34157E-01   -0.20793E-01  1688   0.914E-01    0.115E+00
DAV:   3    -0.189161947252E+04    0.42883E-01   -0.54556E-02  1688   0.504E-01    0.733E-01
DAV:   4    -0.189159478364E+04    0.24689E-01   -0.13231E-01  1696   0.671E-01    0.260E-01
DAV:   5    -0.189159740370E+04   -0.26201E-02   -0.29573E-02  1784   0.284E-01    0.301E-01
DAV:   6    -0.189159700284E+04    0.40085E-03   -0.49177E-03  1888   0.115E-01    0.194E-01
DAV:   7    -0.189159683633E+04    0.16652E-03   -0.18259E-03  1640   0.880E-02
   1 F= -.18915968E+04 E0= -.18915968E+04  d E =-.161065E-05  mag=     7.0000

  free  energy   TOTEN  =     -1891.59683633 eV
  energy  without entropy=    -1891.59683472  energy(sigma->0) =    -1891.59683552
```

It started from the perfect crystal's positions, slightly shaken. In 20 steps F fell by 4.09 eV, E0 ended at −1891.5968 eV, and the largest force ended at 0.045 eV/Å. The cell's moment is 7.00 μB, against 8.00 without the defect. The relaxation and the second sampling of k took 86 min of wall time on 16 CPU cores.

Its atoms are N 1 to 16, V 17 to 23, Se 24 to 55 and Ba 56 to 95. These are the relaxed atoms nearest to the defect, and any others that moved far, with the moments that VASP found in their spheres.

| Atom | From the defect (Å) | Offset x, y, z (Å) | Moved (Å) | Moment (μB) |
|---|---|---|---|---|
| N5 | 2.13 | 0.12 −0.52 2.06 | 0.78 | 0.00 |
| N7 | 2.31 | −0.72 2.10 −0.64 | 0.56 | −0.04 |
| N2 | 2.46 | −0.88 −2.13 −0.86 | 0.65 | −0.06 |
| Ba71 | 2.55 | 2.35 −0.08 0.98 | 1.06 | 0.01 |
| Ba61 | 2.56 | −2.26 −0.09 1.21 | 1.01 | 0.00 |
| Ba63 | 2.70 | −1.49 0.05 −2.26 | 0.54 | 0.01 |
| Se33 | 2.95 | 1.72 −0.10 −2.40 | 0.36 | 0.00 |
| Ba94 | 3.53 | 0.04 −3.13 1.63 | 0.07 | 0.01 |
| Ba74 | 3.82 | 0.12 3.46 1.61 | 0.18 | 0.01 |
| V18 | 3.98 | −1.86 3.41 −0.88 | 0.20 | 0.36 |
| Ba70 | 4.00 | 1.49 3.07 −2.10 | 0.10 | 0.01 |
| Ba90 | 4.11 | 1.42 −3.28 −2.04 | 0.06 | 0.01 |
| V21 | 4.13 | −1.91 −3.53 −0.94 | 0.34 | 0.55 |
| Ba75 | 4.53 | 0.27 −0.10 4.53 | 0.18 | 0.00 |
| N4 | 4.98 | −2.54 3.48 −2.50 | 0.47 | −0.04 |
| N15 | 5.18 | −1.01 −5.06 −0.37 | 0.30 | −0.15 |
| N12 | 5.30 | −2.64 −3.84 −2.53 | 0.46 | −0.06 |

VASP's levels round the last filled one were these, in eV.

```
 spin component 1
 k-point     1 :       0.2300    0.1450    0.2500
  band No.  band energies     occupation
    375       2.6980      1.00000
    376       2.7359      1.00000
    377       2.8096      1.00000
    378       2.9312      1.00000
    379       3.0145      1.00000
    380       3.6375      0.99999
    381       3.7566      0.00001
    382       3.8393      0.00000
    383       3.9011      0.00000
    384       3.9623      0.00000
    385       4.0485      0.00000
    386       4.1143      0.00000
 spin component 2
 k-point     1 :       0.2300    0.1450    0.2500
  band No.  band energies     occupation
    368       1.4259      1.00000
    369       1.6022      1.00000
    370       1.7754      1.00000
    371       2.1451      1.00000
    372       2.2151      1.00000
    373       2.5027      1.00000
    374       3.7091      0.00000
    375       3.7930      0.00000
    376       3.8369      0.00000
    377       3.9838      0.00000
    378       4.0335      0.00000
    379       4.0928      0.00000
```

The mean potential at the atoms differs from the perfect cell's so that +0.015 eV is added to each, and the perfect cell's highest filled level, 2.770 eV, is taken away. The shares are from VASP's projections on the atoms.

| Spin | Band | Level (eV) | Filling | Atoms spanned | Largest shares |
|---|---|---|---|---|---|
| up | 378 | 0.18 | 1.00 | 6.3 | V22 25%, V21 20%, V17 20% |
| up | 379 | 0.26 | 1.00 | 7.2 | V19 22%, V17 20%, V22 15% |
| up | 380 | 0.88 | 1.00 | 47.8 | Ba89 4%, Ba79 4%, V18 3% |
| up | 381 | 1.00 | 0.00 | 42.3 | Ba87 4%, Ba89 4%, Ba79 4% |
| down | 373 | −0.25 | 1.00 | 2.3 | N5 64%, Ba75 14%, Ba71 5% |
| down | 374 | 0.95 | 0.00 | 39.9 | Ba89 4%, Ba79 4%, Ba56 3% |

The defect, or an ion beside it, has given up one or more of the electrons that its nominal charge would keep. The orbital that holds the electron, or part of it, spans 47.8 atoms and lies near the conduction band's edge, so the electron has gone to the band. From this start the defect doesn't localise that carrier, so this isn't counted as a charge state of its own. The carrier is taken as free, which leaves out any weaker binding.

##### Its transition levels

Its lowest states cross where E_F = (4.62 − (4.08))/1 = 0.53 eV, from 0 to −1.

#### The V interstitial, from void 5

##### Charge +4

VASP printed this energy after each step of the relaxation, in eV, and then these last iterations.

```
   1 F= -.19405960E+04 E0= -.19405960E+04  d E =-.948325E-12  mag=     9.0000
   1 F= -.19423645E+04 E0= -.19423645E+04  d E =-.194236E+04  mag=     9.0000
   2 F= -.19432990E+04 E0= -.19432990E+04  d E =-.194330E+04  mag=     9.0000
   3 F= -.19435987E+04 E0= -.19435987E+04  d E =-.194360E+04  mag=     9.0000
   4 F= -.19437975E+04 E0= -.19437975E+04  d E =-.194380E+04  mag=     9.0000
   5 F= -.19439517E+04 E0= -.19439517E+04  d E =-.194395E+04  mag=     9.0000
   6 F= -.19440541E+04 E0= -.19440541E+04  d E =-.194405E+04  mag=     9.0000
   7 F= -.19441079E+04 E0= -.19441079E+04  d E =-.194411E+04  mag=     9.0000
   8 F= -.19441468E+04 E0= -.19441468E+04  d E =-.194415E+04  mag=     9.0000
   9 F= -.19441763E+04 E0= -.19441763E+04  d E =-.194418E+04  mag=     9.0000
  10 F= -.19441964E+04 E0= -.19441964E+04  d E =-.194420E+04  mag=     9.0000
  11 F= -.19442197E+04 E0= -.19442197E+04  d E =-.194422E+04  mag=     9.0000
  12 F= -.19442393E+04 E0= -.19442393E+04  d E =-.194424E+04  mag=     9.0000
  13 F= -.19442836E+04 E0= -.19442836E+04  d E =-.194428E+04  mag=     9.0000
  14 F= -.19443408E+04 E0= -.19443408E+04  d E =-.194434E+04  mag=     9.0000
  15 F= -.19443624E+04 E0= -.19443624E+04  d E =-.194436E+04  mag=     9.0000
  16 F= -.19443812E+04 E0= -.19443812E+04  d E =-.194438E+04  mag=     9.0000
  17 F= -.19443993E+04 E0= -.19443993E+04  d E =-.194440E+04  mag=     9.0000
  18 F= -.19444097E+04 E0= -.19444097E+04  d E =-.194441E+04  mag=     9.0000
  19 F= -.19444230E+04 E0= -.19444230E+04  d E =-.194442E+04  mag=     9.0000
  20 F= -.19444337E+04 E0= -.19444337E+04  d E =-.194443E+04  mag=     9.0000
  21 F= -.19444423E+04 E0= -.19444423E+04  d E =-.194444E+04  mag=     9.0000
  22 F= -.19444482E+04 E0= -.19444482E+04  d E =-.194445E+04  mag=     9.0000
  23 F= -.19444541E+04 E0= -.19444541E+04  d E =-.194445E+04  mag=     9.0000
  24 F= -.19444577E+04 E0= -.19444577E+04  d E =-.194446E+04  mag=     9.0000
  25 F= -.19444608E+04 E0= -.19444608E+04  d E =-.194446E+04  mag=     9.0000
  26 F= -.19444628E+04 E0= -.19444628E+04  d E =-.194446E+04  mag=     9.0000
  27 F= -.19444635E+04 E0= -.19444635E+04  d E =-.194446E+04  mag=     9.0000
   1 F= -.19444642E+04 E0= -.19444642E+04  d E =-.407533E-19  mag=     9.0000

       N       E                     dE             d eps       ncg     rms          rms(c)
...
DAV:   5    -0.194446818186E+04   -0.44491E-02   -0.56429E-02  1832   0.412E-01    0.411E-01
DAV:   6    -0.194446635852E+04    0.18233E-02   -0.94215E-03  2248   0.164E-01    0.264E-01
DAV:   7    -0.194446541723E+04    0.94129E-03   -0.44351E-03  1720   0.128E-01    0.171E-01
DAV:   8    -0.194446496665E+04    0.45058E-03   -0.15472E-03  1536   0.879E-02    0.126E-01
DAV:   9    -0.194446438784E+04    0.57881E-03   -0.11146E-03  1336   0.851E-02    0.751E-02
DAV:  10    -0.194446424437E+04    0.14347E-03   -0.19311E-03  1592   0.869E-02
   1 F= -.19444642E+04 E0= -.19444642E+04  d E =-.407533E-19  mag=     9.0000

  free  energy   TOTEN  =     -1944.46424437 eV
  energy  without entropy=    -1944.46424437  energy(sigma->0) =    -1944.46424437
```

At this charge every ion could keep its nominal one. It started from PET-MAD's structure, slightly shaken. In 29 steps F fell by 3.87 eV, E0 ended at −1944.4642 eV, and the largest force ended at 0.060 eV/Å. The cell's moment is 9.00 μB, against 8.00 without the defect. The relaxation and the second sampling of k took 95 min of wall time on 16 CPU cores.

Its atoms are N 1 to 16, V 17 to 25, Se 26 to 57 and Ba 58 to 97. These are the relaxed atoms nearest to the defect, and any others that moved far, with the moments that VASP found in their spheres.

| Atom | From the defect (Å) | Offset x, y, z (Å) | Moved (Å) | Moment (μB) |
|---|---|---|---|---|
| V25 (the defect's) | 0.00 | 0.00 0.00 0.00 |  | 2.58 |
| N12 | 2.14 | −1.41 −1.56 0.39 | 0.40 | −0.14 |
| N2 | 2.17 | −0.12 0.22 2.16 | 0.51 | −0.16 |
| V22 | 2.71 | −1.00 −1.39 2.10 | 0.19 | 1.07 |
| Se50 | 2.83 | 1.64 −1.34 −1.87 | 0.38 | −0.01 |
| Se35 | 2.84 | 2.13 1.73 0.72 | 0.44 | −0.02 |
| Se31 | 3.05 | −1.16 1.59 −2.33 | 0.37 | −0.01 |
| Ba65 | 3.06 | −1.45 2.64 0.56 | 0.70 | 0.04 |
| Ba92 | 3.14 | 2.45 −1.49 1.28 | 0.29 | 0.04 |
| Ba84 | 3.34 | −1.62 −1.57 −2.47 | 0.47 | 0.01 |
| V19 | 3.58 | 0.73 1.93 2.92 | 0.24 | 1.28 |
| Ba71 | 3.78 | 2.09 1.84 −2.56 | 0.17 | 0.00 |
| N15 | 4.02 | −0.07 −2.99 2.69 | 0.12 | −0.12 |
| N7 | 4.50 | −0.08 3.63 2.67 | 0.12 | −0.17 |
| N4 | 5.60 | −1.71 5.28 0.73 | 0.35 | −0.10 |

These pairs are much closer than any of their kind in the perfect crystal: V–V at 2.71 Å.

VASP's levels round the last filled one were these, in eV.

```
 spin component 1
 k-point     1 :       0.2300    0.1450    0.2500
  band No.  band energies     occupation
    383       2.0407      1.00000
    384       2.2841      1.00000
    385       2.3641      1.00000
    386       2.4926      1.00000
    387       2.5648      1.00000
    388       2.6702      1.00000
    389       3.4512      0.00000
    390       3.5470      0.00000
    391       3.7453      0.00000
    392       3.8251      0.00000
    393       3.9044      0.00000
    394       3.9356      0.00000
 spin component 2
 k-point     1 :       0.2300    0.1450    0.2500
  band No.  band energies     occupation
    374       1.1591      1.00000
    375       1.1899      1.00000
    376       1.2063      1.00000
    377       1.2569      1.00000
    378       1.3062      1.00000
    379       1.3396      1.00000
    380       3.7293      0.00000
    381       3.8501      0.00000
    382       3.9215      0.00000
    383       3.9694      0.00000
    384       4.0367      0.00000
    385       4.1000      0.00000
```

The mean potential at the atoms differs from the perfect cell's so that +0.018 eV is added to each, and the perfect cell's highest filled level, 2.770 eV, is taken away. The shares are from VASP's projections on the atoms.

| Spin | Band | Level (eV) | Filling | Atoms spanned | Largest shares |
|---|---|---|---|---|---|
| up | 388 | −0.08 | 1.00 | 5 | V18 40%, V19 18%, V17 6% |
| up | 389 | 0.70 | 0.00 | 3.7 | V23 39%, V20 34%, V22 4% |
| up | 390 | 0.79 | 0.00 | 3.3 | V24 42%, V21 34% |
| down | 379 | −1.41 | 1.00 | 25.5 | N1 8%, N3 7%, N8 7% |
| down | 380 | 0.98 | 0.00 | 4.3 | V23 39%, V20 27%, V22 3% |

VASP's potentials at the atoms were these, in eV.

```
       1 -67.8118       2 -68.5704       3 -68.1512       4 -67.8113       5 -67.8210
       6 -68.2490       7 -68.0134       8 -67.9368       9 -67.8833      10 -68.2424
      11 -68.1992      12 -68.1950      13 -68.0653      14 -68.0891      15 -68.2886
      16 -67.9746      17 -55.6211      18 -55.3860      19 -55.3546      20 -55.6730
      21 -55.5493      22 -55.6903      23 -56.1130      24 -55.7822      25 -54.6429
      26 -59.0086      27 -59.4486      28 -59.3265      29 -58.9079      30 -58.7508
      31 -59.3064      32 -58.6995      33 -58.8696      34 -58.9368      35 -59.5302
      36 -59.4145      37 -58.9280      38 -58.6467      39 -58.9373      40 -58.6898
      41 -58.8707      42 -59.0095      43 -59.3834      44 -59.4387      45 -58.8870
      46 -58.7552      47 -58.9303      48 -58.6634      49 -58.8806      50 -59.2797
      51 -59.5807      52 -59.4732      53 -58.8916      54 -58.6983      55 -58.9841
      56 -58.7000      57 -58.9290      58 -42.2097      59 -42.0108      60 -41.8447
      61 -42.3786      62 -42.1735      63 -42.1145      64 -42.2865      65 -41.9627
      66 -42.0239      67 -41.9664      68 -42.2044      69 -41.8535      70 -41.8028
      71 -42.1254      72 -42.0675      73 -42.1459      74 -41.9943      75 -42.0561
      76 -41.9869      77 -42.0396      78 -42.2219      79 -41.8054      80 -41.8566
      81 -42.2883      82 -42.3200      83 -42.0125      84 -41.8783      85 -42.0471
      86 -41.9698      87 -41.9272      88 -42.2241      89 -41.8430      90 -42.0331
      91 -42.4521      92 -41.9992      93 -42.0314      94 -42.1387      95 -42.0683
      96 -42.2027      97 -41.9916
```

The point-charge model gives +1.680 eV for the images. Beyond 6.66 Å the 53 far atoms' potentials differ from the model's by +0.083 V, with a scatter of 0.183 V. So E_corr = 1.680 − (+4)(0.083) = +1.347 eV.

E_defect − E_perfect = −1944.4642 − (−1921.0427) = −23.422 eV.

With the second sampling of k the same atoms gave this.

```
   1 F= -.19446291E+04 E0= -.19446291E+04  d E =-.683754E-20  mag=     9.0000
```

There the difference is −1944.6291 − (−1921.2049) = −23.424 eV. The error bar is √(0.003² + 0.732² + 0.001²), which is rounded to 0.73 eV.

Against the pure elements, with E_F = 0, E_f = −23.422 + (1.347) − (−11.924) + (+4)(2.756) = 0.87 ± 0.73 eV. It becomes 0.87 − (−2.72) = 3.59 eV when N-rich and 0.87 − (−0.40) = 1.28 eV when N-poor.

##### Charge +3

VASP printed this energy after each step of the relaxation, in eV, and then these last iterations.

```
   1 F= -.19387179E+04 E0= -.19387179E+04  d E =-.200129E-27  mag=     6.0000
   1 F= -.19398353E+04 E0= -.19398353E+04  d E =-.193984E+04  mag=     6.0011
   2 F= -.19403968E+04 E0= -.19403968E+04  d E =-.194040E+04  mag=     6.0001
   3 F= -.19405684E+04 E0= -.19405684E+04  d E =-.194057E+04  mag=     6.0012
   4 F= -.19406895E+04 E0= -.19406895E+04  d E =-.194069E+04  mag=     5.9996
   5 F= -.19407899E+04 E0= -.19407899E+04  d E =-.194079E+04  mag=     6.0003
   6 F= -.19408633E+04 E0= -.19408633E+04  d E =-.194086E+04  mag=     5.9998
   7 F= -.19409347E+04 E0= -.19409347E+04  d E =-.194093E+04  mag=     5.9999
   8 F= -.19409980E+04 E0= -.19409980E+04  d E =-.194100E+04  mag=     6.0001
   9 F= -.19410277E+04 E0= -.19410277E+04  d E =-.194103E+04  mag=     6.0000
  10 F= -.19410516E+04 E0= -.19410516E+04  d E =-.194105E+04  mag=     5.9999
  11 F= -.19410655E+04 E0= -.19410655E+04  d E =-.194107E+04  mag=     6.0000
  12 F= -.19410739E+04 E0= -.19410739E+04  d E =-.194107E+04  mag=     6.0000
  13 F= -.19410798E+04 E0= -.19410798E+04  d E =-.194108E+04  mag=     6.0000
  14 F= -.19410835E+04 E0= -.19410835E+04  d E =-.194108E+04  mag=     5.9998
  15 F= -.19410858E+04 E0= -.19410858E+04  d E =-.194109E+04  mag=     6.0000
  16 F= -.19410872E+04 E0= -.19410872E+04  d E =-.194109E+04  mag=     6.0000
  17 F= -.19410882E+04 E0= -.19410882E+04  d E =-.194109E+04  mag=     6.0001
  18 F= -.19410886E+04 E0= -.19410886E+04  d E =-.194109E+04  mag=     6.0000
   1 F= -.19410894E+04 E0= -.19410894E+04  d E =-.443349E-35  mag=     6.0000

       N       E                     dE             d eps       ncg     rms          rms(c)
...
DAV:   3    -0.194110962279E+04    0.29495E-01   -0.34720E-02  1712   0.434E-01    0.652E-01
DAV:   4    -0.194108791219E+04    0.21711E-01   -0.99705E-02  1736   0.652E-01    0.233E-01
DAV:   5    -0.194109043050E+04   -0.25183E-02   -0.27052E-02  1856   0.268E-01    0.266E-01
DAV:   6    -0.194108990411E+04    0.52639E-03   -0.29478E-03  1848   0.102E-01    0.177E-01
DAV:   7    -0.194108956799E+04    0.33612E-03   -0.18676E-03  1568   0.807E-02    0.119E-01
DAV:   8    -0.194108943067E+04    0.13733E-03   -0.59146E-04  1160   0.575E-02
   1 F= -.19410894E+04 E0= -.19410894E+04  d E =-.443349E-35  mag=     6.0000

  free  energy   TOTEN  =     -1941.08943067 eV
  energy  without entropy=    -1941.08943067  energy(sigma->0) =    -1941.08943067
```

It has 1 electron more than the nominal charges would give. It started from PET-MAD's structure, with the bonds round one or two ions bent to hold the extra charge, slightly shaken. In 20 steps F fell by 2.37 eV, E0 ended at −1941.0894 eV, and the largest force ended at 0.047 eV/Å. The cell's moment is 6.00 μB, against 8.00 without the defect. The relaxation and the second sampling of k took 151 min of wall time on 16 CPU cores.

Its atoms are N 1 to 16, V 17 to 25, Se 26 to 57 and Ba 58 to 97. These are the relaxed atoms nearest to the defect, and any others that moved far, with the moments that VASP found in their spheres.

| Atom | From the defect (Å) | Offset x, y, z (Å) | Moved (Å) | Moment (μB) |
|---|---|---|---|---|
| V25 (the defect's) | 0.00 | 0.00 0.00 0.00 |  | 2.56 |
| N2 | 2.05 | −0.28 0.35 2.00 | 0.40 | −0.07 |
| N12 | 2.20 | −1.62 −1.47 0.18 | 0.32 | 0.10 |
| V22 | 2.63 | −1.16 −1.43 1.89 | 0.25 | −1.06 |
| Se35 | 2.78 | 2.07 1.77 0.54 | 0.33 | −0.01 |
| Se50 | 2.83 | 1.50 −1.23 −2.06 | 0.43 | −0.01 |
| Ba92 | 3.04 | 2.42 −1.48 1.09 | 0.46 | 0.04 |
| Ba65 | 3.06 | −1.56 2.62 0.24 | 0.61 | 0.03 |
| V19 | 3.38 | 0.62 1.99 2.66 | 0.22 | 0.94 |
| Ba84 | 3.46 | −1.74 −1.38 −2.65 | 0.34 | 0.01 |
| Se31 | 3.60 | −1.41 1.83 −2.75 | 0.11 | 0.00 |
| N15 | 3.81 | −0.24 −2.94 2.41 | 0.16 | 0.14 |
| Ba71 | 3.87 | 1.87 1.92 −2.79 | 0.14 | 0.00 |
| N7 | 4.41 | −0.17 3.72 2.36 | 0.17 | −0.06 |
| N4 | 5.63 | −1.87 5.29 0.50 | 0.30 | −0.06 |

On the way, 2 of the magnetic ions' moments turned over, so this energy also has that change of spin order in it.

These pairs are much closer than any of their kind in the perfect crystal: V–V at 2.63 Å.

VASP's levels round the last filled one were these, in eV.

```
 spin component 1
 k-point     1 :       0.2300    0.1450    0.2500
  band No.  band energies     occupation
    382       2.0035      1.00000
    383       2.2169      1.00000
    384       2.4614      1.00000
    385       2.5836      1.00000
    386       2.6650      1.00000
    387       2.6930      1.00000
    388       3.4943      0.00000
    389       3.7254      0.00000
    390       3.8037      0.00000
    391       3.8845      0.00000
    392       3.9408      0.00000
    393       4.0192      0.00000
 spin component 2
 k-point     1 :       0.2300    0.1450    0.2500
  band No.  band energies     occupation
    376       1.2359      1.00000
    377       1.2591      1.00000
    378       1.3260      1.00000
    379       1.4227      1.00000
    380       2.4749      1.00000
    381       2.6334      1.00000
    382       3.7333      0.00000
    383       3.8299      0.00000
    384       3.8911      0.00000
    385       3.9290      0.00000
    386       4.0443      0.00000
    387       4.0700      0.00000
```

The mean potential at the atoms differs from the perfect cell's so that −0.003 eV is added to each, and the perfect cell's highest filled level, 2.770 eV, is taken away. The shares are from VASP's projections on the atoms.

| Spin | Band | Level (eV) | Filling | Atoms spanned | Largest shares |
|---|---|---|---|---|---|
| up | 387 | −0.08 | 1.00 | 5.8 | V24 28%, V17 23%, V21 17% |
| up | 388 | 0.72 | 0.00 | 3.2 | V18 42%, V19 37% |
| down | 381 | −0.14 | 1.00 | 3.5 | V22 46%, V23 26%, Se44 4% |
| down | 382 | 0.96 | 0.00 | 5.7 | V23 35%, V20 22%, V18 5% |

VASP's potentials at the atoms were these, in eV.

```
       1 -67.6852       2 -68.1662       3 -68.0907       4 -68.0862       5 -68.0002
       6 -68.0369       7 -68.2226       8 -67.8794       9 -67.7114      10 -68.1433
      11 -68.0018      12 -67.8747      13 -67.8832      14 -68.2958      15 -68.0888
      16 -67.6432      17 -55.3203      18 -56.0050      19 -55.6557      20 -55.5916
      21 -55.3618      22 -55.2881      23 -55.5874      24 -55.1520      25 -54.3581
      26 -59.0498      27 -59.3811      28 -59.5572      29 -58.9408      30 -58.8049
      31 -59.1568      32 -58.7254      33 -58.9201      34 -59.0245      35 -59.6409
      36 -59.4199      37 -58.9610      38 -58.7138      39 -58.9541      40 -58.7566
      41 -58.9411      42 -58.9892      43 -59.3392      44 -59.2621      45 -58.9021
      46 -58.7612      47 -58.9407      48 -58.7063      49 -58.9069      50 -59.2836
      51 -59.4078      52 -59.2803      53 -58.9207      54 -58.7208      55 -59.0021
      56 -58.7397      57 -58.9679      58 -42.2801      59 -41.9629      60 -41.9070
      61 -42.3552      62 -42.1333      63 -42.1209      64 -42.3043      65 -42.0530
      66 -42.0047      67 -41.9638      68 -42.2609      69 -41.8849      70 -41.8957
      71 -42.2257      72 -42.1111      73 -42.1867      74 -42.0527      75 -42.0211
      76 -42.0312      77 -42.1354      78 -42.2060      79 -41.8419      80 -41.8964
      81 -42.3270      82 -42.2240      83 -42.0017      84 -41.8702      85 -41.9793
      86 -41.9146      87 -41.9456      88 -42.2129      89 -41.8676      90 -42.1118
      91 -42.4788      92 -41.9175      93 -42.0261      94 -42.0357      95 -41.9950
      96 -42.1708      97 -42.0028
```

The point-charge model gives +0.945 eV for the images. Beyond 6.66 Å the 50 far atoms' potentials differ from the model's by +0.035 V, with a scatter of 0.133 V. So E_corr = 0.945 − (+3)(0.035) = +0.841 eV.

E_defect − E_perfect = −1941.0894 − (−1921.0427) = −20.047 eV.

With the second sampling of k the same atoms gave this.

```
   1 F= -.19412491E+04 E0= -.19412491E+04  d E =-.218477E-32  mag=     6.0000
```

There the difference is −1941.2491 − (−1921.2049) = −20.044 eV. The error bar is √(0.003² + 0.398² + 0.001²), which is rounded to 0.40 eV.

Against the pure elements, with E_F = 0, E_f = −20.047 + (0.841) − (−11.924) + (+3)(2.756) = 0.98 ± 0.40 eV. It becomes 0.98 − (−2.72) = 3.70 eV when N-rich and 0.98 − (−0.40) = 1.39 eV when N-poor.

##### Charge +2

VASP printed this energy after each step of the relaxation, in eV, and then these last iterations.

```
   1 F= -.19359804E+04 E0= -.19359804E+04  d E =-.199849E-54  mag=     7.0000
   1 F= -.19368437E+04 E0= -.19368437E+04  d E =-.193684E+04  mag=     6.9985
   2 F= -.19372499E+04 E0= -.19372499E+04  d E =-.193725E+04  mag=     7.0017
   3 F= -.19373923E+04 E0= -.19373923E+04  d E =-.193739E+04  mag=     7.0026
   4 F= -.19374758E+04 E0= -.19374758E+04  d E =-.193748E+04  mag=     6.9999
   5 F= -.19375292E+04 E0= -.19375292E+04  d E =-.193753E+04  mag=     7.0004
   6 F= -.19375743E+04 E0= -.19375743E+04  d E =-.193757E+04  mag=     7.0002
   7 F= -.19376551E+04 E0= -.19376551E+04  d E =-.193766E+04  mag=     7.0002
   8 F= -.19376451E+04 E0= -.19376451E+04  d E =-.193765E+04  mag=     6.9994
   9 F= -.19377540E+04 E0= -.19377540E+04  d E =-.193775E+04  mag=     6.9989
  10 F= -.19377863E+04 E0= -.19377863E+04  d E =-.193779E+04  mag=     7.0002
  11 F= -.19378174E+04 E0= -.19378174E+04  d E =-.193782E+04  mag=     7.0000
  12 F= -.19378280E+04 E0= -.19378280E+04  d E =-.193783E+04  mag=     7.0003
  13 F= -.19378373E+04 E0= -.19378373E+04  d E =-.193784E+04  mag=     6.9995
  14 F= -.19378411E+04 E0= -.19378411E+04  d E =-.193784E+04  mag=     6.9995
  15 F= -.19378435E+04 E0= -.19378435E+04  d E =-.193784E+04  mag=     7.0002
  16 F= -.19378464E+04 E0= -.19378464E+04  d E =-.193785E+04  mag=     7.0001
  17 F= -.19378485E+04 E0= -.19378485E+04  d E =-.193785E+04  mag=     7.0004
  18 F= -.19378505E+04 E0= -.19378505E+04  d E =-.193785E+04  mag=     7.0000
   1 F= -.19378524E+04 E0= -.19378524E+04  d E =-.620813E-15  mag=     7.0000

       N       E                     dE             d eps       ncg     rms          rms(c)
...
DAV:   3    -0.193790677941E+04    0.11274E+00   -0.15276E-01  1776   0.933E-01    0.130E+00
DAV:   4    -0.193785015859E+04    0.56621E-01   -0.28546E-01  1896   0.112E+00    0.541E-01
DAV:   5    -0.193785471843E+04   -0.45598E-02   -0.61933E-02  2128   0.443E-01    0.512E-01
DAV:   6    -0.193785298620E+04    0.17322E-02   -0.10854E-02  2232   0.171E-01    0.352E-01
DAV:   7    -0.193785245804E+04    0.52816E-03   -0.56177E-03  1832   0.136E-01    0.231E-01
DAV:   8    -0.193785244341E+04    0.14630E-04   -0.13490E-03  1456   0.738E-02
   1 F= -.19378524E+04 E0= -.19378524E+04  d E =-.620813E-15  mag=     7.0000

  free  energy   TOTEN  =     -1937.85244341 eV
  energy  without entropy=    -1937.85244341  energy(sigma->0) =    -1937.85244341
```

It has 2 electrons more than the nominal charges would give. It started from PET-MAD's structure, with the bonds round one or two ions bent to hold the extra charge, slightly shaken. In 20 steps F fell by 1.87 eV, E0 ended at −1937.8524 eV, and the largest force ended at 0.132 eV/Å. The cell's moment is 7.00 μB, against 8.00 without the defect. The relaxation and the second sampling of k took 100 min of wall time on 16 CPU cores.

Its atoms are N 1 to 16, V 17 to 25, Se 26 to 57 and Ba 58 to 97. These are the relaxed atoms nearest to the defect, and any others that moved far, with the moments that VASP found in their spheres.

| Atom | From the defect (Å) | Offset x, y, z (Å) | Moved (Å) | Moment (μB) |
|---|---|---|---|---|
| V25 (the defect's) | 0.00 | 0.00 0.00 0.00 |  | 2.56 |
| N2 | 2.04 | −0.24 0.34 2.00 | 0.40 | −0.08 |
| N12 | 2.20 | −1.62 −1.47 0.16 | 0.32 | 0.11 |
| V22 | 2.63 | −1.15 −1.43 1.88 | 0.26 | −1.24 |
| Se35 | 2.78 | 2.06 1.80 0.49 | 0.37 | −0.01 |
| Se50 | 2.85 | 1.52 −1.21 −2.09 | 0.41 | −0.01 |
| Ba92 | 3.02 | 2.41 −1.45 1.09 | 0.44 | 0.05 |
| Ba65 | 3.04 | −1.52 2.63 0.25 | 0.57 | 0.04 |
| V19 | 3.42 | 0.63 2.01 2.69 | 0.19 | 1.16 |
| Ba84 | 3.44 | −1.73 −1.37 −2.63 | 0.33 | 0.01 |
| Se31 | 3.62 | −1.42 1.85 −2.76 | 0.12 | 0.00 |
| N15 | 3.86 | −0.24 −2.97 2.45 | 0.20 | 0.15 |
| Ba71 | 3.89 | 1.87 1.94 −2.81 | 0.14 | 0.01 |
| N7 | 4.40 | −0.20 3.68 2.40 | 0.08 | −0.15 |

On the way, 2 of the magnetic ions' moments turned over, so this energy also has that change of spin order in it.

These pairs are much closer than any of their kind in the perfect crystal: V–V at 2.63 Å.

VASP's levels round the last filled one were these, in eV.

```
 spin component 1
 k-point     1 :       0.2300    0.1450    0.2500
  band No.  band energies     occupation
    383       2.3830      1.00000
    384       2.4476      1.00000
    385       2.5761      1.00000
    386       2.6682      1.00000
    387       2.7141      1.00000
    388       2.7409      1.00000
    389       3.5942      0.00000
    390       3.7761      0.00000
    391       3.8695      0.00000
    392       3.9458      0.00000
    393       4.0215      0.00000
    394       4.0585      0.00000
 spin component 2
 k-point     1 :       0.2300    0.1450    0.2500
  band No.  band energies     occupation
    376       1.2497      1.00000
    377       1.2858      1.00000
    378       1.3592      1.00000
    379       1.4856      1.00000
    380       2.6275      1.00000
    381       2.8397      1.00000
    382       3.8088      0.00000
    383       3.8841      0.00000
    384       3.9918      0.00000
    385       4.0377      0.00000
    386       4.0625      0.00000
    387       4.1242      0.00000
```

The mean potential at the atoms differs from the perfect cell's so that −0.029 eV is added to each, and the perfect cell's highest filled level, 2.770 eV, is taken away. The shares are from VASP's projections on the atoms.

| Spin | Band | Level (eV) | Filling | Atoms spanned | Largest shares |
|---|---|---|---|---|---|
| up | 388 | −0.06 | 1.00 | 6.4 | V18 23%, V24 22%, V21 21% |
| up | 389 | 0.80 | 0.00 | 3.3 | V20 39%, V17 38% |
| down | 381 | 0.04 | 1.00 | 3 | V22 44%, V23 38% |
| down | 382 | 1.01 | 0.00 | 42.1 | V17 7%, V20 7%, V22 4% |

VASP's potentials at the atoms were these, in eV.

```
       1 -67.8366       2 -68.0177       3 -68.1791       4 -67.7191       5 -67.6905
       6 -68.1358       7 -67.8915       8 -67.8686       9 -67.5772      10 -67.9973
      11 -67.9368      12 -67.7476      13 -67.7251      14 -67.9798      15 -68.0370
      16 -67.6865      17 -55.5764      18 -55.2388      19 -55.2353      20 -55.5212
      21 -55.1487      22 -55.0134      23 -55.4933      24 -55.1993      25 -54.2618
      26 -59.0810      27 -59.4639      28 -59.2940      29 -58.9565      30 -58.8306
      31 -59.1599      32 -58.7974      33 -58.9660      34 -59.0315      35 -59.5263
      36 -59.3522      37 -59.0178      38 -58.7728      39 -59.0242      40 -58.8071
      41 -58.9725      42 -59.0369      43 -59.2544      44 -59.2051      45 -58.9262
      46 -58.8150      47 -58.9827      48 -58.7576      49 -58.9533      50 -59.2993
      51 -59.3871      52 -59.2839      53 -58.9410      54 -58.7920      55 -59.0389
      56 -58.7970      57 -59.0112      58 -42.2808      59 -42.0084      60 -41.9745
      61 -42.4150      62 -42.1287      63 -42.0589      64 -42.2518      65 -41.9030
      66 -41.9449      67 -42.0628      68 -42.3143      69 -41.9681      70 -41.9554
      71 -42.2476      72 -42.0795      73 -42.2100      74 -42.0870      75 -42.1347
      76 -41.9571      77 -42.0998      78 -42.2285      79 -41.9009      80 -41.9629
      81 -42.3539      82 -42.2137      83 -41.9038      84 -41.8783      85 -41.9505
      86 -41.8792      87 -41.9477      88 -42.2741      89 -41.9290      90 -42.1807
      91 -42.5069      92 -41.9323      93 -41.9631      94 -42.1029      95 -41.9669
      96 -42.1295      97 -42.0219
```

The point-charge model gives +0.420 eV for the images. Beyond 6.66 Å the 50 far atoms' potentials differ from the model's by +0.010 V, with a scatter of 0.114 V. So E_corr = 0.420 − (+2)(0.010) = +0.400 eV.

E_defect − E_perfect = −1937.8524 − (−1921.0427) = −16.810 eV.

With the second sampling of k the same atoms gave this.

```
   1 F= -.19379776E+04 E0= -.19379776E+04  d E =-.159519E-20  mag=     7.0001
```

There the difference is −1937.9776 − (−1921.2049) = −16.773 eV. The error bar is √(0.037² + 0.229² + 0.006²), which is rounded to 0.23 eV.

Against the pure elements, with E_F = 0, E_f = −16.810 + (0.400) − (−11.924) + (+2)(2.756) = 1.03 ± 0.23 eV. It becomes 1.03 − (−2.72) = 3.74 eV when N-rich and 1.03 − (−0.40) = 1.43 eV when N-poor.

##### Its transition levels

Its lowest states cross where E_F = (1.03 − (0.87))/2 = 0.08 eV, from +4 to +2.

#### The V-on-Ba antisite, on site Ba5

##### Charge +2

VASP printed this energy after each step of the relaxation, in eV, and then these last iterations.

```
   1 F= -.19086572E+04 E0= -.19086572E+04  d E =-.162057E-47  mag=     9.0000
   1 F= -.19094498E+04 E0= -.19094498E+04  d E =-.190945E+04  mag=     9.0000
   2 F= -.19100260E+04 E0= -.19100260E+04  d E =-.191003E+04  mag=     9.0000
   3 F= -.19104449E+04 E0= -.19104449E+04  d E =-.191044E+04  mag=     9.0000
   4 F= -.19106707E+04 E0= -.19106707E+04  d E =-.191067E+04  mag=     9.0000
   5 F= -.19107862E+04 E0= -.19107862E+04  d E =-.191079E+04  mag=     9.0000
   6 F= -.19109489E+04 E0= -.19109489E+04  d E =-.191095E+04  mag=     9.0000
   7 F= -.19110353E+04 E0= -.19110353E+04  d E =-.191104E+04  mag=     9.0000
   8 F= -.19111246E+04 E0= -.19111246E+04  d E =-.191112E+04  mag=     9.0000
   9 F= -.19111937E+04 E0= -.19111937E+04  d E =-.191119E+04  mag=     9.0000
  10 F= -.19112186E+04 E0= -.19112186E+04  d E =-.191122E+04  mag=     9.0000
  11 F= -.19112450E+04 E0= -.19112450E+04  d E =-.191124E+04  mag=     9.0000
  12 F= -.19112830E+04 E0= -.19112830E+04  d E =-.191128E+04  mag=     9.0000
  13 F= -.19113086E+04 E0= -.19113086E+04  d E =-.191131E+04  mag=     9.0000
  14 F= -.19113312E+04 E0= -.19113312E+04  d E =-.191133E+04  mag=     9.0000
  15 F= -.19113469E+04 E0= -.19113469E+04  d E =-.191135E+04  mag=     9.0000
  16 F= -.19113585E+04 E0= -.19113585E+04  d E =-.191136E+04  mag=     9.0000
  17 F= -.19113639E+04 E0= -.19113639E+04  d E =-.191136E+04  mag=     9.0000
  18 F= -.19113683E+04 E0= -.19113683E+04  d E =-.191137E+04  mag=     9.0000
  19 F= -.19113702E+04 E0= -.19113702E+04  d E =-.191137E+04  mag=     9.0000
  20 F= -.19113723E+04 E0= -.19113723E+04  d E =-.191137E+04  mag=     9.0000
   1 F= -.19113736E+04 E0= -.19113736E+04  d E =-.279597E-44  mag=     9.0000

       N       E                     dE             d eps       ncg     rms          rms(c)
...
DAV:   6    -0.191137691023E+04    0.23598E-02   -0.11975E-02  2416   0.193E-01    0.328E-01
DAV:   7    -0.191137545362E+04    0.14566E-02   -0.53326E-03  1752   0.146E-01    0.225E-01
DAV:   8    -0.191137479094E+04    0.66268E-03   -0.21343E-03  1648   0.986E-02    0.163E-01
DAV:   9    -0.191137389032E+04    0.90062E-03   -0.12886E-03  1368   0.105E-01    0.987E-02
DAV:  10    -0.191137364776E+04    0.24256E-03   -0.34437E-03  1760   0.117E-01    0.105E-01
DAV:  11    -0.191137359549E+04    0.52272E-04   -0.65051E-04  1184   0.492E-02
   1 F= -.19113736E+04 E0= -.19113736E+04  d E =-.279597E-44  mag=     9.0000

  free  energy   TOTEN  =     -1911.37359549 eV
  energy  without entropy=    -1911.37359549  energy(sigma->0) =    -1911.37359549
```

At this charge every ion could keep its nominal one. It started from the perfect crystal's positions, slightly shaken. In 22 steps F fell by 2.72 eV, E0 ended at −1911.3736 eV, and the largest force ended at 0.126 eV/Å. The cell's moment is 9.00 μB, against 8.00 without the defect. The relaxation and the second sampling of k took 200 min of wall time on 16 CPU cores.

Its atoms are N 1 to 16, V 17 to 25, Se 26 to 57 and Ba 58 to 96. These are the relaxed atoms nearest to the defect, and any others that moved far, with the moments that VASP found in their spheres.

| Atom | From the defect (Å) | Offset x, y, z (Å) | Moved (Å) | Moment (μB) |
|---|---|---|---|---|
| V21 (the defect's) | 0.00 | 0.00 0.00 0.00 | 0.91 | 2.48 |
| N8 | 2.06 | −0.31 2.03 −0.10 | 0.12 | −0.17 |
| N3 | 2.13 | 1.17 0.44 1.72 | 0.50 | −0.20 |
| Se35 | 2.68 | −2.40 −1.06 0.56 | 0.42 | −0.01 |
| Se39 | 2.71 | 0.19 −0.89 −2.56 | 0.68 | −0.01 |
| V20 | 2.72 | 0.41 2.22 1.53 | 0.09 | 1.40 |
| V17 | 3.26 | 2.17 −1.12 2.16 | 0.38 | 0.65 |
| N6 | 3.62 | 1.46 −2.78 1.81 | 0.35 | −0.07 |
| Ba74 | 3.66 | 0.08 2.29 −2.86 | 0.09 | 0.00 |
| Ba72 | 3.74 | −3.01 2.18 0.42 | 0.08 | 0.01 |
| Ba73 | 3.84 | −0.86 −1.03 3.60 | 0.12 | 0.01 |
| Se27 | 4.19 | 4.04 −1.00 0.51 | 0.22 | 0.00 |
| Ba62 | 4.32 | 3.71 2.19 0.36 | 0.09 | 0.01 |
| Se36 | 4.39 | −1.06 2.16 3.67 | 0.07 | −0.01 |
| N16 | 4.72 | −0.27 −4.72 0.02 | 0.40 | −0.10 |
| N1 | 4.80 | 2.76 −1.04 3.79 | 0.35 | −0.08 |

These pairs are much closer than any of their kind in the perfect crystal: V–V at 2.72 Å.

VASP's levels round the last filled one were these, in eV.

```
 spin component 1
 k-point     1 :       0.2300    0.1450    0.2500
  band No.  band energies     occupation
    379       2.2814      1.00000
    380       2.3692      1.00000
    381       2.4418      1.00000
    382       2.4866      1.00000
    383       2.5595      1.00000
    384       2.5976      1.00000
    385       3.4786      0.00000
    386       3.5583      0.00000
    387       3.7075      0.00000
    388       3.7984      0.00000
    389       3.9139      0.00000
    390       3.9341      0.00000
 spin component 2
 k-point     1 :       0.2300    0.1450    0.2500
  band No.  band energies     occupation
    370       1.0644      1.00000
    371       1.0960      1.00000
    372       1.1418      1.00000
    373       1.1693      1.00000
    374       1.2216      1.00000
    375       1.3325      1.00000
    376       3.7673      0.00000
    377       3.8299      0.00000
    378       3.9174      0.00000
    379       3.9559      0.00000
    380       3.9995      0.00000
    381       4.0396      0.00000
```

The mean potential at the atoms differs from the perfect cell's so that +0.103 eV is added to each, and the perfect cell's highest filled level, 2.770 eV, is taken away. The shares are from VASP's projections on the atoms.

| Spin | Band | Level (eV) | Filling | Atoms spanned | Largest shares |
|---|---|---|---|---|---|
| up | 384 | −0.07 | 1.00 | 11.1 | V24 17%, V20 13%, V25 11% |
| up | 385 | 0.81 | 0.00 | 4.6 | V19 33%, V18 29%, V23 15% |
| down | 375 | −1.33 | 1.00 | 15.6 | N16 15%, N6 11%, N1 8% |
| down | 376 | 1.10 | 0.00 | 46.5 | V17 6%, V25 5%, V18 4% |

VASP's potentials at the atoms were these, in eV.

```
       1 -68.0603       2 -68.1437       3 -68.5691       4 -67.9683       5 -68.0436
       6 -68.1778       7 -68.2308       8 -68.1091       9 -67.8740      10 -68.2208
      11 -68.1997      12 -67.8779      13 -67.8348      14 -68.2516      15 -68.0909
      16 -67.8285      17 -55.9680      18 -55.7241      19 -55.6558      20 -55.4268
      21 -54.4081      22 -55.6902      23 -55.5157      24 -55.5357      25 -55.6782
      26 -59.0646      27 -59.5293      28 -59.5167      29 -59.1252      30 -58.8606
      31 -59.0462      32 -58.9010      33 -59.1314      34 -59.0852      35 -59.6127
      36 -59.4062      37 -59.0817      38 -58.9050      39 -59.2422      40 -58.9018
      41 -59.0864      42 -59.0545      43 -59.4625      44 -59.4353      45 -59.0360
      46 -58.8401      47 -59.0382      48 -58.8367      49 -59.0893      50 -59.0636
      51 -59.3652      52 -59.4859      53 -59.0530      54 -58.8544      55 -58.9879
      56 -58.8273      57 -59.0749      58 -42.4102      59 -42.0844      60 -42.0398
      61 -42.4404      62 -42.2417      63 -42.3290      64 -42.1214      65 -42.1632
      66 -42.3581      67 -42.3845      68 -42.3892      69 -42.3097      70 -42.0286
      71 -42.4816      72 -42.1628      73 -42.1487      74 -42.0262      75 -42.1069
      76 -42.2697      77 -42.3899      78 -42.0035      79 -42.0228      80 -42.4137
      81 -42.1622      82 -42.0720      83 -42.0856      84 -42.0543      85 -42.1354
      86 -42.1258      87 -42.4279      88 -42.0116      89 -42.0245      90 -42.3939
      91 -42.0978      92 -42.1259      93 -42.0920      94 -41.8467      95 -42.1397
      96 -42.1129
```

The point-charge model gives +0.420 eV for the images. Beyond 6.66 Å the 51 far atoms' potentials differ from the model's by +0.109 V, with a scatter of 0.138 V. So E_corr = 0.420 − (+2)(0.109) = +0.202 eV.

E_defect − E_perfect = −1911.3736 − (−1921.0427) = 9.669 eV.

With the second sampling of k the same atoms gave this.

```
   1 F= -.19115243E+04 E0= -.19115243E+04  d E =-.548378E-43  mag=     9.0000
```

There the difference is −1911.5243 − (−1921.2049) = 9.681 eV. The error bar is √(0.011² + 0.277² + 0.005²), which is rounded to 0.28 eV.

Against the pure elements, with E_F = 0, E_f = 9.669 + (0.202) + (−26.193) − (−11.924) + (+2)(2.756) = 1.11 ± 0.28 eV. It becomes 1.11 + (−2.40) − (−2.72) = 1.43 eV when N-rich and 1.11 + (−0.08) − (−0.40) = 1.43 eV when N-poor.

##### Charge +1

VASP printed this energy after each step of the relaxation, in eV, and then these last iterations.

```
   1 F= -.19051784E+04 E0= -.19051784E+04  d E =-.489778E-15  mag=    10.0009
   1 F= -.19059510E+04 E0= -.19059510E+04  d E =-.190595E+04  mag=    10.0014
   2 F= -.19066356E+04 E0= -.19066356E+04  d E =-.190664E+04  mag=    10.0001
   3 F= -.19070872E+04 E0= -.19070872E+04  d E =-.190709E+04  mag=    10.0000
   1 F= -.19074874E+04 E0= -.19074874E+04  d E =-.606760E-55  mag=    10.0000
   1 F= -.19076188E+04 E0= -.19076188E+04  d E =-.345446E-23  mag=    10.0006
   1 F= -.19078184E+04 E0= -.19078184E+04  d E =-.247093E-29  mag=    10.0013
   1 F= -.19079839E+04 E0= -.19079839E+04  d E =-.214292E-28  mag=    10.0009
   1 F= -.19080579E+04 E0= -.19080579E+04  d E =-.218271E-24  mag=    10.0000
   1 F= -.19081131E+04 E0= -.19081131E+04  d E =-.393411E-21  mag=    10.0000
   1 F= -.19081409E+04 E0= -.19081409E+04  d E =-.250650E-16  mag=    10.0000
   1 F= -.19081598E+04 E0= -.19081598E+04  d E =-.913940E-14  mag=    10.0000
   1 F= -.19081809E+04 E0= -.19081809E+04  d E =-.146844E-11  mag=    10.0000
   1 F= -.19082002E+04 E0= -.19082002E+04  d E =-.982120E-13  mag=    10.0000
   1 F= -.19082195E+04 E0= -.19082195E+04  d E =-.279497E-12  mag=    10.0000
   1 F= -.19082298E+04 E0= -.19082298E+04  d E =-.292716E-11  mag=    10.0000
   1 F= -.19082392E+04 E0= -.19082392E+04  d E =-.241039E-11  mag=    10.0000
   1 F= -.19082441E+04 E0= -.19082441E+04  d E =-.118931E-56  mag=    10.0000

       N       E                     dE             d eps       ncg     rms          rms(c)
...
DAV:  10    -0.190824538233E+04    0.60026E-02   -0.22792E-02  2128   0.358E-01    0.179E-01
DAV:  11    -0.190824513741E+04    0.24492E-03   -0.10718E-02  1936   0.179E-01    0.197E-01
DAV:  12    -0.190824468763E+04    0.44978E-03   -0.93257E-04  1344   0.754E-02    0.152E-01
DAV:  13    -0.190824399448E+04    0.69315E-03   -0.32728E-03  1824   0.146E-01    0.867E-02
DAV:  14    -0.190824409340E+04   -0.98914E-04   -0.23864E-03  1704   0.775E-02    0.815E-02
DAV:  15    -0.190824410614E+04   -0.12741E-04   -0.40075E-04  1024   0.415E-02
   1 F= -.19082441E+04 E0= -.19082441E+04  d E =-.118931E-56  mag=    10.0000

  free  energy   TOTEN  =     -1908.24410614 eV
  energy  without entropy=    -1908.24410614  energy(sigma->0) =    -1908.24410614
```

It has 1 electron more than the nominal charges would give. It started from the perfect crystal's positions, with the bonds round one or two ions bent to hold the extra charge, slightly shaken. In 18 steps F fell by 3.07 eV, E0 ended at −1908.2441 eV, and the largest force ended at 0.181 eV/Å. The cell's moment is 10.00 μB, against 8.00 without the defect. The relaxation and the second sampling of k took 334 min of wall time on 16 CPU cores.

Its atoms are N 1 to 16, V 17 to 25, Se 26 to 57 and Ba 58 to 96. These are the relaxed atoms nearest to the defect, and any others that moved far, with the moments that VASP found in their spheres.

| Atom | From the defect (Å) | Offset x, y, z (Å) | Moved (Å) | Moment (μB) |
|---|---|---|---|---|
| V21 (the defect's) | 0.00 | 0.00 0.00 0.00 | 0.90 | 2.50 |
| N8 | 2.06 | −0.32 2.03 −0.12 | 0.15 | −0.17 |
| N3 | 2.14 | 1.18 0.49 1.72 | 0.48 | −0.19 |
| Se35 | 2.71 | −2.45 −1.05 0.49 | 0.36 | −0.01 |
| V20 | 2.74 | 0.39 2.25 1.50 | 0.09 | 1.40 |
| Se39 | 2.74 | 0.19 −0.88 −2.59 | 0.65 | −0.01 |
| V17 | 3.23 | 2.17 −1.06 2.15 | 0.36 | 0.60 |
| N6 | 3.53 | 1.42 −2.70 1.78 | 0.29 | −0.07 |
| Ba74 | 3.66 | 0.07 2.30 −2.85 | 0.08 | 0.00 |
| Ba72 | 3.76 | −3.04 2.17 0.42 | 0.09 | 0.02 |
| Ba73 | 3.83 | −0.93 −1.02 3.58 | 0.05 | 0.01 |
| Se27 | 4.21 | 4.05 −1.00 0.52 | 0.24 | 0.00 |
| Ba62 | 4.36 | 3.75 2.20 0.36 | 0.09 | 0.02 |
| Se36 | 4.39 | −1.08 2.18 3.66 | 0.06 | −0.01 |
| N16 | 4.69 | −0.28 −4.69 −0.01 | 0.38 | −0.10 |
| N1 | 4.79 | 2.74 −1.02 3.79 | 0.35 | −0.07 |

These pairs are much closer than any of their kind in the perfect crystal: V–V at 2.74 Å.

VASP's levels round the last filled one were these, in eV.

```
 spin component 1
 k-point     1 :       0.2300    0.1450    0.2500
  band No.  band energies     occupation
    380       2.4241      1.00000
    381       2.5154      1.00000
    382       2.5570      1.00000
    383       2.6128      1.00000
    384       2.6442      1.00000
    385       2.7378      1.00000
    386       3.5696      0.00000
    387       3.6974      0.00000
    388       3.8152      0.00000
    389       3.9023      0.00000
    390       3.9251      0.00000
    391       3.9496      0.00000
 spin component 2
 k-point     1 :       0.2300    0.1450    0.2500
  band No.  band energies     occupation
    370       1.1023      1.00000
    371       1.1461      1.00000
    372       1.1703      1.00000
    373       1.2132      1.00000
    374       1.2615      1.00000
    375       1.3633      1.00000
    376       3.7649      0.00000
    377       3.8303      0.00000
    378       3.9265      0.00000
    379       3.9633      0.00000
    380       4.0389      0.00000
    381       4.0651      0.00000
```

The mean potential at the atoms differs from the perfect cell's so that +0.078 eV is added to each, and the perfect cell's highest filled level, 2.770 eV, is taken away. The shares are from VASP's projections on the atoms.

| Spin | Band | Level (eV) | Filling | Atoms spanned | Largest shares |
|---|---|---|---|---|---|
| up | 385 | 0.05 | 1.00 | 7.7 | V18 25%, V19 21%, V23 9% |
| up | 386 | 0.88 | 0.00 | 3.9 | V25 37%, V17 34%, V20 4% |
| down | 375 | −1.33 | 1.00 | 20.5 | N16 11%, N9 8%, N11 7% |
| down | 376 | 1.07 | 0.00 | 48.3 | V17 6%, V25 5%, Ba68 3% |

VASP's potentials at the atoms were these, in eV.

```
       1 -68.0290       2 -68.0222       3 -68.5593       4 -67.7092       5 -67.7588
       6 -68.1990       7 -68.0274       8 -68.0881       9 -67.7230      10 -68.1957
      11 -68.0994      12 -67.7309      13 -67.7881      14 -68.0233      15 -68.0197
      16 -67.7737      17 -55.9953      18 -55.2631      19 -55.3337      20 -55.3968
      21 -54.3870      22 -55.3120      23 -55.3060      24 -55.4641      25 -55.6081
      26 -59.1011      27 -59.5294      28 -59.3763      29 -59.1262      30 -58.8940
      31 -59.0752      32 -58.9552      33 -59.1755      34 -59.1017      35 -59.5230
      36 -59.4011      37 -59.1155      38 -58.9643      39 -59.2740      40 -58.9374
      41 -59.0973      42 -59.0948      43 -59.3600      44 -59.3960      45 -59.0708
      46 -58.8975      47 -59.0811      48 -58.8821      49 -59.1359      50 -59.0995
      51 -59.3627      52 -59.4798      53 -59.0809      54 -58.9123      55 -59.0270
      56 -58.8749      57 -59.1077      58 -42.4164      59 -42.1336      60 -42.1083
      61 -42.4954      62 -42.2351      63 -42.2466      64 -42.0829      65 -42.0706
      66 -42.3154      67 -42.4344      68 -42.4366      69 -42.3814      70 -42.0638
      71 -42.4862      72 -42.1311      73 -42.1490      74 -42.0646      75 -42.0229
      76 -42.1980      77 -42.4415      78 -42.0630      79 -42.0955      80 -42.4262
      81 -42.1600      82 -42.0754      83 -42.1021      84 -42.0117      85 -42.1180
      86 -42.0989      87 -42.4792      88 -42.0763      89 -42.0868      90 -42.4437
      91 -42.0967      92 -42.1381      93 -42.1192      94 -41.8136      95 -42.0768
      96 -42.1412
```

The point-charge model gives +0.105 eV for the images. Beyond 6.66 Å the 51 far atoms' potentials differ from the model's by +0.053 V, with a scatter of 0.069 V. So E_corr = 0.105 − (+1)(0.053) = +0.052 eV.

E_defect − E_perfect = −1908.2441 − (−1921.0427) = 12.799 eV.

With the second sampling of k the same atoms gave this.

```
   1 F= -.19083991E+04 E0= -.19083991E+04  d E =-.534105E-40  mag=    10.0000
```

There the difference is −1908.3991 − (−1921.2049) = 12.806 eV. The error bar is √(0.007² + 0.069² + 0.025²), which is rounded to 0.08 eV.

Against the pure elements, with E_F = 0, E_f = 12.799 + (0.052) + (−26.193) − (−11.924) + (+1)(2.756) = 1.34 ± 0.08 eV. It becomes 1.34 + (−2.40) − (−2.72) = 1.66 eV when N-rich and 1.34 + (−0.08) − (−0.40) = 1.66 eV when N-poor.

##### Charge 0

VASP printed this energy after each step of the relaxation, in eV, and then these last iterations.

```
   1 F= -.19036542E+04 E0= -.19036542E+04  d E =-.410149E-19  mag=    10.9995
   1 F= -.19043751E+04 E0= -.19043751E+04  d E =-.190438E+04  mag=    11.0004
   2 F= -.19046340E+04 E0= -.19046340E+04  d E =-.190463E+04  mag=    10.9999
   3 F= -.19047656E+04 E0= -.19047656E+04  d E =-.190477E+04  mag=    11.0001
   4 F= -.19048362E+04 E0= -.19048362E+04  d E =-.190484E+04  mag=    11.0001
   5 F= -.19048780E+04 E0= -.19048780E+04  d E =-.190488E+04  mag=    10.9996
   6 F= -.19049108E+04 E0= -.19049108E+04  d E =-.190491E+04  mag=    10.9999
   7 F= -.19049342E+04 E0= -.19049342E+04  d E =-.190493E+04  mag=    11.0000
   8 F= -.19049563E+04 E0= -.19049563E+04  d E =-.190496E+04  mag=    11.0000
   9 F= -.19049777E+04 E0= -.19049777E+04  d E =-.190498E+04  mag=    10.9997
  10 F= -.19049948E+04 E0= -.19049948E+04  d E =-.190499E+04  mag=    11.0000
  11 F= -.19050091E+04 E0= -.19050091E+04  d E =-.190501E+04  mag=    11.0001
  12 F= -.19050161E+04 E0= -.19050161E+04  d E =-.190502E+04  mag=    11.0000
  13 F= -.19050219E+04 E0= -.19050219E+04  d E =-.190502E+04  mag=    11.0001
  14 F= -.19050248E+04 E0= -.19050248E+04  d E =-.190502E+04  mag=    10.9999
  15 F= -.19050268E+04 E0= -.19050268E+04  d E =-.190503E+04  mag=    11.0000
  16 F= -.19050283E+04 E0= -.19050283E+04  d E =-.190503E+04  mag=    10.9999
  17 F= -.19050296E+04 E0= -.19050296E+04  d E =-.190503E+04  mag=    11.0000
  18 F= -.19050310E+04 E0= -.19050310E+04  d E =-.190503E+04  mag=    11.0000
   1 F= -.19050321E+04 E0= -.19050321E+04  d E =-.451273E-57  mag=    11.0000

       N       E                     dE             d eps       ncg     rms          rms(c)
...
DAV:   7    -0.190503490543E+04    0.25223E-02   -0.10891E-02  1824   0.201E-01    0.204E-01
DAV:   8    -0.190503393582E+04    0.96960E-03   -0.36849E-03  1952   0.131E-01    0.168E-01
DAV:   9    -0.190503315757E+04    0.77826E-03   -0.16546E-03  1584   0.841E-02    0.134E-01
DAV:  10    -0.190503230437E+04    0.85319E-03   -0.14051E-03  1512   0.123E-01    0.592E-02
DAV:  11    -0.190503209192E+04    0.21245E-03   -0.19480E-03  1528   0.927E-02    0.635E-02
DAV:  12    -0.190503211557E+04   -0.23650E-04   -0.67342E-04  1200   0.450E-02
   1 F= -.19050321E+04 E0= -.19050321E+04  d E =-.451273E-57  mag=    11.0000

  free  energy   TOTEN  =     -1905.03211557 eV
  energy  without entropy=    -1905.03211557  energy(sigma->0) =    -1905.03211557
```

It has 2 electrons more than the nominal charges would give. It started from PET-MAD's structure, with the bonds round one or two ions bent to hold the extra charge, slightly shaken. In 20 steps F fell by 1.38 eV, E0 ended at −1905.0321 eV, and the largest force ended at 0.114 eV/Å. The cell's moment is 11.00 μB, against 8.00 without the defect. The relaxation and the second sampling of k took 67 min of wall time on 16 CPU cores.

Its atoms are N 1 to 16, V 17 to 25, Se 26 to 57 and Ba 58 to 96. These are the relaxed atoms nearest to the defect, and any others that moved far, with the moments that VASP found in their spheres.

| Atom | From the defect (Å) | Offset x, y, z (Å) | Moved (Å) | Moment (μB) |
|---|---|---|---|---|
| V21 (the defect's) | 0.00 | 0.00 0.00 0.00 | 0.90 | 2.52 |
| N8 | 2.07 | −0.31 2.04 −0.15 | 0.14 | −0.16 |
| N3 | 2.16 | 1.17 0.51 1.74 | 0.45 | −0.17 |
| Se35 | 2.71 | −2.47 −1.03 0.45 | 0.33 | −0.01 |
| V20 | 2.75 | 0.37 2.28 1.49 | 0.10 | 1.45 |
| Se39 | 2.77 | 0.20 −0.87 −2.62 | 0.65 | −0.01 |
| V17 | 3.24 | 2.16 −1.02 2.18 | 0.30 | 0.99 |
| N6 | 3.51 | 1.36 −2.67 1.82 | 0.21 | −0.18 |
| Ba74 | 3.67 | 0.08 2.30 −2.86 | 0.07 | 0.00 |
| Ba72 | 3.76 | −3.03 2.19 0.40 | 0.09 | 0.02 |
| Ba73 | 3.77 | −0.91 −1.05 3.51 | 0.09 | 0.02 |
| Se27 | 4.16 | 4.01 −1.03 0.43 | 0.16 | 0.00 |
| Ba62 | 4.33 | 3.73 2.17 0.34 | 0.07 | 0.02 |
| Se36 | 4.40 | −1.07 2.16 3.68 | 0.09 | 0.00 |
| N16 | 4.69 | −0.28 −4.68 −0.05 | 0.38 | −0.12 |

These pairs are much closer than any of their kind in the perfect crystal: V–V at 2.75 Å.

VASP's levels round the last filled one were these, in eV.

```
 spin component 1
 k-point     1 :       0.2300    0.1450    0.2500
  band No.  band energies     occupation
    381       2.5722      1.00000
    382       2.6515      1.00000
    383       2.6882      1.00000
    384       2.7157      1.00000
    385       2.8205      1.00000
    386       2.8774      1.00000
    387       3.6823      0.00000
    388       3.8115      0.00000
    389       3.8830      0.00000
    390       3.9112      0.00000
    391       3.9549      0.00000
    392       4.0120      0.00000
 spin component 2
 k-point     1 :       0.2300    0.1450    0.2500
  band No.  band energies     occupation
    370       1.1236      1.00000
    371       1.1697      1.00000
    372       1.2047      1.00000
    373       1.2527      1.00000
    374       1.3275      1.00000
    375       1.4521      1.00000
    376       3.7612      0.00000
    377       3.8246      0.00000
    378       3.9060      0.00000
    379       4.0322      0.00000
    380       4.0625      0.00000
    381       4.0846      0.00000
```

The mean potential at the atoms differs from the perfect cell's so that +0.051 eV is added to each, and the perfect cell's highest filled level, 2.770 eV, is taken away. The shares are from VASP's projections on the atoms.

| Spin | Band | Level (eV) | Filling | Atoms spanned | Largest shares |
|---|---|---|---|---|---|
| up | 385 | 0.10 | 1.00 | 8.7 | V25 23%, V18 16%, V22 15% |
| up | 386 | 0.16 | 1.00 | 4.2 | V17 38%, V25 29%, V22 3% |
| up | 387 | 0.96 | 0.00 | 47.7 | V21 5%, V20 5%, V24 4% |
| down | 375 | −1.27 | 1.00 | 11.4 | N16 22%, N6 13%, N1 8% |
| down | 376 | 1.04 | 0.00 | 52.4 | Ba58 4%, Ba68 4%, Ba77 3% |

E_defect − E_perfect = −1905.0321 − (−1921.0427) = 16.011 eV.

With the second sampling of k the same atoms gave this.

```
   1 F= -.19051781E+04 E0= -.19051781E+04  d E =-.133812E-11  mag=    10.9999
```

There the difference is −1905.1781 − (−1921.2049) = 16.027 eV. The error bar is √(0.016² + 0.004²), which is rounded to 0.02 eV.

Against the pure elements, with E_F = 0, E_f = 16.011 + (−26.193) − (−11.924) = 1.74 ± 0.02 eV. It becomes 1.74 + (−2.40) − (−2.72) = 2.06 eV when N-rich and 1.74 + (−0.08) − (−0.40) = 2.06 eV when N-poor.

##### Charge −1

VASP printed this energy after each step of the relaxation, in eV, and then these last iterations.

```
   1 F= -.18984832E+04 E0= -.18984832E+04  d E =-.620593E-29  mag=    12.0000
   1 F= -.18993821E+04 E0= -.18993821E+04  d E =-.189938E+04  mag=    12.0000
   2 F= -.18999240E+04 E0= -.18999240E+04  d E =-.189992E+04  mag=    12.0000
   3 F= -.19002123E+04 E0= -.19002123E+04  d E =-.190021E+04  mag=    12.0000
   4 F= -.19003809E+04 E0= -.19003809E+04  d E =-.190038E+04  mag=    12.0000
   5 F= -.19005937E+04 E0= -.19005902E+04  d E =-.190059E+04  mag=    12.0000
   6 F= -.19006200E+04 E0= -.19006185E+04  d E =-.190062E+04  mag=    12.0000
   7 F= -.19008679E+04 E0= -.19008677E+04  d E =-.190087E+04  mag=    12.0000
   8 F= -.19009484E+04 E0= -.19009484E+04  d E =-.190095E+04  mag=    12.0000
   9 F= -.19009851E+04 E0= -.19009850E+04  d E =-.190099E+04  mag=    11.9999
  10 F= -.19010033E+04 E0= -.19010033E+04  d E =-.190100E+04  mag=    11.9999
  11 F= -.19010142E+04 E0= -.19010142E+04  d E =-.190101E+04  mag=    11.9999
  12 F= -.19010156E+04 E0= -.19010155E+04  d E =-.190102E+04  mag=    11.9999
  13 F= -.19010178E+04 E0= -.19010178E+04  d E =-.190102E+04  mag=    11.9999
  14 F= -.19010211E+04 E0= -.19010211E+04  d E =-.190102E+04  mag=    11.9999
  15 F= -.19010253E+04 E0= -.19010253E+04  d E =-.190103E+04  mag=    11.9999
  16 F= -.19010263E+04 E0= -.19010263E+04  d E =-.190103E+04  mag=    11.9999
  17 F= -.19010278E+04 E0= -.19010278E+04  d E =-.190103E+04  mag=    11.9999
  18 F= -.19010283E+04 E0= -.19010283E+04  d E =-.190103E+04  mag=    11.9999
  19 F= -.19010260E+04 E0= -.19010260E+04  d E =-.190103E+04  mag=    11.9999
  20 F= -.19010304E+04 E0= -.19010304E+04  d E =-.190103E+04  mag=    11.9999
  21 F= -.19010300E+04 E0= -.19010300E+04  d E =-.190103E+04  mag=    11.9999
  22 F= -.19010318E+04 E0= -.19010318E+04  d E =-.190103E+04  mag=    11.9999
  23 F= -.19010314E+04 E0= -.19010314E+04  d E =-.190103E+04  mag=    11.9999
   1 F= -.19010320E+04 E0= -.19010320E+04  d E =-.193856E-04  mag=    11.9999

       N       E                     dE             d eps       ncg     rms          rms(c)
DAV:   1    -0.190103197858E+04   -0.19010E+04   -0.14880E-04   848   0.313E-02    0.375E-02
DAV:   2    -0.190103198354E+04   -0.49552E-05   -0.54314E-05   848   0.157E-02    0.210E-02
DAV:   3    -0.190103198587E+04   -0.23286E-05   -0.26665E-05   824   0.887E-03
   1 F= -.19010320E+04 E0= -.19010320E+04  d E =-.193856E-04  mag=    11.9999

  free  energy   TOTEN  =     -1901.03198587 eV
  energy  without entropy=    -1901.03196648  energy(sigma->0) =    -1901.03197617
```

It started from the perfect crystal's positions, with the bonds round one or two ions bent to hold the extra charge, slightly shaken. In 25 steps F fell by 2.55 eV, E0 ended at −1901.0320 eV, and the largest force ended at 0.099 eV/Å. The cell's moment is 12.00 μB, against 8.00 without the defect. The relaxation and the second sampling of k took 128 min of wall time on 16 CPU cores.

Its atoms are N 1 to 16, V 17 to 25, Se 26 to 57 and Ba 58 to 96. These are the relaxed atoms nearest to the defect, and any others that moved far, with the moments that VASP found in their spheres.

| Atom | From the defect (Å) | Offset x, y, z (Å) | Moved (Å) | Moment (μB) |
|---|---|---|---|---|
| V21 (the defect's) | 0.00 | 0.00 0.00 0.00 | 0.39 | 2.63 |
| N3 | 2.20 | 0.98 1.33 1.45 | 0.38 | −0.16 |
| N6 | 2.26 | 0.84 −1.65 1.31 | 0.42 | −0.18 |
| Se35 | 2.74 | −2.71 −0.30 0.24 | 0.38 | −0.01 |
| V17 | 2.75 | 1.91 −0.20 1.96 | 0.23 | 1.08 |
| Se39 | 2.80 | −0.03 −0.22 −2.79 | 0.74 | −0.01 |
| V20 | 3.32 | 0.12 3.09 1.19 | 0.11 | 1.20 |
| N8 | 3.32 | −0.58 3.25 −0.39 | 0.41 | −0.12 |
| Ba73 | 3.56 | −1.22 −0.29 3.33 | 0.05 | 0.02 |
| V25 | 3.60 | 0.13 −3.42 1.14 | 0.14 | 1.23 |
| Se27 | 3.76 | 3.74 −0.30 0.18 | 0.17 | 0.00 |
| N16 | 3.97 | −0.60 −3.91 −0.35 | 0.36 | −0.12 |
| Ba74 | 4.25 | −0.16 2.98 −3.02 | 0.08 | 0.00 |
| Ba72 | 4.37 | −3.24 2.93 0.15 | 0.02 | 0.02 |

These pairs are much closer than any of their kind in the perfect crystal: V–V at 2.75 Å.

VASP's levels round the last filled one were these, in eV.

```
 spin component 1
 k-point     1 :       0.2300    0.1450    0.2500
  band No.  band energies     occupation
    382       2.5970      1.00000
    383       2.6187      1.00000
    384       2.6483      1.00000
    385       2.7364      1.00000
    386       2.7876      1.00000
    387       3.6618      0.99982
    388       3.7638      0.00014
    389       3.8630      0.00000
    390       3.9002      0.00000
    391       3.9393      0.00000
    392       4.0132      0.00000
    393       4.0488      0.00000
 spin component 2
 k-point     1 :       0.2300    0.1450    0.2500
  band No.  band energies     occupation
    370       1.1406      1.00000
    371       1.1553      1.00000
    372       1.1889      1.00000
    373       1.2465      1.00000
    374       1.2882      1.00000
    375       1.4188      1.00000
    376       3.7683      0.00004
    377       3.8168      0.00000
    378       3.9097      0.00000
    379       4.0213      0.00000
    380       4.0592      0.00000
    381       4.0895      0.00000
```

The mean potential at the atoms differs from the perfect cell's so that +0.052 eV is added to each, and the perfect cell's highest filled level, 2.770 eV, is taken away. The shares are from VASP's projections on the atoms.

| Spin | Band | Level (eV) | Filling | Atoms spanned | Largest shares |
|---|---|---|---|---|---|
| up | 387 | 0.94 | 1.00 | 50.1 | V18 4%, V19 4%, V22 3% |
| up | 388 | 1.05 | 0.00 | 27.4 | V21 9%, V19 7%, V23 7% |
| down | 375 | −1.30 | 1.00 | 23 | N11 9%, N16 8%, N9 7% |
| down | 376 | 1.05 | 0.00 | 54 | Ba87 4%, Ba58 3%, Ba77 3% |

The orbital that holds the electron, or part of it, spans 50.1 atoms and lies near the conduction band's edge, so the electron has gone to the band. From this start the defect doesn't localise that carrier, so this isn't counted as a charge state of its own. The carrier is taken as free, which leaves out any weaker binding.

##### Its transition levels

Its lowest states cross where E_F = (1.34 − (1.11))/1 = 0.22 eV, from +2 to +1 and E_F = (1.74 − (1.34))/1 = 0.40 eV, from +1 to 0.

#### The Se vacancy, on site Se2

##### Charge +2

VASP printed this energy after each step of the relaxation, in eV, and then these last iterations.

```
   1 F= -.19081139E+04 E0= -.19081139E+04  d E =-.396781E-11  mag=     8.0000
   1 F= -.19085621E+04 E0= -.19085621E+04  d E =-.190856E+04  mag=     8.0000
   2 F= -.19087046E+04 E0= -.19087046E+04  d E =-.190870E+04  mag=     8.0000
   3 F= -.19087841E+04 E0= -.19087841E+04  d E =-.190878E+04  mag=     8.0000
   4 F= -.19088365E+04 E0= -.19088365E+04  d E =-.190884E+04  mag=     8.0000
   5 F= -.19088585E+04 E0= -.19088585E+04  d E =-.190886E+04  mag=     8.0000
   6 F= -.19088741E+04 E0= -.19088741E+04  d E =-.190887E+04  mag=     8.0000
   7 F= -.19088819E+04 E0= -.19088819E+04  d E =-.190888E+04  mag=     8.0000
   8 F= -.19088868E+04 E0= -.19088868E+04  d E =-.190889E+04  mag=     8.0000
   9 F= -.19088899E+04 E0= -.19088899E+04  d E =-.190889E+04  mag=     8.0000
  10 F= -.19088924E+04 E0= -.19088924E+04  d E =-.190889E+04  mag=     8.0000
  11 F= -.19088951E+04 E0= -.19088951E+04  d E =-.190890E+04  mag=     8.0000
  12 F= -.19088976E+04 E0= -.19088976E+04  d E =-.190890E+04  mag=     8.0000
  13 F= -.19089004E+04 E0= -.19089004E+04  d E =-.190890E+04  mag=     8.0000
  14 F= -.19089038E+04 E0= -.19089038E+04  d E =-.190890E+04  mag=     8.0000
  15 F= -.19089057E+04 E0= -.19089057E+04  d E =-.190891E+04  mag=     8.0000
  16 F= -.19089070E+04 E0= -.19089070E+04  d E =-.190891E+04  mag=     8.0000
  17 F= -.19089082E+04 E0= -.19089082E+04  d E =-.190891E+04  mag=     8.0000
  18 F= -.19089093E+04 E0= -.19089093E+04  d E =-.190891E+04  mag=     8.0000
   1 F= -.19089104E+04 E0= -.19089104E+04  d E =-.862269E-46  mag=     8.0000

       N       E                     dE             d eps       ncg     rms          rms(c)
...
DAV:   3    -0.190893809183E+04    0.52646E-01   -0.66642E-02  1728   0.612E-01    0.932E-01
DAV:   4    -0.190891027856E+04    0.27813E-01   -0.18990E-01  1864   0.842E-01    0.460E-01
DAV:   5    -0.190891266469E+04   -0.23861E-02   -0.36845E-02  1832   0.353E-01    0.469E-01
DAV:   6    -0.190891106444E+04    0.16002E-02   -0.86203E-03  1872   0.143E-01    0.312E-01
DAV:   7    -0.190891034857E+04    0.71587E-03   -0.66763E-03  1672   0.138E-01    0.188E-01
DAV:   8    -0.190891039885E+04   -0.50281E-04   -0.15581E-03  1408   0.827E-02
   1 F= -.19089104E+04 E0= -.19089104E+04  d E =-.862269E-46  mag=     8.0000

  free  energy   TOTEN  =     -1908.91039885 eV
  energy  without entropy=    -1908.91039885  energy(sigma->0) =    -1908.91039885
```

At this charge every ion could keep its nominal one. It started from the perfect crystal's positions, slightly shaken. In 20 steps F fell by 0.80 eV, E0 ended at −1908.9104 eV, and the largest force ended at 0.119 eV/Å. The cell's moment is 8.00 μB, against 8.00 without the defect. The relaxation and the second sampling of k took 59 min of wall time on 16 CPU cores.

Its atoms are N 1 to 16, V 17 to 24, Se 25 to 55 and Ba 56 to 95. These are the relaxed atoms nearest to the defect, and any others that moved far, with the moments that VASP found in their spheres.

| Atom | From the defect (Å) | Offset x, y, z (Å) | Moved (Å) | Moment (μB) |
|---|---|---|---|---|
| V19 | 2.53 | −1.49 0.07 2.04 | 0.12 | 1.44 |
| N2 | 3.04 | −2.29 −1.50 1.32 | 0.38 | −0.13 |
| Ba73 | 3.12 | 3.09 0.11 −0.41 | 0.14 | 0.01 |
| Ba90 | 3.22 | −0.15 −3.21 0.06 | 0.02 | 0.02 |
| N7 | 3.25 | −2.31 1.75 1.48 | 0.23 | −0.13 |
| Ba70 | 3.27 | −0.14 3.27 0.05 | 0.05 | 0.02 |
| Ba63 | 3.67 | −3.63 0.21 −0.50 | 0.09 | 0.01 |
| Ba69 | 3.73 | −0.39 0.04 −3.71 | 0.24 | 0.00 |
| N5 | 3.79 | −0.92 −0.05 3.68 | 0.01 | −0.16 |
| Ba71 | 3.86 | 1.90 0.01 3.36 | 0.20 | 0.04 |
| N8 | 3.91 | 2.51 2.97 −0.40 | 0.20 | −0.11 |
| N16 | 3.96 | 2.52 −3.02 −0.41 | 0.25 | −0.11 |
| Se48 | 4.48 | −0.48 −3.12 −3.18 | 0.07 | 0.00 |
| Se33 | 4.52 | −0.49 3.19 −3.17 | 0.08 | 0.00 |

VASP's levels round the last filled one were these, in eV.

```
 spin component 1
 k-point     1 :       0.2300    0.1450    0.2500
  band No.  band energies     occupation
    375       2.3874      1.00000
    376       2.4906      1.00000
    377       2.5302      1.00000
    378       2.5744      1.00000
    379       2.5990      1.00000
    380       2.6773      1.00000
    381       3.3630      0.00000
    382       3.6834      0.00000
    383       3.7405      0.00000
    384       3.8674      0.00000
    385       3.9002      0.00000
    386       3.9498      0.00000
 spin component 2
 k-point     1 :       0.2300    0.1450    0.2500
  band No.  band energies     occupation
    367       1.0867      1.00000
    368       1.1081      1.00000
    369       1.1415      1.00000
    370       1.1824      1.00000
    371       1.2101      1.00000
    372       1.3010      1.00000
    373       3.2954      0.00000
    374       3.7543      0.00000
    375       3.7943      0.00000
    376       3.9269      0.00000
    377       4.0088      0.00000
    378       4.0336      0.00000
```

The mean potential at the atoms differs from the perfect cell's so that +0.071 eV is added to each, and the perfect cell's highest filled level, 2.770 eV, is taken away. The shares are from VASP's projections on the atoms.

| Spin | Band | Level (eV) | Filling | Atoms spanned | Largest shares |
|---|---|---|---|---|---|
| up | 380 | −0.02 | 1.00 | 6.5 | V24 30%, V21 21%, V18 9% |
| up | 381 | 0.66 | 0.00 | 5.5 | V19 30%, V22 26%, V18 14% |
| down | 372 | −1.40 | 1.00 | 21.2 | N1 9%, N3 9%, N8 9% |
| down | 373 | 0.60 | 0.00 | 7.3 | V19 32%, Ba73 12%, Ba71 7% |

VASP's potentials at the atoms were these, in eV.

```
       1 -67.7482       2 -68.2397       3 -68.0655       4 -67.9551       5 -67.8764
       6 -68.1118       7 -68.2147       8 -67.7547       9 -67.8091      10 -68.0026
      11 -68.0717      12 -67.9733      13 -67.7761      14 -68.2121      15 -68.1104
      16 -67.8030      17 -55.3277      18 -55.7206      19 -55.3118      20 -55.3388
      21 -55.4377      22 -55.6290      23 -55.3574      24 -55.3603      25 -59.0757
      26 -59.4583      27 -59.5148      28 -59.1013      29 -58.8750      30 -59.1533
      31 -58.8667      32 -59.0546      33 -59.1891      34 -59.3948      35 -59.1091
      36 -58.8477      37 -59.1499      38 -58.9849      39 -59.0781      40 -59.0810
      41 -59.4706      42 -59.4842      43 -59.0613      44 -58.8717      45 -59.0725
      46 -58.8629      47 -59.0606      48 -59.1691      49 -59.4182      50 -59.3818
      51 -59.0578      52 -58.8449      53 -59.0876      54 -58.8618      55 -59.0704
      56 -42.4257      57 -42.0604      58 -42.0352      59 -42.4476      60 -42.1406
      61 -42.2535      62 -42.1674      63 -42.2209      64 -42.0472      65 -42.0483
      66 -42.3984      67 -42.0433      68 -42.0954      69 -42.5747      70 -42.2656
      71 -42.2196      72 -42.1255      73 -42.3212      74 -42.1571      75 -42.0799
      76 -42.4328      77 -42.0247      78 -42.0255      79 -42.4719      80 -42.1677
      81 -42.1519      82 -42.1498      83 -42.0403      84 -42.0881      85 -42.1154
      86 -42.3819      87 -42.0215      88 -42.0832      89 -42.4561      90 -42.2453
      91 -42.1257      92 -42.0993      93 -42.1489      94 -42.1143      95 -42.1106
```

The point-charge model gives +0.420 eV for the images. Beyond 6.66 Å the 52 far atoms' potentials differ from the model's by +0.073 V, with a scatter of 0.059 V. So E_corr = 0.420 − (+2)(0.073) = +0.275 eV.

E_defect − E_perfect = −1908.9104 − (−1921.0427) = 12.132 eV.

With the second sampling of k the same atoms gave this.

```
   1 F= -.19090503E+04 E0= -.19090503E+04  d E =-.245630E-13  mag=     8.0004
```

There the difference is −1909.0503 − (−1921.2049) = 12.155 eV. The error bar is √(0.022² + 0.118² + 0.003²), which is rounded to 0.12 eV.

Against the pure elements, with E_F = 0, E_f = 12.132 + (0.275) + (−14.159) + (+2)(2.756) = 3.76 ± 0.12 eV. It becomes 3.76 + (−2.07) = 1.69 eV when N-rich and 3.76 + (−4.39) = −0.63 eV when N-poor.

##### Charge +1

VASP printed this energy after each step of the relaxation, in eV, and then these last iterations.

```
   1 F= -.19053646E+04 E0= -.19053646E+04  d E =-.214568E-17  mag=     7.0002
   1 F= -.19056984E+04 E0= -.19056984E+04  d E =-.190570E+04  mag=     6.9993
   2 F= -.19058229E+04 E0= -.19058229E+04  d E =-.190582E+04  mag=     7.0005
   3 F= -.19058740E+04 E0= -.19058740E+04  d E =-.190587E+04  mag=     7.0001
   4 F= -.19059119E+04 E0= -.19059119E+04  d E =-.190591E+04  mag=     7.0006
   5 F= -.19059224E+04 E0= -.19059224E+04  d E =-.190592E+04  mag=     7.0004
   6 F= -.19059315E+04 E0= -.19059315E+04  d E =-.190593E+04  mag=     7.0000
   7 F= -.19059352E+04 E0= -.19059352E+04  d E =-.190594E+04  mag=     6.9997
   8 F= -.19059371E+04 E0= -.19059371E+04  d E =-.190594E+04  mag=     6.9998
   9 F= -.19059380E+04 E0= -.19059380E+04  d E =-.190594E+04  mag=     7.0002
  10 F= -.19059385E+04 E0= -.19059385E+04  d E =-.190594E+04  mag=     7.0003
  11 F= -.19059387E+04 E0= -.19059387E+04  d E =-.190594E+04  mag=     7.0001
  12 F= -.19059391E+04 E0= -.19059391E+04  d E =-.190594E+04  mag=     7.0001
   1 F= -.19059393E+04 E0= -.19059393E+04  d E =-.952839E-31  mag=     7.0000

       N       E                     dE             d eps       ncg     rms          rms(c)
...
DAV:   5    -0.190594172875E+04   -0.33410E-02   -0.46416E-02  1776   0.367E-01    0.312E-01
DAV:   6    -0.190594067733E+04    0.10514E-02   -0.66973E-03  1840   0.139E-01    0.201E-01
DAV:   7    -0.190594024205E+04    0.43528E-03   -0.15611E-03  1528   0.738E-02    0.164E-01
DAV:   8    -0.190593970133E+04    0.54072E-03   -0.90249E-04  1248   0.795E-02    0.988E-02
DAV:   9    -0.190593933893E+04    0.36240E-03   -0.10368E-03  1264   0.771E-02    0.578E-02
DAV:  10    -0.190593927819E+04    0.60742E-04   -0.91958E-04  1304   0.555E-02
   1 F= -.19059393E+04 E0= -.19059393E+04  d E =-.952839E-31  mag=     7.0000

  free  energy   TOTEN  =     -1905.93927819 eV
  energy  without entropy=    -1905.93927819  energy(sigma->0) =    -1905.93927819
```

It has 1 electron more than the nominal charges would give. It started from the perfect crystal's positions, with the bonds round one or two ions bent to hold the extra charge, slightly shaken. In 14 steps F fell by 0.57 eV, E0 ended at −1905.9393 eV, and the largest force ended at 0.030 eV/Å. The cell's moment is 7.00 μB, against 8.00 without the defect. The relaxation and the second sampling of k took 120 min of wall time on 16 CPU cores.

Its atoms are N 1 to 16, V 17 to 24, Se 25 to 55 and Ba 56 to 95. These are the relaxed atoms nearest to the defect, and any others that moved far, with the moments that VASP found in their spheres.

| Atom | From the defect (Å) | Offset x, y, z (Å) | Moved (Å) | Moment (μB) |
|---|---|---|---|---|
| V19 | 2.60 | −1.57 0.09 2.08 | 0.05 | 0.91 |
| Ba73 | 3.01 | 2.97 0.17 −0.41 | 0.18 | −0.02 |
| N2 | 3.13 | −2.36 −1.50 1.42 | 0.26 | −0.09 |
| Ba90 | 3.15 | −0.16 −3.15 0.05 | 0.05 | 0.00 |
| Ba70 | 3.19 | −0.16 3.19 0.03 | 0.04 | 0.01 |
| N7 | 3.27 | −2.31 1.71 1.57 | 0.16 | −0.13 |
| Ba63 | 3.60 | −3.56 0.25 −0.50 | 0.05 | 0.00 |
| Ba69 | 3.66 | −0.38 0.04 −3.64 | 0.17 | −0.01 |
| N5 | 3.79 | −0.90 −0.03 3.68 | 0.03 | −0.10 |
| Ba71 | 3.80 | 1.86 0.01 3.31 | 0.14 | 0.01 |
| N8 | 3.97 | 2.51 3.05 −0.42 | 0.12 | −0.12 |
| N16 | 4.07 | 2.53 −3.16 −0.43 | 0.12 | −0.12 |
| Se48 | 4.51 | −0.48 −3.14 −3.20 | 0.04 | 0.00 |
| Se33 | 4.56 | −0.47 3.21 −3.21 | 0.04 | 0.00 |

VASP's levels round the last filled one were these, in eV.

```
 spin component 1
 k-point     1 :       0.2300    0.1450    0.2500
  band No.  band energies     occupation
    375       2.4605      1.00000
    376       2.4922      1.00000
    377       2.5357      1.00000
    378       2.5909      1.00000
    379       2.6403      1.00000
    380       2.6728      1.00000
    381       3.5911      0.00000
    382       3.6864      0.00000
    383       3.7545      0.00000
    384       3.8681      0.00000
    385       3.8845      0.00000
    386       3.9408      0.00000
 spin component 2
 k-point     1 :       0.2300    0.1450    0.2500
  band No.  band energies     occupation
    368       1.1442      1.00000
    369       1.1562      1.00000
    370       1.2054      1.00000
    371       1.2406      1.00000
    372       1.3288      1.00000
    373       2.7133      1.00000
    374       3.7172      0.00000
    375       3.7622      0.00000
    376       3.8799      0.00000
    377       3.9743      0.00000
    378       4.0042      0.00000
    379       4.0358      0.00000
```

The mean potential at the atoms differs from the perfect cell's so that +0.070 eV is added to each, and the perfect cell's highest filled level, 2.770 eV, is taken away. The shares are from VASP's projections on the atoms.

| Spin | Band | Level (eV) | Filling | Atoms spanned | Largest shares |
|---|---|---|---|---|---|
| up | 380 | −0.03 | 1.00 | 7.9 | V24 22%, V21 21%, V20 13% |
| up | 381 | 0.89 | 0.00 | 4.2 | V22 42%, V19 25%, V18 3% |
| down | 373 | 0.01 | 1.00 | 5.5 | V19 39%, Ba73 12%, Ba70 7% |
| down | 374 | 1.02 | 0.00 | 51.4 | V19 5%, Ba69 4%, Ba73 4% |

VASP's potentials at the atoms were these, in eV.

```
       1 -67.7206       2 -68.1804       3 -68.0445       4 -67.7314       5 -67.7738
       6 -68.0828       7 -68.0110       8 -67.7254       9 -67.7118      10 -68.0106
      11 -68.0036      12 -68.0018      13 -67.7703      14 -68.0125      15 -68.1226
      16 -67.7592      17 -55.3110      18 -55.2561      19 -55.4950      20 -55.3043
      21 -55.2879      22 -55.6861      23 -55.3598      24 -55.2847      25 -59.1199
      26 -59.4073      27 -59.3846      28 -59.1442      29 -58.9157      30 -59.1631
      31 -58.9249      32 -59.1157      33 -59.1831      34 -59.3620      35 -59.1338
      36 -58.9102      37 -59.1829      38 -59.0003      39 -59.1177      40 -59.1472
      41 -59.3884      42 -59.5225      43 -59.1141      44 -58.9417      45 -59.1286
      46 -58.9166      47 -59.1245      48 -59.2024      49 -59.4082      50 -59.3679
      51 -59.1009      52 -58.9204      53 -59.1287      54 -58.9212      55 -59.1347
      56 -42.4519      57 -42.1070      58 -42.0985      59 -42.4900      60 -42.1524
      61 -42.1985      62 -42.1460      63 -42.0986      64 -42.0543      65 -42.1410
      66 -42.4379      67 -42.1045      68 -42.1313      69 -42.5698      70 -42.2219
      71 -42.1209      72 -42.1523      73 -42.2568      74 -42.0630      75 -42.1164
      76 -42.4926      77 -42.0913      78 -42.1070      79 -42.4936      80 -42.2014
      81 -42.1370      82 -42.2285      83 -42.0330      84 -42.0764      85 -42.1351
      86 -42.4372      87 -42.0871      88 -42.1415      89 -42.4950      90 -42.2932
      91 -42.1222      92 -42.1532      93 -42.0848      94 -42.1131      95 -42.1663
```

The point-charge model gives +0.105 eV for the images. Beyond 6.66 Å the 53 far atoms' potentials differ from the model's by +0.069 V, with a scatter of 0.036 V. So E_corr = 0.105 − (+1)(0.069) = +0.036 eV.

E_defect − E_perfect = −1905.9393 − (−1921.0427) = 15.103 eV.

With the second sampling of k the same atoms gave this.

```
   1 F= -.19060850E+04 E0= -.19060850E+04  d E =-.161008E-42  mag=     7.0000
```

There the difference is −1906.0850 − (−1921.2049) = 15.120 eV. The error bar is √(0.016² + 0.036² + 0.001²), which is rounded to 0.04 eV.

Against the pure elements, with E_F = 0, E_f = 15.103 + (0.036) + (−14.159) + (+1)(2.756) = 3.74 ± 0.04 eV. It becomes 3.74 + (−2.07) = 1.66 eV when N-rich and 3.74 + (−4.39) = −0.65 eV when N-poor.

##### Charge 0

VASP printed this energy after each step of the relaxation, in eV, and then these last iterations.

```
   1 F= -.19019024E+04 E0= -.19019024E+04  d E =-.793394E-13  mag=     7.9998
   1 F= -.19023036E+04 E0= -.19023036E+04  d E =-.190230E+04  mag=     8.0000
   2 F= -.19024593E+04 E0= -.19024593E+04  d E =-.190246E+04  mag=     8.0000
   3 F= -.19025712E+04 E0= -.19025712E+04  d E =-.190257E+04  mag=     8.0000
   4 F= -.19026314E+04 E0= -.19026314E+04  d E =-.190263E+04  mag=     8.0000
   5 F= -.19026553E+04 E0= -.19026553E+04  d E =-.190266E+04  mag=     8.0000
   6 F= -.19026693E+04 E0= -.19026693E+04  d E =-.190267E+04  mag=     8.0000
   7 F= -.19026774E+04 E0= -.19026774E+04  d E =-.190268E+04  mag=     8.0000
   8 F= -.19026823E+04 E0= -.19026823E+04  d E =-.190268E+04  mag=     8.0000
   9 F= -.19026847E+04 E0= -.19026847E+04  d E =-.190268E+04  mag=     8.0000
  10 F= -.19026869E+04 E0= -.19026869E+04  d E =-.190269E+04  mag=     8.0000
  11 F= -.19026878E+04 E0= -.19026878E+04  d E =-.190269E+04  mag=     8.0000
  12 F= -.19026887E+04 E0= -.19026887E+04  d E =-.190269E+04  mag=     8.0000
  13 F= -.19026895E+04 E0= -.19026895E+04  d E =-.190269E+04  mag=     8.0000
  14 F= -.19026898E+04 E0= -.19026898E+04  d E =-.190269E+04  mag=     8.0000
  15 F= -.19026902E+04 E0= -.19026902E+04  d E =-.190269E+04  mag=     8.0000
  16 F= -.19026904E+04 E0= -.19026904E+04  d E =-.190269E+04  mag=     8.0000
   1 F= -.19026907E+04 E0= -.19026907E+04  d E =-.315520E-37  mag=     8.0000

       N       E                     dE             d eps       ncg     rms          rms(c)
...
DAV:   3    -0.190270564575E+04    0.18910E-01   -0.21592E-02  1776   0.361E-01    0.522E-01
DAV:   4    -0.190269031651E+04    0.15329E-01   -0.67083E-02  1864   0.570E-01    0.218E-01
DAV:   5    -0.190269175399E+04   -0.14375E-02   -0.19712E-02  1768   0.239E-01    0.231E-01
DAV:   6    -0.190269108868E+04    0.66532E-03   -0.38439E-03  1784   0.107E-01    0.134E-01
DAV:   7    -0.190269087961E+04    0.20907E-03   -0.10033E-03  1344   0.643E-02    0.933E-02
DAV:   8    -0.190269072505E+04    0.15456E-03   -0.31449E-04   952   0.477E-02
   1 F= -.19026907E+04 E0= -.19026907E+04  d E =-.315520E-37  mag=     8.0000

  free  energy   TOTEN  =     -1902.69072505 eV
  energy  without entropy=    -1902.69072505  energy(sigma->0) =    -1902.69072505
```

It has 2 electrons more than the nominal charges would give. It started from PET-MAD's structure, with the bonds round one or two ions bent to hold the extra charge, slightly shaken. In 18 steps F fell by 0.79 eV, E0 ended at −1902.6907 eV, and the largest force ended at 0.079 eV/Å. The cell's moment is 8.00 μB, against 8.00 without the defect. The relaxation and the second sampling of k took 64 min of wall time on 16 CPU cores.

Its atoms are N 1 to 16, V 17 to 24, Se 25 to 55 and Ba 56 to 95. These are the relaxed atoms nearest to the defect, and any others that moved far, with the moments that VASP found in their spheres.

| Atom | From the defect (Å) | Offset x, y, z (Å) | Moved (Å) | Moment (μB) |
|---|---|---|---|---|
| V19 | 2.63 | −1.58 0.09 2.11 | 0.06 | 1.08 |
| Ba73 | 3.01 | 2.98 0.14 −0.42 | 0.18 | −0.02 |
| Ba90 | 3.10 | −0.17 −3.09 0.05 | 0.10 | 0.01 |
| Ba70 | 3.16 | −0.17 3.16 0.03 | 0.07 | 0.01 |
| N2 | 3.20 | −2.42 −1.45 1.51 | 0.16 | −0.15 |
| N7 | 3.29 | −2.32 1.72 1.57 | 0.14 | −0.13 |
| Ba63 | 3.58 | −3.54 0.20 −0.46 | 0.03 | 0.00 |
| Ba69 | 3.63 | −0.37 0.05 −3.61 | 0.14 | −0.02 |
| Ba71 | 3.79 | 1.85 0.01 3.31 | 0.13 | 0.02 |
| N5 | 3.82 | −0.89 −0.06 3.71 | 0.04 | −0.11 |
| N8 | 3.95 | 2.51 3.02 −0.43 | 0.15 | −0.12 |
| N16 | 4.05 | 2.52 −3.13 −0.43 | 0.14 | −0.12 |
| Se48 | 4.51 | −0.46 −3.13 −3.22 | 0.04 | 0.00 |
| Se33 | 4.59 | −0.46 3.23 −3.23 | 0.03 | 0.00 |

VASP's levels round the last filled one were these, in eV.

```
 spin component 1
 k-point     1 :       0.2300    0.1450    0.2500
  band No.  band energies     occupation
    376       2.5510      1.00000
    377       2.6409      1.00000
    378       2.6660      1.00000
    379       2.7041      1.00000
    380       2.8235      1.00000
    381       2.8730      1.00000
    382       3.6659      0.00000
    383       3.7594      0.00000
    384       3.8426      0.00000
    385       3.8932      0.00000
    386       3.9107      0.00000
    387       3.9894      0.00000
 spin component 2
 k-point     1 :       0.2300    0.1450    0.2500
  band No.  band energies     occupation
    368       1.1668      1.00000
    369       1.1865      1.00000
    370       1.2300      1.00000
    371       1.2674      1.00000
    372       1.3618      1.00000
    373       2.8564      1.00000
    374       3.7087      0.00000
    375       3.7642      0.00000
    376       3.8627      0.00000
    377       3.9835      0.00000
    378       4.0183      0.00000
    379       4.0563      0.00000
```

The mean potential at the atoms differs from the perfect cell's so that +0.050 eV is added to each, and the perfect cell's highest filled level, 2.770 eV, is taken away. The shares are from VASP's projections on the atoms.

| Spin | Band | Level (eV) | Filling | Atoms spanned | Largest shares |
|---|---|---|---|---|---|
| up | 380 | 0.10 | 1.00 | 3.9 | V22 40%, V23 29%, V20 6% |
| up | 381 | 0.15 | 1.00 | 5.2 | V22 40%, V23 12%, V18 10% |
| up | 382 | 0.95 | 0.00 | 51.4 | V20 4%, V21 3%, V17 3% |
| down | 373 | 0.14 | 1.00 | 7.5 | V19 29%, Ba73 15%, Ba70 8% |
| down | 374 | 0.99 | 0.00 | 52.7 | Ba69 4%, Ba73 3%, Ba56 3% |

E_defect − E_perfect = −1902.6907 − (−1921.0427) = 18.352 eV.

With the second sampling of k the same atoms gave this.

```
   1 F= -.19028400E+04 E0= -.19028400E+04  d E =-.545973E-13  mag=     8.0000
```

There the difference is −1902.8400 − (−1921.2049) = 18.365 eV. The error bar is √(0.013² + 0.001²), which is rounded to 0.01 eV.

Against the pure elements, with E_F = 0, E_f = 18.352 + (−14.159) = 4.19 ± 0.01 eV. It becomes 4.19 + (−2.07) = 2.12 eV when N-rich and 4.19 + (−4.39) = −0.20 eV when N-poor.

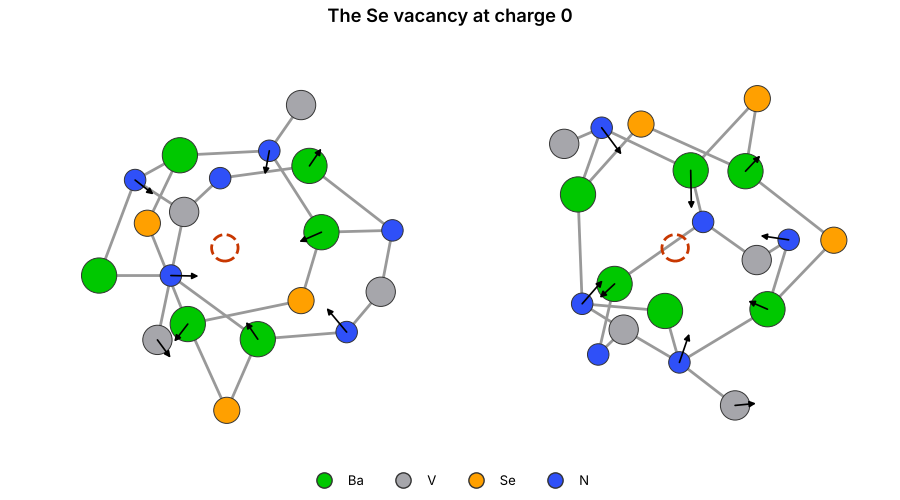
The relaxed atoms within 4.8 Å of the Se vacancy at charge 0, in two views. The dashed ring is the site that was emptied. An arrow starts at an atom's new place and shows the move that brought it there, 6 times enlarged, where that is over 0.1 Å.

##### Charge −1

VASP printed this energy after each step of the relaxation, in eV, and then these last iterations.

```
   1 F= -.18979163E+04 E0= -.18979161E+04  d E =-.296967E-03  mag=     8.9933
   1 F= -.18985495E+04 E0= -.18985494E+04  d E =-.189855E+04  mag=     8.9884
   2 F= -.18987552E+04 E0= -.18987550E+04  d E =-.189876E+04  mag=     8.9947
   3 F= -.18989004E+04 E0= -.18989001E+04  d E =-.189890E+04  mag=     8.9891
   4 F= -.18989705E+04 E0= -.18989703E+04  d E =-.189897E+04  mag=     8.9922
   5 F= -.18990041E+04 E0= -.18990040E+04  d E =-.189900E+04  mag=     8.9946
   6 F= -.18990215E+04 E0= -.18990213E+04  d E =-.189902E+04  mag=     8.9897
   7 F= -.18990294E+04 E0= -.18990293E+04  d E =-.189903E+04  mag=     8.9956
   8 F= -.18990345E+04 E0= -.18990343E+04  d E =-.189903E+04  mag=     8.9946
   9 F= -.18990373E+04 E0= -.18990372E+04  d E =-.189904E+04  mag=     8.9962
  10 F= -.18990399E+04 E0= -.18990398E+04  d E =-.189904E+04  mag=     8.9924
  11 F= -.18990411E+04 E0= -.18990410E+04  d E =-.189904E+04  mag=     8.9926
  12 F= -.18990419E+04 E0= -.18990418E+04  d E =-.189904E+04  mag=     8.9957
  13 F= -.18990423E+04 E0= -.18990422E+04  d E =-.189904E+04  mag=     8.9963
  14 F= -.18990430E+04 E0= -.18990429E+04  d E =-.189904E+04  mag=     8.9938
  15 F= -.18990434E+04 E0= -.18990433E+04  d E =-.189904E+04  mag=     8.9948
  16 F= -.18990436E+04 E0= -.18990435E+04  d E =-.189904E+04  mag=     8.9942
  17 F= -.18990439E+04 E0= -.18990438E+04  d E =-.189904E+04  mag=     8.9953
   1 F= -.18990442E+04 E0= -.18990441E+04  d E =-.222945E-03  mag=     8.9949

       N       E                     dE             d eps       ncg     rms          rms(c)
...
DAV:   2    -0.189907890513E+04    0.17474E-01   -0.12337E-01  1696   0.761E-01    0.807E-01
DAV:   3    -0.189905744842E+04    0.21457E-01   -0.26562E-02  1744   0.389E-01    0.523E-01
DAV:   4    -0.189904334173E+04    0.14107E-01   -0.64832E-02  1760   0.537E-01    0.204E-01
DAV:   5    -0.189904476553E+04   -0.14238E-02   -0.17428E-02  1768   0.223E-01    0.213E-01
DAV:   6    -0.189904429169E+04    0.47384E-03   -0.31761E-03  1808   0.993E-02    0.129E-01
DAV:   7    -0.189904423089E+04    0.60801E-04   -0.13253E-03  1568   0.658E-02
   1 F= -.18990442E+04 E0= -.18990441E+04  d E =-.222945E-03  mag=     8.9949

  free  energy   TOTEN  =     -1899.04423089 eV
  energy  without entropy=    -1899.04400795  energy(sigma->0) =    -1899.04411942
```

It started from the perfect crystal's positions, with the bonds round one or two ions bent to hold the extra charge, slightly shaken. In 19 steps F fell by 1.13 eV, E0 ended at −1899.0441 eV, and the largest force ended at 0.066 eV/Å. The cell's moment is 8.99 μB, against 8.00 without the defect. The relaxation and the second sampling of k took 134 min of wall time on 16 CPU cores.

Its atoms are N 1 to 16, V 17 to 24, Se 25 to 55 and Ba 56 to 95. These are the relaxed atoms nearest to the defect, and any others that moved far, with the moments that VASP found in their spheres.

| Atom | From the defect (Å) | Offset x, y, z (Å) | Moved (Å) | Moment (μB) |
|---|---|---|---|---|
| V19 | 2.62 | −1.58 0.08 2.09 | 0.06 | 1.09 |
| Ba73 | 3.02 | 2.99 0.14 −0.42 | 0.18 | −0.01 |
| Ba90 | 3.10 | −0.18 −3.09 0.03 | 0.11 | 0.01 |
| Ba70 | 3.16 | −0.17 3.16 0.01 | 0.08 | 0.01 |
| N2 | 3.19 | −2.42 −1.46 1.50 | 0.17 | −0.15 |
| N7 | 3.28 | −2.32 1.71 1.56 | 0.15 | −0.14 |
| Ba63 | 3.60 | −3.56 0.20 −0.46 | 0.04 | 0.01 |
| Ba69 | 3.63 | −0.37 0.05 −3.61 | 0.15 | −0.01 |
| Ba71 | 3.79 | 1.85 0.01 3.31 | 0.13 | 0.02 |
| N5 | 3.81 | −0.89 −0.06 3.70 | 0.04 | −0.12 |
| N8 | 3.94 | 2.50 3.02 −0.43 | 0.16 | −0.12 |
| N16 | 4.05 | 2.52 −3.15 −0.43 | 0.14 | −0.12 |
| Se48 | 4.52 | −0.46 −3.12 −3.23 | 0.04 | 0.00 |
| Se33 | 4.60 | −0.46 3.23 −3.24 | 0.02 | 0.00 |

VASP's levels round the last filled one were these, in eV.

```
 spin component 1
 k-point     1 :       0.2300    0.1450    0.2500
  band No.  band energies     occupation
    377       2.6351      1.00000
    378       2.6658      1.00000
    379       2.6970      1.00000
    380       2.8047      1.00000
    381       2.8532      1.00000
    382       3.6263      0.99746
    383       3.7322      0.00000
    384       3.8196      0.00000
    385       3.8715      0.00000
    386       3.8946      0.00000
    387       3.9644      0.00000
    388       4.0545      0.00000
 spin component 2
 k-point     1 :       0.2300    0.1450    0.2500
  band No.  band energies     occupation
    368       1.1608      1.00000
    369       1.1798      1.00000
    370       1.2239      1.00000
    371       1.2624      1.00000
    372       1.3528      1.00000
    373       2.8592      1.00000
    374       3.7055      0.00254
    375       3.7580      0.00000
    376       3.8544      0.00000
    377       3.9873      0.00000
    378       4.0217      0.00000
    379       4.0559      0.00000
```

The mean potential at the atoms differs from the perfect cell's so that +0.053 eV is added to each, and the perfect cell's highest filled level, 2.770 eV, is taken away. The shares are from VASP's projections on the atoms.

| Spin | Band | Level (eV) | Filling | Atoms spanned | Largest shares |
|---|---|---|---|---|---|
| up | 381 | 0.14 | 1.00 | 5.7 | V22 36%, V23 14%, V18 9% |
| up | 382 | 0.91 | 1.00 | 50.1 | V20 4%, V17 4%, V21 4% |
| up | 383 | 1.01 | 0.00 | 29.3 | V23 8%, V20 8%, V22 7% |
| down | 373 | 0.14 | 1.00 | 7.5 | V19 29%, Ba73 14%, Ba70 8% |
| down | 374 | 0.99 | 0.00 | 53.4 | Ba69 4%, Ba73 3%, Ba56 3% |

The orbital that holds the electron, or part of it, spans 50.1 atoms and lies near the conduction band's edge, so the electron has gone to the band. From this start the defect doesn't localise that carrier, so this isn't counted as a charge state of its own. The carrier is taken as free, which leaves out any weaker binding.

##### Its transition levels

Its lowest states cross where E_F = (4.19 − (3.74))/1 = 0.46 eV, from +1 to 0.

#### The Se interstitial, from void 5

##### Charge +1

VASP printed this energy after each step of the relaxation, in eV, and then these last iterations.

```
   1 F= -.19374381E+04 E0= -.19374381E+04  d E =-.825493E-27  mag=     4.9989
   1 F= -.19382503E+04 E0= -.19382503E+04  d E =-.193825E+04  mag=     4.9997
   2 F= -.19385664E+04 E0= -.19385664E+04  d E =-.193857E+04  mag=     5.0000
   3 F= -.19387400E+04 E0= -.19387400E+04  d E =-.193874E+04  mag=     5.0001
   4 F= -.19388435E+04 E0= -.19388435E+04  d E =-.193884E+04  mag=     5.0001
   5 F= -.19388917E+04 E0= -.19388917E+04  d E =-.193889E+04  mag=     5.0001
   6 F= -.19389225E+04 E0= -.19389225E+04  d E =-.193892E+04  mag=     5.0000
   7 F= -.19389475E+04 E0= -.19389475E+04  d E =-.193895E+04  mag=     5.0001
   8 F= -.19389688E+04 E0= -.19389688E+04  d E =-.193897E+04  mag=     5.0000
   9 F= -.19389794E+04 E0= -.19389794E+04  d E =-.193898E+04  mag=     5.0000
  10 F= -.19389896E+04 E0= -.19389896E+04  d E =-.193899E+04  mag=     4.9999
  11 F= -.19389965E+04 E0= -.19389965E+04  d E =-.193900E+04  mag=     5.0000
  12 F= -.19390027E+04 E0= -.19390027E+04  d E =-.193900E+04  mag=     5.0000
  13 F= -.19390090E+04 E0= -.19390090E+04  d E =-.193901E+04  mag=     5.0000
  14 F= -.19390137E+04 E0= -.19390137E+04  d E =-.193901E+04  mag=     4.9999
  15 F= -.19390197E+04 E0= -.19390197E+04  d E =-.193902E+04  mag=     5.0000
  16 F= -.19390270E+04 E0= -.19390270E+04  d E =-.193903E+04  mag=     5.0000
  17 F= -.19390340E+04 E0= -.19390340E+04  d E =-.193903E+04  mag=     5.0001
  18 F= -.19390380E+04 E0= -.19390380E+04  d E =-.193904E+04  mag=     5.0000
  19 F= -.19390412E+04 E0= -.19390412E+04  d E =-.193904E+04  mag=     4.9999
  20 F= -.19390430E+04 E0= -.19390430E+04  d E =-.193904E+04  mag=     4.9999
  21 F= -.19390443E+04 E0= -.19390443E+04  d E =-.193904E+04  mag=     5.0000
   1 F= -.19390449E+04 E0= -.19390449E+04  d E =-.159839E-12  mag=     5.0000

       N       E                     dE             d eps       ncg     rms          rms(c)
...
DAV:   6    -0.193904725287E+04    0.31441E-02   -0.18526E-02  2440   0.209E-01    0.392E-01
DAV:   7    -0.193904606467E+04    0.11882E-02   -0.62498E-03  1968   0.153E-01    0.245E-01
DAV:   8    -0.193904567663E+04    0.38803E-03   -0.10546E-03  1424   0.685E-02    0.208E-01
DAV:   9    -0.193904528950E+04    0.38714E-03   -0.16962E-03  1496   0.802E-02    0.142E-01
DAV:  10    -0.193904488966E+04    0.39984E-03   -0.13833E-03  1472   0.860E-02    0.543E-02
DAV:  11    -0.193904489278E+04   -0.31172E-05   -0.64643E-04  1200   0.437E-02
   1 F= -.19390449E+04 E0= -.19390449E+04  d E =-.159839E-12  mag=     5.0000

  free  energy   TOTEN  =     -1939.04489278 eV
  energy  without entropy=    -1939.04489278  energy(sigma->0) =    -1939.04489278
```

It has 3 holes more than the nominal charges would give. It started from PET-MAD's structure, with the bonds round one or two ions bent to hold the extra charge, slightly shaken. In 23 steps F fell by 1.61 eV, E0 ended at −1939.0449 eV, and the largest force ended at 0.069 eV/Å. The cell's moment is 5.00 μB, against 8.00 without the defect. The relaxation and the second sampling of k took 176 min of wall time on 16 CPU cores.

Its atoms are N 1 to 16, V 17 to 24, Se 25 to 57 and Ba 58 to 97. These are the relaxed atoms nearest to the defect, and any others that moved far, with the moments that VASP found in their spheres.

| Atom | From the defect (Å) | Offset x, y, z (Å) | Moved (Å) | Moment (μB) |
|---|---|---|---|---|
| Se57 (the defect's) | 0.00 | 0.00 0.00 0.00 |  | 0.00 |
| V22 | 2.41 | −0.28 −0.60 2.32 | 0.80 | 0.09 |
| Ba84 | 2.98 | −0.19 −0.19 −2.97 | 0.45 | 0.00 |
| N12 | 3.09 | −1.68 −1.48 2.14 | 2.52 | −0.02 |
| N2 | 3.22 | 0.91 1.76 2.53 | 0.39 | −0.01 |
| Ba65 | 3.22 | 0.02 3.21 0.21 | 0.03 | 0.00 |
| Ba92 | 3.35 | 3.28 −0.20 0.68 | 0.13 | 0.00 |
| N15 | 3.36 | 1.01 −1.81 2.65 | 0.34 | −0.05 |
| Ba85 | 3.43 | −0.24 −3.41 0.32 | 0.34 | 0.01 |
| Ba82 | 3.48 | −3.43 −0.29 0.48 | 0.32 | 0.01 |
| Se49 | 4.12 | 3.16 −0.21 −2.63 | 0.11 | 0.00 |
| Se30 | 4.25 | −0.12 3.06 −2.95 | 0.03 | 0.00 |
| Se26 | 4.32 | −3.09 2.93 0.69 | 0.05 | −0.01 |
| Se46 | 4.47 | −0.16 −3.42 −2.87 | 0.10 | 0.00 |
| Se43 | 4.69 | −1.04 0.03 4.58 | 0.82 | 0.00 |
| Se42 | 4.92 | −3.45 −3.50 0.30 | 0.53 | −0.01 |
| Ba86 | 5.96 | −4.20 −0.22 4.22 | 0.46 | 0.01 |

VASP's levels round the last filled one were these, in eV.

```
 spin component 1
 k-point     1 :       0.2300    0.1450    0.2500
  band No.  band energies     occupation
    380       1.6138      1.00000
    381       2.4296      1.00000
    382       2.5299      1.00000
    383       2.6095      1.00000
    384       2.6790      1.00000
    385       2.7165      1.00000
    386       3.5324      0.00000
    387       3.6471      0.00000
    388       3.6983      0.00000
    389       3.8873      0.00000
    390       3.9822      0.00000
    391       3.9918      0.00000
 spin component 2
 k-point     1 :       0.2300    0.1450    0.2500
  band No.  band energies     occupation
    375       1.2198      1.00000
    376       1.2614      1.00000
    377       1.2855      1.00000
    378       1.3816      1.00000
    379       1.4003      1.00000
    380       1.5683      1.00000
    381       3.7399      0.00000
    382       3.7652      0.00000
    383       3.8896      0.00000
    384       3.9274      0.00000
    385       3.9962      0.00000
    386       4.0629      0.00000
```

The mean potential at the atoms differs from the perfect cell's so that −0.001 eV is added to each, and the perfect cell's highest filled level, 2.770 eV, is taken away. The shares are from VASP's projections on the atoms.

| Spin | Band | Level (eV) | Filling | Atoms spanned | Largest shares |
|---|---|---|---|---|---|
| up | 385 | −0.06 | 1.00 | 5.2 | V20 31%, V17 26%, V24 15% |
| up | 386 | 0.76 | 0.00 | 6.8 | V18 23%, V19 22%, V22 16% |
| down | 380 | −1.20 | 1.00 | 11.9 | N2 20%, N5 15%, Se43 9% |
| down | 381 | 0.97 | 0.00 | 7.1 | V19 25%, V22 19%, V18 17% |

VASP's potentials at the atoms were these, in eV.

```
       1 -67.6628       2 -67.9182       3 -67.9633       4 -67.9389       5 -67.8219
       6 -68.0336       7 -68.2124       8 -67.7283       9 -67.6683      10 -68.0992
      11 -68.0318      12 -68.3506      13 -67.9672      14 -68.1355      15 -68.5109
      16 -67.7225      17 -55.2576      18 -55.6332      19 -55.9472      20 -55.2932
      21 -55.3440      22 -56.2996      23 -55.6422      24 -55.5399      25 -59.0301
      26 -59.3299      27 -59.4217      28 -58.9159      29 -58.8388      30 -58.9706
      31 -58.8061      32 -58.9857      33 -58.9856      34 -59.5976      35 -59.3091
      36 -59.0071      37 -58.8245      38 -59.0246      39 -58.8337      40 -59.0286
      41 -58.9647      42 -59.0627      43 -59.2526      44 -58.9589      45 -58.9267
      46 -58.9802      47 -58.8036      48 -58.9926      49 -58.9465      50 -59.4386
      51 -59.3642      52 -59.0377      53 -58.8169      54 -58.9931      55 -58.8058
      56 -58.9589      57 -59.2368      58 -42.3350      59 -41.9696      60 -41.9932
      61 -42.3251      62 -42.1602      63 -41.8582      64 -42.1489      65 -41.9339
      66 -41.8928      67 -42.0087      68 -42.3232      69 -41.9831      70 -41.9928
      71 -42.3725      72 -42.0755      73 -42.0296      74 -42.0347      75 -42.0549
      76 -42.0041      77 -42.1199      78 -41.9036      79 -41.9750      80 -41.9583
      81 -42.1320      82 -41.9984      83 -41.8034      84 -41.8392      85 -42.0490
      86 -41.9974      87 -42.0457      88 -42.2930      89 -41.9803      90 -41.9347
      91 -42.3238      92 -42.1942      93 -42.1530      94 -42.0458      95 -41.9312
      96 -41.7428      97 -42.1098
```

The point-charge model gives +0.105 eV for the images. Beyond 6.66 Å the 54 far atoms' potentials differ from the model's by −0.033 V, with a scatter of 0.112 V. So E_corr = 0.105 − (+1)(−0.033) = +0.138 eV.

E_defect − E_perfect = −1939.0449 − (−1921.0427) = −18.002 eV.

With the second sampling of k the same atoms gave this.

```
   1 F= -.19391956E+04 E0= -.19391956E+04  d E =-.536619E-15  mag=     5.0000
```

There the difference is −1939.1956 − (−1921.2049) = −17.991 eV. The error bar is √(0.011² + 0.112² + 0.001²), which is rounded to 0.11 eV.

Against the pure elements, with E_F = 0, E_f = −18.002 + (0.138) − (−14.159) + (+1)(2.756) = −0.95 ± 0.11 eV. It becomes −0.95 − (−2.07) = 1.12 eV when N-rich and −0.95 − (−4.39) = 3.44 eV when N-poor.

##### Charge 0

VASP printed this energy after each step of the relaxation, in eV, and then these last iterations.

```
   1 F= -.19348282E+04 E0= -.19348282E+04  d E =-.232847E-24  mag=     5.9998
   1 F= -.19353518E+04 E0= -.19353518E+04  d E =-.193535E+04  mag=     6.0000
   2 F= -.19355477E+04 E0= -.19355477E+04  d E =-.193555E+04  mag=     6.0000
   3 F= -.19356581E+04 E0= -.19356581E+04  d E =-.193566E+04  mag=     6.0000
   4 F= -.19357335E+04 E0= -.19357335E+04  d E =-.193573E+04  mag=     6.0000
   5 F= -.19357902E+04 E0= -.19357902E+04  d E =-.193579E+04  mag=     6.0000
   6 F= -.19358137E+04 E0= -.19358137E+04  d E =-.193581E+04  mag=     6.0000
   7 F= -.19358342E+04 E0= -.19358342E+04  d E =-.193583E+04  mag=     6.0000
   8 F= -.19358492E+04 E0= -.19358492E+04  d E =-.193585E+04  mag=     6.0000
   9 F= -.19358618E+04 E0= -.19358618E+04  d E =-.193586E+04  mag=     6.0000
  10 F= -.19358684E+04 E0= -.19358684E+04  d E =-.193587E+04  mag=     6.0000
  11 F= -.19358725E+04 E0= -.19358725E+04  d E =-.193587E+04  mag=     6.0000
  12 F= -.19358749E+04 E0= -.19358749E+04  d E =-.193587E+04  mag=     6.0000
  13 F= -.19358763E+04 E0= -.19358763E+04  d E =-.193588E+04  mag=     6.0000
  14 F= -.19358776E+04 E0= -.19358776E+04  d E =-.193588E+04  mag=     6.0000
  15 F= -.19358784E+04 E0= -.19358784E+04  d E =-.193588E+04  mag=     6.0000
  16 F= -.19358790E+04 E0= -.19358790E+04  d E =-.193588E+04  mag=     6.0000
  17 F= -.19358795E+04 E0= -.19358795E+04  d E =-.193588E+04  mag=     6.0000
  18 F= -.19358798E+04 E0= -.19358798E+04  d E =-.193588E+04  mag=     6.0000
   1 F= -.19358803E+04 E0= -.19358803E+04  d E =-.436814E-43  mag=     6.0000

       N       E                     dE             d eps       ncg     rms          rms(c)
...
DAV:   3    -0.193589666229E+04    0.24052E-01   -0.28303E-02  1736   0.398E-01    0.603E-01
DAV:   4    -0.193587984383E+04    0.16818E-01   -0.73929E-02  1768   0.559E-01    0.235E-01
DAV:   5    -0.193588116961E+04   -0.13258E-02   -0.20284E-02  1856   0.235E-01    0.250E-01
DAV:   6    -0.193588061354E+04    0.55607E-03   -0.35035E-03  1808   0.990E-02    0.152E-01
DAV:   7    -0.193588040605E+04    0.20749E-03   -0.84070E-04  1272   0.626E-02    0.115E-01
DAV:   8    -0.193588028600E+04    0.12005E-03   -0.25664E-04   920   0.441E-02
   1 F= -.19358803E+04 E0= -.19358803E+04  d E =-.436814E-43  mag=     6.0000

  free  energy   TOTEN  =     -1935.88028600 eV
  energy  without entropy=    -1935.88028600  energy(sigma->0) =    -1935.88028600
```

It has 2 holes more than the nominal charges would give. It started from PET-MAD's structure, with the bonds round one or two ions bent to hold the extra charge, slightly shaken. In 20 steps F fell by 1.05 eV, E0 ended at −1935.8803 eV, and the largest force ended at 0.034 eV/Å. The cell's moment is 6.00 μB, against 8.00 without the defect. The relaxation and the second sampling of k took 92 min of wall time on 16 CPU cores.

Its atoms are N 1 to 16, V 17 to 24, Se 25 to 57 and Ba 58 to 97. These are the relaxed atoms nearest to the defect, and any others that moved far, with the moments that VASP found in their spheres.

| Atom | From the defect (Å) | Offset x, y, z (Å) | Moved (Å) | Moment (μB) |
|---|---|---|---|---|
| Se57 (the defect's) | 0.00 | 0.00 0.00 0.00 |  | −0.01 |
| V22 | 2.42 | −0.25 −0.49 2.36 | 0.65 | 0.11 |
| Ba84 | 2.95 | −0.28 −0.21 −2.92 | 0.47 | 0.00 |
| N12 | 3.05 | −1.67 −1.37 2.15 | 2.37 | −0.03 |
| N2 | 3.15 | 0.75 1.62 2.59 | 0.34 | −0.04 |
| Ba65 | 3.21 | −0.09 3.20 0.28 | 0.05 | 0.00 |
| Ba92 | 3.30 | 3.21 −0.23 0.75 | 0.10 | 0.00 |
| N15 | 3.35 | 1.01 −1.75 2.67 | 0.26 | −0.05 |
| Ba85 | 3.37 | −0.31 −3.34 0.37 | 0.28 | 0.01 |
| Ba82 | 3.58 | −3.52 −0.34 0.56 | 0.30 | 0.02 |
| Se49 | 4.03 | 3.08 −0.25 −2.59 | 0.14 | 0.00 |
| Se30 | 4.20 | −0.22 3.03 −2.90 | 0.03 | 0.00 |
| Se26 | 4.38 | −3.21 2.89 0.74 | 0.06 | 0.00 |
| Se46 | 4.46 | −0.24 −3.45 −2.83 | 0.08 | 0.00 |
| Se43 | 4.79 | −1.12 −0.03 4.66 | 0.84 | −0.01 |
| Se42 | 5.01 | −3.50 −3.56 0.39 | 0.48 | −0.01 |
| Ba86 | 6.11 | −4.34 −0.17 4.30 | 0.39 | 0.01 |

VASP's levels round the last filled one were these, in eV.

```
 spin component 1
 k-point     1 :       0.2300    0.1450    0.2500
  band No.  band energies     occupation
    381       2.4422      1.00000
    382       2.5639      1.00000
    383       2.6120      1.00000
    384       2.6714      1.00000
    385       2.7423      1.00000
    386       2.7944      1.00000
    387       3.5951      0.00000
    388       3.7362      0.00000
    389       3.8680      0.00000
    390       3.9447      0.00000
    391       3.9785      0.00000
    392       4.0211      0.00000
 spin component 2
 k-point     1 :       0.2300    0.1450    0.2500
  band No.  band energies     occupation
    375       1.2595      1.00000
    376       1.3187      1.00000
    377       1.3375      1.00000
    378       1.4363      1.00000
    379       1.5731      1.00000
    380       1.6308      1.00000
    381       3.7829      0.00000
    382       3.8537      0.00000
    383       3.8957      0.00000
    384       3.9709      0.00000
    385       4.0640      0.00000
    386       4.1432      0.00000
```

The mean potential at the atoms differs from the perfect cell's so that −0.023 eV is added to each, and the perfect cell's highest filled level, 2.770 eV, is taken away. The shares are from VASP's projections on the atoms.

| Spin | Band | Level (eV) | Filling | Atoms spanned | Largest shares |
|---|---|---|---|---|---|
| up | 386 | 0.00 | 1.00 | 6 | V24 30%, V21 19%, V18 17% |
| up | 387 | 0.80 | 0.00 | 3.7 | V22 39%, V23 34% |
| down | 380 | −1.16 | 1.00 | 12.1 | N2 17%, Se43 12%, Se57 12% |
| down | 381 | 0.99 | 0.00 | 5.8 | V22 37%, V23 19% |

E_defect − E_perfect = −1935.8803 − (−1921.0427) = −14.838 eV.

With the second sampling of k the same atoms gave this.

```
   1 F= -.19360223E+04 E0= -.19360223E+04  d E =-.823563E-15  mag=     6.0000
```

There the difference is −1936.0223 − (−1921.2049) = −14.817 eV. The error bar is √(0.020² + 0.001²), which is rounded to 0.02 eV.

Against the pure elements, with E_F = 0, E_f = −14.838 − (−14.159) = −0.68 ± 0.02 eV. It becomes −0.68 − (−2.07) = 1.40 eV when N-rich and −0.68 − (−4.39) = 3.71 eV when N-poor.

##### Charge −1

VASP printed this energy after each step of the relaxation, in eV, and then these last iterations.

```
   1 F= -.19316939E+04 E0= -.19316939E+04  d E =-.722681E-29  mag=     7.0005
   1 F= -.19322246E+04 E0= -.19322246E+04  d E =-.193222E+04  mag=     7.0002
   2 F= -.19324408E+04 E0= -.19324408E+04  d E =-.193244E+04  mag=     7.0001
   3 F= -.19325490E+04 E0= -.19325490E+04  d E =-.193255E+04  mag=     7.0003
   4 F= -.19326057E+04 E0= -.19326057E+04  d E =-.193261E+04  mag=     7.0000
   5 F= -.19326572E+04 E0= -.19326572E+04  d E =-.193266E+04  mag=     6.9999
   6 F= -.19326775E+04 E0= -.19326775E+04  d E =-.193268E+04  mag=     7.0002
   7 F= -.19327013E+04 E0= -.19327013E+04  d E =-.193270E+04  mag=     6.9999
   8 F= -.19327165E+04 E0= -.19327165E+04  d E =-.193272E+04  mag=     7.0001
   9 F= -.19327285E+04 E0= -.19327285E+04  d E =-.193273E+04  mag=     7.0003
  10 F= -.19327374E+04 E0= -.19327374E+04  d E =-.193274E+04  mag=     7.0002
  11 F= -.19327434E+04 E0= -.19327434E+04  d E =-.193274E+04  mag=     7.0000
  12 F= -.19327488E+04 E0= -.19327488E+04  d E =-.193275E+04  mag=     7.0001
  13 F= -.19327543E+04 E0= -.19327543E+04  d E =-.193275E+04  mag=     7.0000
  14 F= -.19327588E+04 E0= -.19327588E+04  d E =-.193276E+04  mag=     6.9999
  15 F= -.19327621E+04 E0= -.19327621E+04  d E =-.193276E+04  mag=     7.0001
  16 F= -.19327642E+04 E0= -.19327642E+04  d E =-.193276E+04  mag=     7.0000
  17 F= -.19327663E+04 E0= -.19327663E+04  d E =-.193277E+04  mag=     7.0001
  18 F= -.19327661E+04 E0= -.19327661E+04  d E =-.193277E+04  mag=     7.0000
  19 F= -.19327672E+04 E0= -.19327672E+04  d E =-.193277E+04  mag=     7.0000
  20 F= -.19327682E+04 E0= -.19327682E+04  d E =-.193277E+04  mag=     6.9999
  21 F= -.19327684E+04 E0= -.19327684E+04  d E =-.193277E+04  mag=     7.0000
   1 F= -.19327692E+04 E0= -.19327692E+04  d E =-.179886E-12  mag=     7.0000

       N       E                     dE             d eps       ncg     rms          rms(c)
...
DAV:   6    -0.193277062618E+04    0.24714E-02   -0.20453E-02  2376   0.240E-01    0.312E-01
DAV:   7    -0.193277014066E+04    0.48551E-03   -0.87997E-03  1888   0.163E-01    0.219E-01
DAV:   8    -0.193276983056E+04    0.31011E-03   -0.15137E-03  1440   0.837E-02    0.178E-01
DAV:   9    -0.193276949204E+04    0.33852E-03   -0.18855E-03  1496   0.716E-02    0.129E-01
DAV:  10    -0.193276923784E+04    0.25420E-03   -0.81371E-04  1248   0.782E-02    0.544E-02
DAV:  11    -0.193276921917E+04    0.18676E-04   -0.42300E-04   992   0.402E-02
   1 F= -.19327692E+04 E0= -.19327692E+04  d E =-.179886E-12  mag=     7.0000

  free  energy   TOTEN  =     -1932.76921917 eV
  energy  without entropy=    -1932.76921917  energy(sigma->0) =    -1932.76921917
```

It has 1 hole more than the nominal charges would give. It started from PET-MAD's structure, with the bonds round one or two ions bent to hold the extra charge, slightly shaken. In 23 steps F fell by 1.08 eV, E0 ended at −1932.7692 eV, and the largest force ended at 0.060 eV/Å. The cell's moment is 7.00 μB, against 8.00 without the defect. The relaxation and the second sampling of k took 180 min of wall time on 16 CPU cores.

Its atoms are N 1 to 16, V 17 to 24, Se 25 to 57 and Ba 58 to 97. These are the relaxed atoms nearest to the defect, and any others that moved far, with the moments that VASP found in their spheres.

| Atom | From the defect (Å) | Offset x, y, z (Å) | Moved (Å) | Moment (μB) |
|---|---|---|---|---|
| Se57 (the defect's) | 0.00 | 0.00 0.00 0.00 |  | −0.01 |
| V22 | 2.46 | −0.39 −0.31 2.41 | 0.68 | 1.07 |
| Ba84 | 2.91 | −0.32 −0.16 −2.89 | 0.44 | 0.00 |
| N2 | 3.18 | 0.68 1.67 2.62 | 0.38 | −0.06 |
| N12 | 3.18 | −1.92 −1.05 2.30 | 2.49 | −0.16 |
| Ba65 | 3.22 | −0.14 3.21 0.31 | 0.06 | 0.00 |
| Ba92 | 3.26 | 3.17 −0.23 0.76 | 0.12 | 0.01 |
| Ba85 | 3.27 | −0.32 −3.23 0.41 | 0.27 | 0.01 |
| N15 | 3.32 | 0.90 −1.78 2.65 | 0.27 | −0.11 |
| Ba82 | 3.63 | −3.59 −0.27 0.51 | 0.37 | 0.01 |
| Se49 | 4.02 | 3.07 −0.20 −2.59 | 0.15 | 0.00 |
| Se30 | 4.23 | −0.25 3.09 −2.87 | 0.05 | 0.00 |
| Se46 | 4.42 | −0.27 −3.41 −2.80 | 0.10 | 0.00 |
| Se26 | 4.46 | −3.27 2.95 0.70 | 0.09 | −0.01 |
| Se43 | 4.94 | −1.01 0.00 4.84 | 1.04 | −0.01 |
| Se42 | 4.98 | −3.50 −3.51 0.42 | 0.46 | −0.01 |
| Ba86 | 5.95 | −4.19 −0.16 4.22 | 0.59 | 0.01 |

VASP's levels round the last filled one were these, in eV.

```
 spin component 1
 k-point     1 :       0.2300    0.1450    0.2500
  band No.  band energies     occupation
    382       2.5818      1.00000
    383       2.6489      1.00000
    384       2.6610      1.00000
    385       2.7205      1.00000
    386       2.7607      1.00000
    387       2.8238      1.00000
    388       3.7767      0.00000
    389       3.9025      0.00000
    390       3.9175      0.00000
    391       3.9682      0.00000
    392       4.0395      0.00000
    393       4.1577      0.00000
 spin component 2
 k-point     1 :       0.2300    0.1450    0.2500
  band No.  band energies     occupation
    375       1.2994      1.00000
    376       1.3488      1.00000
    377       1.4074      1.00000
    378       1.5147      1.00000
    379       1.6566      1.00000
    380       1.8874      1.00000
    381       3.8464      0.00000
    382       3.8958      0.00000
    383       3.9416      0.00000
    384       4.0808      0.00000
    385       4.1540      0.00000
    386       4.1997      0.00000
```

The mean potential at the atoms differs from the perfect cell's so that −0.049 eV is added to each, and the perfect cell's highest filled level, 2.770 eV, is taken away. The shares are from VASP's projections on the atoms.

| Spin | Band | Level (eV) | Filling | Atoms spanned | Largest shares |
|---|---|---|---|---|---|
| up | 387 | 0.01 | 1.00 | 5.4 | V24 35%, V21 22%, V20 8% |
| up | 388 | 0.96 | 0.00 | 44 | V22 6%, V23 5%, V19 5% |
| down | 380 | −0.93 | 1.00 | 8.7 | Se43 21%, N12 20%, Se57 12% |
| down | 381 | 1.03 | 0.00 | 48.3 | Ba61 4%, Ba71 4%, Ba81 4% |

VASP's potentials at the atoms were these, in eV.

```
       1 -67.6049       2 -67.7488       3 -67.9340       4 -67.6461       5 -67.7025
       6 -67.9058       7 -68.0307       8 -67.6320       9 -67.5530      10 -67.9468
      11 -67.9216      12 -67.7053      13 -67.5665      14 -67.9879      15 -67.8391
      16 -67.5892      17 -55.1827      18 -55.2295      19 -55.6843      20 -55.1839
      21 -55.1327      22 -55.1772      23 -55.3132      24 -55.2027      25 -59.1049
      26 -59.2928      27 -59.2981      28 -58.9518      29 -58.9349      30 -59.0409
      31 -58.9318      32 -59.0792      33 -59.0830      34 -59.4872      35 -59.2616
      36 -59.0815      37 -58.9405      38 -59.1292      39 -58.9444      40 -59.1112
      41 -59.0563      42 -59.0964      43 -58.8769      44 -58.9848      45 -59.0264
      46 -59.0699      47 -58.9266      48 -59.0433      49 -58.9890      50 -59.3143
      51 -59.2329      52 -59.0661      53 -58.9197      54 -59.0929      55 -58.9182
      56 -58.9863      57 -58.8498      58 -42.3481      59 -42.0529      60 -42.1284
      61 -42.4279      62 -42.1223      63 -41.7720      64 -42.1312      65 -41.7870
      66 -41.8870      67 -42.0852      68 -42.3851      69 -42.1192      70 -42.1340
      71 -42.4901      72 -42.0856      73 -42.1033      74 -42.1054      75 -42.0260
      76 -41.9895      77 -42.1661      78 -41.7823      79 -42.1241      80 -42.0817
      81 -42.2745      82 -41.8042      83 -41.8038      84 -41.7615      85 -41.9565
      86 -41.8906      87 -42.0876      88 -42.3027      89 -42.1010      90 -42.0207
      91 -42.4143      92 -42.1018      93 -42.0414      94 -42.0924      95 -41.9224
      96 -41.6586      97 -42.1095
```

The point-charge model gives +0.105 eV for the images. Beyond 6.66 Å the 54 far atoms' potentials differ from the model's by −0.070 V, with a scatter of 0.106 V. So E_corr = 0.105 − (−1)(−0.070) = +0.035 eV.

E_defect − E_perfect = −1932.7692 − (−1921.0427) = −11.727 eV.

With the second sampling of k the same atoms gave this.

```
   1 F= -.19328851E+04 E0= -.19328851E+04  d E =-.277205E-20  mag=     7.0000
```

There the difference is −1932.8851 − (−1921.2049) = −11.680 eV. The error bar is √(0.046² + 0.106² + 0.001²), which is rounded to 0.12 eV.

Against the pure elements, with E_F = 0, E_f = −11.727 + (0.035) − (−14.159) + (−1)(2.756) = −0.29 ± 0.12 eV. It becomes −0.29 − (−2.07) = 1.79 eV when N-rich and −0.29 − (−4.39) = 4.10 eV when N-poor.

##### Charge −2

VASP printed this energy after each step of the relaxation, in eV, and then these last iterations.

```
   1 F= -.19280104E+04 E0= -.19280104E+04  d E =-.528967E-07  mag=     8.0000
   1 F= -.19285851E+04 E0= -.19285851E+04  d E =-.192859E+04  mag=     8.0000
   2 F= -.19287472E+04 E0= -.19287472E+04  d E =-.192875E+04  mag=     8.0000
   3 F= -.19288236E+04 E0= -.19288236E+04  d E =-.192882E+04  mag=     8.0000
   4 F= -.19288695E+04 E0= -.19288695E+04  d E =-.192887E+04  mag=     8.0000
   5 F= -.19289094E+04 E0= -.19289094E+04  d E =-.192891E+04  mag=     8.0000
   6 F= -.19289315E+04 E0= -.19289315E+04  d E =-.192893E+04  mag=     8.0000
   7 F= -.19289521E+04 E0= -.19289521E+04  d E =-.192895E+04  mag=     8.0000
   8 F= -.19289653E+04 E0= -.19289653E+04  d E =-.192897E+04  mag=     8.0000
   9 F= -.19289761E+04 E0= -.19289761E+04  d E =-.192898E+04  mag=     8.0000
  10 F= -.19289857E+04 E0= -.19289857E+04  d E =-.192899E+04  mag=     8.0000
  11 F= -.19289933E+04 E0= -.19289933E+04  d E =-.192899E+04  mag=     8.0000
  12 F= -.19289987E+04 E0= -.19289987E+04  d E =-.192900E+04  mag=     8.0000
  13 F= -.19290035E+04 E0= -.19290035E+04  d E =-.192900E+04  mag=     8.0000
  14 F= -.19290071E+04 E0= -.19290071E+04  d E =-.192901E+04  mag=     8.0000
  15 F= -.19290112E+04 E0= -.19290112E+04  d E =-.192901E+04  mag=     8.0000
  16 F= -.19290138E+04 E0= -.19290138E+04  d E =-.192901E+04  mag=     8.0000
  17 F= -.19290136E+04 E0= -.19290136E+04  d E =-.192901E+04  mag=     8.0000
  18 F= -.19290158E+04 E0= -.19290158E+04  d E =-.192902E+04  mag=     8.0000
  19 F= -.19290171E+04 E0= -.19290171E+04  d E =-.192902E+04  mag=     8.0000
   1 F= -.19290186E+04 E0= -.19290186E+04  d E =-.302992E-10  mag=     8.0000

       N       E                     dE             d eps       ncg     rms          rms(c)
...
DAV:   3    -0.192906321542E+04    0.73152E-01   -0.95900E-02  1696   0.691E-01    0.103E+00
DAV:   4    -0.192901652856E+04    0.46687E-01   -0.23376E-01  1808   0.962E-01    0.422E-01
DAV:   5    -0.192902072366E+04   -0.41951E-02   -0.53560E-02  1824   0.379E-01    0.430E-01
DAV:   6    -0.192901944793E+04    0.12757E-02   -0.95390E-03  2312   0.166E-01    0.277E-01
DAV:   7    -0.192901881336E+04    0.63457E-03   -0.47257E-03  1792   0.133E-01    0.186E-01
DAV:   8    -0.192901864574E+04    0.16762E-03   -0.16404E-03  1472   0.825E-02
   1 F= -.19290186E+04 E0= -.19290186E+04  d E =-.302992E-10  mag=     8.0000

  free  energy   TOTEN  =     -1929.01864574 eV
  energy  without entropy=    -1929.01864574  energy(sigma->0) =    -1929.01864574
```

At this charge every ion could keep its nominal one. It started from PET-MAD's structure, slightly shaken. In 21 steps F fell by 1.01 eV, E0 ended at −1929.0186 eV, and the largest force ended at 0.118 eV/Å. The cell's moment is 8.00 μB, against 8.00 without the defect. The relaxation and the second sampling of k took 106 min of wall time on 16 CPU cores.

Its atoms are N 1 to 16, V 17 to 24, Se 25 to 57 and Ba 58 to 97. These are the relaxed atoms nearest to the defect, and any others that moved far, with the moments that VASP found in their spheres.

| Atom | From the defect (Å) | Offset x, y, z (Å) | Moved (Å) | Moment (μB) |
|---|---|---|---|---|
| Se57 (the defect's) | 0.00 | 0.00 0.00 0.00 |  | −0.02 |
| V22 | 2.47 | −0.34 −0.34 2.42 | 0.72 | 1.32 |
| Ba84 | 2.90 | −0.21 −0.18 −2.89 | 0.44 | 0.00 |
| N12 | 3.20 | −1.87 −1.14 2.33 | 2.56 | −0.18 |
| Ba65 | 3.20 | −0.06 3.18 0.34 | 0.10 | 0.01 |
| N2 | 3.22 | 0.84 1.67 2.62 | 0.36 | −0.07 |
| Ba85 | 3.27 | −0.24 −3.23 0.43 | 0.30 | 0.02 |
| Ba92 | 3.28 | 3.18 −0.24 0.76 | 0.20 | 0.01 |
| N15 | 3.33 | 1.02 −1.78 2.63 | 0.25 | −0.16 |
| Ba82 | 3.53 | −3.47 −0.29 0.52 | 0.36 | 0.02 |
| Se49 | 4.09 | 3.15 −0.21 −2.60 | 0.15 | 0.00 |
| Se30 | 4.20 | −0.14 3.07 −2.86 | 0.04 | 0.00 |
| Se46 | 4.42 | −0.18 −3.42 −2.80 | 0.11 | 0.00 |
| Se26 | 4.42 | −3.23 2.96 0.63 | 0.18 | 0.00 |
| Se43 | 4.92 | −0.90 −0.01 4.84 | 1.04 | −0.02 |
| Se42 | 4.95 | −3.44 −3.54 0.40 | 0.49 | −0.01 |
| Ba86 | 5.85 | −4.07 −0.18 4.20 | 0.62 | 0.01 |

VASP's levels round the last filled one were these, in eV.

```
 spin component 1
 k-point     1 :       0.2300    0.1450    0.2500
  band No.  band energies     occupation
    383       2.6765      1.00000
    384       2.7226      1.00000
    385       2.7575      1.00000
    386       2.8071      1.00000
    387       2.8468      1.00000
    388       3.6460      1.00000
    389       3.8237      0.00000
    390       3.8852      0.00000
    391       3.9449      0.00000
    392       4.0170      0.00000
    393       4.1345      0.00000
    394       4.1720      0.00000
 spin component 2
 k-point     1 :       0.2300    0.1450    0.2500
  band No.  band energies     occupation
    375       1.3322      1.00000
    376       1.3843      1.00000
    377       1.4380      1.00000
    378       1.5378      1.00000
    379       1.6887      1.00000
    380       1.8865      1.00000
    381       3.8309      0.00000
    382       3.8939      0.00000
    383       3.9211      0.00000
    384       4.0895      0.00000
    385       4.1689      0.00000
    386       4.2012      0.00000
```

The mean potential at the atoms differs from the perfect cell's so that −0.061 eV is added to each, and the perfect cell's highest filled level, 2.770 eV, is taken away. The shares are from VASP's projections on the atoms.

| Spin | Band | Level (eV) | Filling | Atoms spanned | Largest shares |
|---|---|---|---|---|---|
| up | 388 | 0.81 | 1.00 | 9 | V22 28%, V23 15%, V19 7% |
| up | 389 | 0.99 | 0.00 | 33.1 | V22 11%, V19 6%, V23 6% |
| down | 380 | −0.95 | 1.00 | 8.2 | N12 23%, Se43 20%, Se57 11% |
| down | 381 | 1.00 | 0.00 | 45.8 | Ba61 4%, Ba71 4%, Ba81 4% |

VASP's potentials at the atoms were these, in eV.

```
       1 -67.5835       2 -67.6713       3 -67.9056       4 -67.6153       5 -67.6268
       6 -67.8823       7 -67.9518       8 -67.5803       9 -67.5115      10 -67.8865
      11 -67.8967      12 -67.4728      13 -67.4708      14 -67.9636      15 -67.7258
      16 -67.5685      17 -55.1627      18 -55.1671      19 -55.5532      20 -55.1088
      21 -55.1266      22 -54.8440      23 -55.1112      24 -55.1743      25 -59.1239
      26 -59.2501      27 -59.2808      28 -58.9856      29 -58.9815      30 -59.0633
      31 -58.9712      32 -59.1091      33 -59.1010      34 -59.4596      35 -59.2232
      36 -59.1074      37 -58.9890      38 -59.1516      39 -58.9856      40 -59.1382
      41 -59.0615      42 -59.0750      43 -58.8710      44 -59.0145      45 -59.0829
      46 -59.0972      47 -58.9727      48 -59.0738      49 -59.0415      50 -59.2864
      51 -59.2049      52 -59.1039      53 -58.9729      54 -59.1260      55 -58.9701
      56 -59.0094      57 -58.8577      58 -42.3705      59 -42.1053      60 -42.1799
      61 -42.4113      62 -42.0972      63 -41.7868      64 -42.1398      65 -41.7560
      66 -41.8444      67 -42.1227      68 -42.3925      69 -42.1604      70 -42.1691
      71 -42.4904      72 -42.0507      73 -42.0808      74 -42.1147      75 -41.9509
      76 -41.9443      77 -42.1742      78 -41.7999      79 -42.1710      80 -42.1350
      81 -42.2706      82 -41.7346      83 -41.7471      84 -41.7734      85 -41.8892
      86 -41.8510      87 -42.1147      88 -42.3167      89 -42.1698      90 -42.0883
      91 -42.4322      92 -42.1330      93 -42.0308      94 -42.1570      95 -41.8849
      96 -41.5790      97 -42.1297
```

The point-charge model gives +0.420 eV for the images. Beyond 6.66 Å the 55 far atoms' potentials differ from the model's by −0.093 V, with a scatter of 0.110 V. So E_corr = 0.420 − (−2)(−0.093) = +0.234 eV.

E_defect − E_perfect = −1929.0186 − (−1921.0427) = −7.976 eV.

With the second sampling of k the same atoms gave this.

```
   1 F= -.19291450E+04 E0= -.19291450E+04  d E =-.278276E-11  mag=     7.9999
```

There the difference is −1929.1450 − (−1921.2049) = −7.940 eV. The error bar is √(0.036² + 0.221² + 0.005²), which is rounded to 0.23 eV.

Against the pure elements, with E_F = 0, E_f = −7.976 + (0.234) − (−14.159) + (−2)(2.756) = 0.91 ± 0.23 eV. It becomes 0.91 − (−2.07) = 2.98 eV when N-rich and 0.91 − (−4.39) = 5.30 eV when N-poor.

##### Its transition levels

Its lowest states cross where E_F = (−0.68 − (−0.95))/1 = 0.27 eV, from +1 to 0 and E_F = (−0.29 − (−0.68))/1 = 0.39 eV, from 0 to −1.

#### The Se-on-N antisite, on site N1

##### Charge +1

VASP printed this energy after each step of the relaxation, in eV, and then these last iterations.

```
   1 F= -.19238677E+04 E0= -.19238677E+04  d E =-.480532E-19  mag=     8.0000
   1 F= -.19268014E+04 E0= -.19268014E+04  d E =-.192680E+04  mag=     8.0000
   2 F= -.19297390E+04 E0= -.19297390E+04  d E =-.192974E+04  mag=     8.0000
   3 F= -.19302327E+04 E0= -.19302327E+04  d E =-.193023E+04  mag=     8.0000
   4 F= -.19304792E+04 E0= -.19304792E+04  d E =-.193048E+04  mag=     8.0000
   5 F= -.19305177E+04 E0= -.19305177E+04  d E =-.193052E+04  mag=     8.0000
   6 F= -.19305632E+04 E0= -.19305632E+04  d E =-.193056E+04  mag=     8.0000
   7 F= -.19305888E+04 E0= -.19305888E+04  d E =-.193059E+04  mag=     8.0000
   8 F= -.19306094E+04 E0= -.19306094E+04  d E =-.193061E+04  mag=     8.0000
   9 F= -.19306195E+04 E0= -.19306195E+04  d E =-.193062E+04  mag=     8.0000
  10 F= -.19306237E+04 E0= -.19306237E+04  d E =-.193062E+04  mag=     8.0000
  11 F= -.19306262E+04 E0= -.19306262E+04  d E =-.193063E+04  mag=     8.0000
  12 F= -.19306279E+04 E0= -.19306279E+04  d E =-.193063E+04  mag=     8.0000
  13 F= -.19306288E+04 E0= -.19306288E+04  d E =-.193063E+04  mag=     8.0000
  14 F= -.19306298E+04 E0= -.19306298E+04  d E =-.193063E+04  mag=     8.0000
  15 F= -.19306303E+04 E0= -.19306303E+04  d E =-.193063E+04  mag=     8.0000
  16 F= -.19306309E+04 E0= -.19306309E+04  d E =-.193063E+04  mag=     8.0000
  17 F= -.19306310E+04 E0= -.19306310E+04  d E =-.193063E+04  mag=     8.0000
  18 F= -.19306313E+04 E0= -.19306313E+04  d E =-.193063E+04  mag=     8.0000
   1 F= -.19306319E+04 E0= -.19306319E+04  d E =-.226108E-12  mag=     8.0000

       N       E                     dE             d eps       ncg     rms          rms(c)
...
DAV:   3    -0.193064479850E+04    0.18032E-01   -0.20425E-02  1720   0.357E-01    0.512E-01
DAV:   4    -0.193063161107E+04    0.13187E-01   -0.64720E-02  1808   0.545E-01    0.225E-01
DAV:   5    -0.193063296870E+04   -0.13576E-02   -0.17641E-02  1760   0.228E-01    0.245E-01
DAV:   6    -0.193063232628E+04    0.64242E-03   -0.30963E-03  1672   0.978E-02    0.151E-01
DAV:   7    -0.193063199644E+04    0.32984E-03   -0.20512E-03  1592   0.862E-02    0.951E-02
DAV:   8    -0.193063186623E+04    0.13021E-03   -0.55617E-04  1072   0.563E-02
   1 F= -.19306319E+04 E0= -.19306319E+04  d E =-.226108E-12  mag=     8.0000

  free  energy   TOTEN  =     -1930.63186623 eV
  energy  without entropy=    -1930.63186623  energy(sigma->0) =    -1930.63186623
```

At this charge every ion could keep its nominal one. It started from the perfect crystal's positions, slightly shaken. In 20 steps F fell by 6.76 eV, E0 ended at −1930.6319 eV, and the largest force ended at 0.053 eV/Å. The cell's moment is 8.00 μB, against 8.00 without the defect. The relaxation and the second sampling of k took 71 min of wall time on 16 CPU cores.

Its atoms are N 1 to 15, V 16 to 23, Se 24 to 56 and Ba 57 to 96. These are the relaxed atoms nearest to the defect, and any others that moved far, with the moments that VASP found in their spheres.

| Atom | From the defect (Å) | Offset x, y, z (Å) | Moved (Å) | Moment (μB) |
|---|---|---|---|---|
| Se32 (the defect's) | 0.00 | 0.00 0.00 0.00 | 0.41 | −0.03 |
| V18 | 2.37 | −0.44 0.04 −2.32 | 0.38 | 1.70 |
| Ba76 | 3.00 | −0.15 −0.01 3.00 | 0.58 | 0.00 |
| Ba72 | 3.26 | 3.15 −0.05 −0.82 | 0.23 | 0.02 |
| Ba95 | 3.33 | −0.41 −3.30 −0.26 | 0.24 | 0.01 |
| Ba75 | 3.39 | −0.38 3.36 −0.29 | 0.02 | 0.01 |
| N6 | 3.40 | −1.26 1.75 −2.63 | 0.30 | −0.14 |
| N2 | 3.41 | −1.40 −1.55 −2.70 | 0.26 | −0.14 |
| Ba62 | 3.73 | −3.66 −0.04 −0.73 | 0.12 | 0.01 |
| Se36 | 4.08 | 3.24 −0.03 2.49 | 0.06 | 0.00 |
| Se35 | 4.25 | 2.75 3.13 −0.83 | 0.05 | 0.00 |
| Se27 | 4.27 | −3.44 −0.03 2.54 | 0.09 | 0.00 |
| Se34 | 4.28 | 1.31 −0.03 −4.08 | 0.21 | 0.00 |
| Se51 | 4.30 | 2.72 −3.22 −0.84 | 0.08 | −0.01 |

VASP's levels round the last filled one were these, in eV.

```
 spin component 1
 k-point     1 :       0.2300    0.1450    0.2500
  band No.  band energies     occupation
    379       2.5298      1.00000
    380       2.5857      1.00000
    381       2.6491      1.00000
    382       2.6590      1.00000
    383       2.7175      1.00000
    384       2.7655      1.00000
    385       3.6481      0.00000
    386       3.7792      0.00000
    387       3.8624      0.00000
    388       3.8980      0.00000
    389       3.9658      0.00000
    390       3.9875      0.00000
 spin component 2
 k-point     1 :       0.2300    0.1450    0.2500
  band No.  band energies     occupation
    371       1.1688      1.00000
    372       1.2091      1.00000
    373       1.2436      1.00000
    374       1.2966      1.00000
    375       1.3162      1.00000
    376       1.4286      1.00000
    377       3.8345      0.00000
    378       3.8918      0.00000
    379       3.9944      0.00000
    380       4.0851      0.00000
    381       4.1097      0.00000
    382       4.1419      0.00000
```

The mean potential at the atoms differs from the perfect cell's so that −0.026 eV is added to each, and the perfect cell's highest filled level, 2.770 eV, is taken away. The shares are from VASP's projections on the atoms.

| Spin | Band | Level (eV) | Filling | Atoms spanned | Largest shares |
|---|---|---|---|---|---|
| up | 384 | −0.03 | 1.00 | 7.6 | V19 27%, V16 13%, V22 13% |
| up | 385 | 0.85 | 0.00 | 7.2 | V18 30%, V21 17%, V17 13% |
| down | 376 | −1.37 | 1.00 | 22.4 | N15 9%, N8 8%, N10 7% |
| down | 377 | 1.04 | 0.00 | 54.1 | V17 4%, V18 3%, Ba60 3% |

VASP's potentials at the atoms were these, in eV.

```
       1 -67.6515       2 -68.1283       3 -67.9339       4 -67.8560       5 -67.9070
       6 -68.1722       7 -67.6247       8 -67.6893       9 -67.9558      10 -67.9917
      11 -67.7879      12 -67.6744      13 -68.1137      14 -67.9861      15 -67.6401
      16 -55.1906      17 -55.6585      18 -55.0492      19 -55.1869      20 -55.3582
      21 -55.4132      22 -55.2512      23 -55.2584      24 -59.0385      25 -59.3459
      26 -59.4553      27 -59.0097      28 -58.8502      29 -59.0727      30 -58.8456
      31 -59.0359      32 -59.3461      33 -59.0317      34 -59.3384      35 -59.2816
      36 -58.9643      37 -58.8160      38 -59.0049      39 -58.9268      40 -59.0034
      41 -59.0317      42 -59.3186      43 -59.3659      44 -59.0320      45 -58.8333
      46 -59.0295      47 -58.8297      48 -59.0228      49 -59.0214      50 -59.2808
      51 -59.3114      52 -59.0376      53 -58.8089      54 -59.0384      55 -58.8377
      56 -59.0201      57 -42.4028      58 -41.9728      59 -41.9990      60 -42.3404
      61 -42.0098      62 -42.2174      63 -42.1246      64 -42.0644      65 -42.0265
      66 -41.9768      67 -42.3466      68 -41.9652      69 -42.0203      70 -42.2365
      71 -41.9543      72 -42.1895      73 -42.0451      74 -41.8647      75 -42.0115
      76 -41.9971      77 -42.3921      78 -42.0033      79 -41.9908      80 -42.3786
      81 -42.0348      82 -42.0495      83 -42.0776      84 -41.9184      85 -41.9732
      86 -42.0694      87 -42.3446      88 -42.0071      89 -42.0130      90 -42.3761
      91 -41.9872      92 -42.0841      93 -42.0443      94 -41.9360      95 -42.0595
      96 -42.0765
```

The point-charge model gives +0.105 eV for the images. Beyond 6.66 Å the 54 far atoms' potentials differ from the model's by −0.027 V, with a scatter of 0.052 V. So E_corr = 0.105 − (+1)(−0.027) = +0.132 eV.

E_defect − E_perfect = −1930.6319 − (−1921.0427) = −9.589 eV.

With the second sampling of k the same atoms gave this.

```
   1 F= -.19307780E+04 E0= -.19307780E+04  d E =-.740845E-12  mag=     8.0001
```

There the difference is −1930.7780 − (−1921.2049) = −9.573 eV. The error bar is √(0.016² + 0.052² + 0.001²), which is rounded to 0.06 eV.

Against the pure elements, with E_F = 0, E_f = −9.589 + (0.132) − (−14.159) + (−8.919) + (+1)(2.756) = −1.46 ± 0.06 eV. It becomes −1.46 − (−2.07) + (0.12) = 0.73 eV when N-rich and −1.46 − (−4.39) + (−2.20) = 0.73 eV when N-poor.

##### Charge 0

VASP printed this energy after each step of the relaxation, in eV, and then these last iterations.

```
   1 F= -.19265328E+04 E0= -.19265328E+04  d E =-.308014E-33  mag=     9.0008
   1 F= -.19270514E+04 E0= -.19270514E+04  d E =-.192705E+04  mag=     9.0004
   2 F= -.19271338E+04 E0= -.19271338E+04  d E =-.192713E+04  mag=     8.9990
   3 F= -.19271861E+04 E0= -.19271861E+04  d E =-.192719E+04  mag=     8.9994
   4 F= -.19272133E+04 E0= -.19272133E+04  d E =-.192721E+04  mag=     8.9999
   5 F= -.19272257E+04 E0= -.19272257E+04  d E =-.192723E+04  mag=     8.9999
   6 F= -.19272357E+04 E0= -.19272357E+04  d E =-.192724E+04  mag=     9.0005
   7 F= -.19272400E+04 E0= -.19272400E+04  d E =-.192724E+04  mag=     8.9993
   8 F= -.19272436E+04 E0= -.19272436E+04  d E =-.192724E+04  mag=     8.9987
   9 F= -.19272450E+04 E0= -.19272450E+04  d E =-.192724E+04  mag=     8.9986
  10 F= -.19272461E+04 E0= -.19272461E+04  d E =-.192725E+04  mag=     8.9993
  11 F= -.19272467E+04 E0= -.19272467E+04  d E =-.192725E+04  mag=     8.9999
  12 F= -.19272473E+04 E0= -.19272473E+04  d E =-.192725E+04  mag=     9.0011
  13 F= -.19272476E+04 E0= -.19272476E+04  d E =-.192725E+04  mag=     8.9999
   1 F= -.19272480E+04 E0= -.19272480E+04  d E =-.147312E-33  mag=     9.0000

       N       E                     dE             d eps       ncg     rms          rms(c)
...
DAV:   2    -0.192727983857E+04    0.17231E-01   -0.10877E-01  1720   0.666E-01    0.786E-01
DAV:   3    -0.192726043738E+04    0.19401E-01   -0.24687E-02  1760   0.347E-01    0.518E-01
DAV:   4    -0.192724734798E+04    0.13089E-01   -0.57048E-02  1784   0.460E-01    0.189E-01
DAV:   5    -0.192724842489E+04   -0.10769E-02   -0.14500E-02  1824   0.196E-01    0.205E-01
DAV:   6    -0.192724813532E+04    0.28956E-03   -0.24127E-03  1824   0.865E-02    0.129E-01
DAV:   7    -0.192724800640E+04    0.12893E-03   -0.53159E-04  1088   0.512E-02
   1 F= -.19272480E+04 E0= -.19272480E+04  d E =-.147312E-33  mag=     9.0000

  free  energy   TOTEN  =     -1927.24800640 eV
  energy  without entropy=    -1927.24800640  energy(sigma->0) =    -1927.24800640
```

It has 1 electron more than the nominal charges would give. It started from PET-MAD's structure, with the bonds round one or two ions bent to hold the extra charge, slightly shaken. In 15 steps F fell by 0.72 eV, E0 ended at −1927.2480 eV, and the largest force ended at 0.047 eV/Å. The cell's moment is 9.00 μB, against 8.00 without the defect. The relaxation and the second sampling of k took 82 min of wall time on 16 CPU cores.

Its atoms are N 1 to 15, V 16 to 23, Se 24 to 56 and Ba 57 to 96. These are the relaxed atoms nearest to the defect, and any others that moved far, with the moments that VASP found in their spheres.

| Atom | From the defect (Å) | Offset x, y, z (Å) | Moved (Å) | Moment (μB) |
|---|---|---|---|---|
| Se32 (the defect's) | 0.00 | 0.00 0.00 0.00 | 0.50 | −0.02 |
| V18 | 2.40 | −0.30 0.09 −2.38 | 0.43 | 1.91 |
| Ba76 | 2.98 | 0.00 −0.02 2.98 | 0.57 | 0.00 |
| Ba95 | 3.30 | −0.28 −3.28 −0.29 | 0.22 | 0.01 |
| Ba72 | 3.33 | 3.22 −0.05 −0.84 | 0.15 | 0.03 |
| N6 | 3.35 | −1.09 1.76 −2.63 | 0.30 | −0.19 |
| N2 | 3.36 | −1.24 −1.61 −2.68 | 0.25 | −0.17 |
| Ba75 | 3.39 | −0.26 3.37 −0.32 | 0.05 | 0.01 |
| Ba62 | 3.53 | −3.46 −0.07 −0.73 | 0.16 | 0.01 |
| Se36 | 4.18 | 3.37 −0.04 2.47 | 0.05 | 0.00 |
| Se27 | 4.19 | −3.31 −0.04 2.57 | 0.13 | 0.00 |
| Se40 | 4.31 | −0.09 3.22 2.87 | 0.03 | 0.00 |
| Se35 | 4.33 | 2.88 3.13 −0.83 | 0.05 | 0.00 |
| Se56 | 4.35 | −0.09 −3.25 2.89 | 0.06 | 0.00 |

VASP's levels round the last filled one were these, in eV.

```
 spin component 1
 k-point     1 :       0.2300    0.1450    0.2500
  band No.  band energies     occupation
    380       2.6357      1.00000
    381       2.7043      1.00000
    382       2.7193      1.00000
    383       2.7734      1.00000
    384       2.8067      1.00000
    385       3.0183      1.00000
    386       3.7886      0.00000
    387       3.8599      0.00000
    388       3.9082      0.00000
    389       3.9484      0.00000
    390       3.9823      0.00000
    391       4.0836      0.00000
 spin component 2
 k-point     1 :       0.2300    0.1450    0.2500
  band No.  band energies     occupation
    371       1.2292      1.00000
    372       1.2565      1.00000
    373       1.2807      1.00000
    374       1.3328      1.00000
    375       1.3565      1.00000
    376       1.4686      1.00000
    377       3.8322      0.00000
    378       3.8729      0.00000
    379       3.9719      0.00000
    380       4.1003      0.00000
    381       4.1108      0.00000
    382       4.1421      0.00000
```

The mean potential at the atoms differs from the perfect cell's so that −0.051 eV is added to each, and the perfect cell's highest filled level, 2.770 eV, is taken away. The shares are from VASP's projections on the atoms.

| Spin | Band | Level (eV) | Filling | Atoms spanned | Largest shares |
|---|---|---|---|---|---|
| up | 385 | 0.20 | 1.00 | 4.6 | V18 39%, V17 22%, V21 9% |
| up | 386 | 0.97 | 0.00 | 49 | V18 6%, V22 4%, V19 3% |
| down | 376 | −1.35 | 1.00 | 24.6 | N8 8%, N1 6%, N15 6% |
| down | 377 | 1.01 | 0.00 | 53.3 | Ba57 3%, Ba60 3%, Ba67 3% |

E_defect − E_perfect = −1927.2480 − (−1921.0427) = −6.205 eV.

With the second sampling of k the same atoms gave this.

```
   1 F= -.19273980E+04 E0= -.19273980E+04  d E =-.699462E-12  mag=     9.0001
```

There the difference is −1927.3981 − (−1921.2049) = −6.193 eV. The error bar is √(0.012² + 0.001²), which is rounded to 0.01 eV.

Against the pure elements, with E_F = 0, E_f = −6.205 − (−14.159) + (−8.919) = −0.97 ± 0.01 eV. It becomes −0.97 − (−2.07) + (0.12) = 1.22 eV when N-rich and −0.97 − (−4.39) + (−2.20) = 1.22 eV when N-poor.

##### Charge −1

VASP printed this energy after each step of the relaxation, in eV, and then these last iterations.

```
   1 F= -.19126695E+04 E0= -.19126695E+04  d E =-.205860E-04  mag=     8.0007
   1 F= -.19167382E+04 E0= -.19167381E+04  d E =-.191674E+04  mag=     7.2601
   2 F= -.19212282E+04 E0= -.19212282E+04  d E =-.192123E+04  mag=     8.1479
   3 F= -.19223918E+04 E0= -.19223916E+04  d E =-.192239E+04  mag=     7.9924
   4 F= -.19229232E+04 E0= -.19229230E+04  d E =-.192292E+04  mag=     7.9845
   5 F= -.19230501E+04 E0= -.19230500E+04  d E =-.192305E+04  mag=     7.9914
   6 F= -.19231101E+04 E0= -.19231099E+04  d E =-.192311E+04  mag=     7.9976
   7 F= -.19231534E+04 E0= -.19231532E+04  d E =-.192315E+04  mag=     7.9921
   8 F= -.19231842E+04 E0= -.19231841E+04  d E =-.192318E+04  mag=     7.9964
   9 F= -.19232008E+04 E0= -.19232007E+04  d E =-.192320E+04  mag=     7.9948
  10 F= -.19232095E+04 E0= -.19232094E+04  d E =-.192321E+04  mag=     7.9955
  11 F= -.19232144E+04 E0= -.19232143E+04  d E =-.192321E+04  mag=     7.9960
  12 F= -.19232172E+04 E0= -.19232171E+04  d E =-.192322E+04  mag=     7.9958
  13 F= -.19232187E+04 E0= -.19232186E+04  d E =-.192322E+04  mag=     8.0021
  14 F= -.19232200E+04 E0= -.19232199E+04  d E =-.192322E+04  mag=     7.9962
  15 F= -.19232206E+04 E0= -.19232205E+04  d E =-.192322E+04  mag=     7.9947
  16 F= -.19232211E+04 E0= -.19232210E+04  d E =-.192322E+04  mag=     7.9956
  17 F= -.19232215E+04 E0= -.19232214E+04  d E =-.192322E+04  mag=     7.9966
  18 F= -.19232218E+04 E0= -.19232217E+04  d E =-.192322E+04  mag=     7.9943
   1 F= -.19232223E+04 E0= -.19232222E+04  d E =-.192529E-03  mag=     7.9958

       N       E                     dE             d eps       ncg     rms          rms(c)
...
DAV:   2    -0.192325931235E+04    0.17342E-01   -0.13582E-01  1704   0.816E-01    0.870E-01
DAV:   3    -0.192323544049E+04    0.23872E-01   -0.28858E-02  1744   0.418E-01    0.546E-01
DAV:   4    -0.192322134517E+04    0.14095E-01   -0.71273E-02  1728   0.568E-01    0.211E-01
DAV:   5    -0.192322271578E+04   -0.13706E-02   -0.18147E-02  1816   0.243E-01    0.220E-01
DAV:   6    -0.192322232534E+04    0.39044E-03   -0.35375E-03  1856   0.101E-01    0.137E-01
DAV:   7    -0.192322225628E+04    0.69060E-04   -0.52295E-04  1008   0.502E-02
   1 F= -.19232223E+04 E0= -.19232222E+04  d E =-.192529E-03  mag=     7.9958

  free  energy   TOTEN  =     -1923.22225628 eV
  energy  without entropy=    -1923.22206375  energy(sigma->0) =    -1923.22216002
```

It started from the perfect crystal's positions, with the bonds round one or two ions bent to hold the extra charge, slightly shaken. In 20 steps F fell by 10.55 eV, E0 ended at −1923.2222 eV, and the largest force ended at 0.037 eV/Å. The cell's moment is 8.00 μB, against 8.00 without the defect. The relaxation and the second sampling of k took 83 min of wall time on 16 CPU cores.

Its atoms are N 1 to 15, V 16 to 23, Se 24 to 56 and Ba 57 to 96. These are the relaxed atoms nearest to the defect, and any others that moved far, with the moments that VASP found in their spheres.

| Atom | From the defect (Å) | Offset x, y, z (Å) | Moved (Å) | Moment (μB) |
|---|---|---|---|---|
| Se32 (the defect's) | 0.00 | 0.00 0.00 0.00 | 0.42 | 0.00 |
| V18 | 2.38 | −0.49 0.04 −2.33 | 0.38 | −0.58 |
| Ba76 | 2.99 | −0.12 0.00 2.99 | 0.57 | 0.00 |
| Ba72 | 3.24 | 3.13 −0.03 −0.84 | 0.18 | 0.02 |
| N6 | 3.32 | −1.24 1.67 −2.59 | 0.25 | −0.04 |
| Ba95 | 3.33 | −0.39 −3.29 −0.28 | 0.24 | 0.01 |
| N2 | 3.33 | −1.39 −1.49 −2.64 | 0.20 | −0.05 |
| Ba75 | 3.39 | −0.37 3.36 −0.31 | 0.04 | 0.01 |
| Ba62 | 3.66 | −3.59 −0.04 −0.70 | 0.17 | 0.01 |
| Se36 | 4.10 | 3.26 −0.02 2.49 | 0.06 | 0.00 |
| Se34 | 4.21 | 1.35 −0.04 −3.99 | 0.22 | 0.00 |
| Se27 | 4.28 | −3.42 −0.02 2.58 | 0.13 | 0.00 |
| Se35 | 4.28 | 2.78 3.16 −0.79 | 0.02 | 0.00 |
| Se40 | 4.32 | −0.20 3.23 2.87 | 0.03 | 0.00 |

On the way, 1 of the magnetic ions' moments turned over, so this energy also has that change of spin order in it.

VASP's levels round the last filled one were these, in eV.

```
 spin component 1
 k-point     1 :       0.2300    0.1450    0.2500
  band No.  band energies     occupation
    380       2.7234      1.00000
    381       2.7711      1.00000
    382       2.8133      1.00000
    383       2.8776      1.00000
    384       2.9189      1.00000
    385       3.7417      0.99784
    386       3.8567      0.00000
    387       3.9028      0.00000
    388       3.9553      0.00000
    389       3.9810      0.00000
    390       4.0791      0.00000
    391       4.0999      0.00000
 spin component 2
 k-point     1 :       0.2300    0.1450    0.2500
  band No.  band energies     occupation
    372       1.2371      1.00000
    373       1.2608      1.00000
    374       1.3178      1.00000
    375       1.3314      1.00000
    376       1.4482      1.00000
    377       2.5611      1.00000
    378       3.8224      0.00216
    379       3.8651      0.00000
    380       3.9684      0.00000
    381       4.0820      0.00000
    382       4.1177      0.00000
    383       4.1459      0.00000
```

The mean potential at the atoms differs from the perfect cell's so that −0.047 eV is added to each, and the perfect cell's highest filled level, 2.770 eV, is taken away. The shares are from VASP's projections on the atoms.

| Spin | Band | Level (eV) | Filling | Atoms spanned | Largest shares |
|---|---|---|---|---|---|
| up | 384 | 0.10 | 1.00 | 6.3 | V21 30%, V19 18%, V22 16% |
| up | 385 | 0.93 | 1.00 | 49.2 | V17 4%, V16 4%, V20 4% |
| up | 386 | 1.04 | 0.00 | 37.4 | V19 6%, V16 5%, V22 5% |
| down | 377 | −0.26 | 1.00 | 2 | V18 71%, Se32 7%, Se34 5% |
| down | 378 | 1.01 | 0.00 | 54.9 | V18 4%, V17 3%, Ba57 3% |

The orbital that holds the electron, or part of it, spans 49.2 atoms and lies near the conduction band's edge, so the electron has gone to the band. From this start the defect doesn't localise that carrier, so this isn't counted as a charge state of its own. The carrier is taken as free, which leaves out any weaker binding.

##### Its transition levels

Its lowest states cross where E_F = (−0.97 − (−1.46))/1 = 0.50 eV, from +1 to 0.

#### The N vacancy, on site N1

##### Charge +3

VASP printed this energy after each step of the relaxation, in eV, and then these last iterations.

```
   1 F= -.19177150E+04 E0= -.19177150E+04  d E =-.473760E-24  mag=     8.0000
   1 F= -.19185289E+04 E0= -.19185289E+04  d E =-.191853E+04  mag=     8.0000
   2 F= -.19189504E+04 E0= -.19189504E+04  d E =-.191895E+04  mag=     8.0000
   3 F= -.19190538E+04 E0= -.19190538E+04  d E =-.191905E+04  mag=     8.0000
   4 F= -.19191046E+04 E0= -.19191046E+04  d E =-.191910E+04  mag=     8.0000
   5 F= -.19191431E+04 E0= -.19191431E+04  d E =-.191914E+04  mag=     8.0000
   6 F= -.19191627E+04 E0= -.19191627E+04  d E =-.191916E+04  mag=     8.0000
   7 F= -.19191762E+04 E0= -.19191762E+04  d E =-.191918E+04  mag=     8.0000
   8 F= -.19191880E+04 E0= -.19191880E+04  d E =-.191919E+04  mag=     8.0000
   9 F= -.19191961E+04 E0= -.19191961E+04  d E =-.191920E+04  mag=     8.0000
  10 F= -.19192018E+04 E0= -.19192018E+04  d E =-.191920E+04  mag=     8.0000
  11 F= -.19192048E+04 E0= -.19192048E+04  d E =-.191920E+04  mag=     8.0000
  12 F= -.19192073E+04 E0= -.19192073E+04  d E =-.191921E+04  mag=     8.0000
  13 F= -.19192100E+04 E0= -.19192100E+04  d E =-.191921E+04  mag=     8.0000
  14 F= -.19192125E+04 E0= -.19192125E+04  d E =-.191921E+04  mag=     8.0000
  15 F= -.19192149E+04 E0= -.19192149E+04  d E =-.191921E+04  mag=     8.0000
  16 F= -.19192168E+04 E0= -.19192168E+04  d E =-.191922E+04  mag=     8.0000
  17 F= -.19192178E+04 E0= -.19192178E+04  d E =-.191922E+04  mag=     8.0000
  18 F= -.19192187E+04 E0= -.19192187E+04  d E =-.191922E+04  mag=     8.0000
   1 F= -.19192200E+04 E0= -.19192200E+04  d E =-.252647E-38  mag=     8.0000

       N       E                     dE             d eps       ncg     rms          rms(c)
...
DAV:   3    -0.191925450555E+04    0.11388E+00   -0.19174E-01  1712   0.107E+00    0.115E+00
DAV:   4    -0.191922149854E+04    0.33007E-01   -0.19365E-01  1968   0.958E-01    0.560E-01
DAV:   5    -0.191922227259E+04   -0.77406E-03   -0.36553E-02  2184   0.358E-01    0.471E-01
DAV:   6    -0.191922060893E+04    0.16637E-02   -0.10588E-02  2016   0.154E-01    0.310E-01
DAV:   7    -0.191922008432E+04    0.52461E-03   -0.45700E-03  1704   0.123E-01    0.196E-01
DAV:   8    -0.191921996946E+04    0.11487E-03   -0.11058E-03  1408   0.680E-02
   1 F= -.19192200E+04 E0= -.19192200E+04  d E =-.252647E-38  mag=     8.0000

  free  energy   TOTEN  =     -1919.21996946 eV
  energy  without entropy=    -1919.21996946  energy(sigma->0) =    -1919.21996946
```

At this charge every ion could keep its nominal one. It started from the perfect crystal's positions, slightly shaken. In 20 steps F fell by 1.51 eV, E0 ended at −1919.2200 eV, and the largest force ended at 0.099 eV/Å. The cell's moment is 8.00 μB, against 8.00 without the defect. The relaxation and the second sampling of k took 164 min of wall time on 16 CPU cores.

Its atoms are N 1 to 15, V 16 to 23, Se 24 to 55 and Ba 56 to 95. These are the relaxed atoms nearest to the defect, and any others that moved far, with the moments that VASP found in their spheres.

| Atom | From the defect (Å) | Offset x, y, z (Å) | Moved (Å) | Moment (μB) |
|---|---|---|---|---|
| V18 | 1.82 | −0.57 0.10 −1.73 | 0.19 | 2.22 |
| N2 | 2.93 | −1.50 −1.53 −2.00 | 0.24 | −0.16 |
| Ba71 | 3.08 | 3.02 0.13 −0.58 | 0.31 | 0.04 |
| N6 | 3.08 | −1.47 1.82 −2.00 | 0.05 | −0.16 |
| Ba75 | 3.09 | −0.32 0.12 3.07 | 0.31 | 0.01 |
| Ba94 | 3.49 | −0.62 −3.44 0.12 | 0.51 | 0.01 |
| Ba74 | 3.72 | −0.62 3.67 0.10 | 0.21 | 0.01 |
| Se33 | 3.86 | 1.00 0.13 −3.72 | 0.11 | 0.00 |
| Ba61 | 3.93 | −3.91 0.11 −0.46 | 0.05 | 0.01 |
| Se50 | 3.94 | 2.44 −3.04 −0.57 | 0.20 | 0.00 |
| Se35 | 4.01 | 2.99 0.11 2.66 | 0.12 | 0.00 |
| Se34 | 4.13 | 2.45 3.28 −0.57 | 0.17 | 0.00 |
| Se55 | 4.47 | −0.41 −3.08 3.21 | 0.03 | 0.00 |
| Se27 | 4.52 | −3.58 0.11 2.75 | 0.05 | 0.00 |

VASP's levels round the last filled one were these, in eV.

```
 spin component 1
 k-point     1 :       0.2300    0.1450    0.2500
  band No.  band energies     occupation
    375       2.2282      1.00000
    376       2.3685      1.00000
    377       2.4492      1.00000
    378       2.5136      1.00000
    379       2.5608      1.00000
    380       2.6480      1.00000
    381       3.3906      0.00000
    382       3.4586      0.00000
    383       3.6830      0.00000
    384       3.7576      0.00000
    385       3.8000      0.00000
    386       3.8720      0.00000
 spin component 2
 k-point     1 :       0.2300    0.1450    0.2500
  band No.  band energies     occupation
    367       1.0947      1.00000
    368       1.1139      1.00000
    369       1.1430      1.00000
    370       1.1704      1.00000
    371       1.2151      1.00000
    372       1.2550      1.00000
    373       3.6144      0.00000
    374       3.7852      0.00000
    375       3.8557      0.00000
    376       3.9631      0.00000
    377       4.0104      0.00000
    378       4.0439      0.00000
```

The mean potential at the atoms differs from the perfect cell's so that +0.053 eV is added to each, and the perfect cell's highest filled level, 2.770 eV, is taken away. The shares are from VASP's projections on the atoms.

| Spin | Band | Level (eV) | Filling | Atoms spanned | Largest shares |
|---|---|---|---|---|---|
| up | 380 | −0.07 | 1.00 | 7.4 | V20 26%, V17 21%, V19 9% |
| up | 381 | 0.67 | 0.00 | 4.7 | V18 37%, V21 26%, V17 5% |
| up | 382 | 0.74 | 0.00 | 4.1 | V16 39%, V23 28%, V19 9% |
| down | 372 | −1.46 | 1.00 | 28.4 | N14 7%, N7 6%, N12 6% |
| down | 373 | 0.90 | 0.00 | 12.3 | V18 20%, Ba71 11%, V16 9% |

VASP's potentials at the atoms were these, in eV.

```
       1 -68.0671       2 -68.2472       3 -68.2108       4 -67.8745       5 -68.2397
       6 -68.1607       7 -67.8848       8 -67.8555       9 -68.1909      10 -68.1435
      11 -67.9995      12 -67.8936      13 -68.1565      14 -68.1670      15 -67.9278
      16 -55.7756      17 -55.6734      18 -54.8443      19 -55.5387      20 -55.5379
      21 -55.6307      22 -55.6969      23 -55.5858      24 -58.9952      25 -59.5216
      26 -59.4556      27 -59.1282      28 -58.7647      29 -59.0041      30 -58.7984
      31 -59.0412      32 -58.9626      33 -59.3988      34 -59.4816      35 -59.1344
      36 -58.7570      37 -58.9817      38 -58.9076      39 -59.0496      40 -59.0053
      41 -59.3985      42 -59.4655      43 -59.0476      44 -58.7631      45 -58.9800
      46 -58.7803      47 -59.0431      48 -58.9776      49 -59.4533      50 -59.5204
      51 -59.0519      52 -58.7612      53 -58.9791      54 -58.7874      55 -59.0616
      56 -42.3908      57 -41.9696      58 -41.9280      59 -42.3331      60 -42.0931
      61 -42.3277      62 -42.0614      63 -42.1876      64 -42.1383      65 -42.1525
      66 -42.3764      67 -41.9826      68 -41.9205      69 -42.2868      70 -41.9994
      71 -42.4158      72 -42.0425      73 -42.1184      74 -42.0258      75 -42.4561
      76 -42.3906      77 -41.9309      78 -41.9320      79 -42.3188      80 -42.1740
      81 -42.0973      82 -42.0638      83 -42.0737      84 -42.1547      85 -42.1466
      86 -42.3850      87 -41.9314      88 -41.9204      89 -42.3280      90 -42.1020
      91 -42.1223      92 -42.0558      93 -42.0536      94 -42.1180      95 -42.1592
```

The point-charge model gives +0.945 eV for the images. Beyond 6.66 Å the 52 far atoms' potentials differ from the model's by +0.058 V, with a scatter of 0.099 V. So E_corr = 0.945 − (+3)(0.058) = +0.771 eV.

E_defect − E_perfect = −1919.2200 − (−1921.0427) = 1.823 eV.

With the second sampling of k the same atoms gave this.

```
   1 F= -.19193759E+04 E0= -.19193759E+04  d E =-.151329E-12  mag=     8.0000
```

There the difference is −1919.3759 − (−1921.2049) = 1.829 eV. The error bar is √(0.006² + 0.297² + 0.003²), which is rounded to 0.30 eV.

Against the pure elements, with E_F = 0, E_f = 1.823 + (0.771) + (−8.919) + (+3)(2.756) = 1.94 ± 0.30 eV. It becomes 1.94 + (0.12) = 2.06 eV when N-rich and 1.94 + (−2.20) = −0.26 eV when N-poor.

##### Charge +2

VASP printed this energy after each step of the relaxation, in eV, and then these last iterations.

```
   1 F= -.19146853E+04 E0= -.19146853E+04  d E =-.250369E-11  mag=     6.9998
   1 F= -.19154110E+04 E0= -.19154110E+04  d E =-.191541E+04  mag=     9.0002
   2 F= -.19157679E+04 E0= -.19157679E+04  d E =-.191577E+04  mag=     9.0010
   3 F= -.19159211E+04 E0= -.19159211E+04  d E =-.191592E+04  mag=     9.0006
   4 F= -.19159886E+04 E0= -.19159886E+04  d E =-.191599E+04  mag=     9.0004
   5 F= -.19160354E+04 E0= -.19160354E+04  d E =-.191604E+04  mag=     8.9995
   6 F= -.19160560E+04 E0= -.19160560E+04  d E =-.191606E+04  mag=     9.0018
   7 F= -.19160722E+04 E0= -.19160722E+04  d E =-.191607E+04  mag=     9.0012
   8 F= -.19160835E+04 E0= -.19160835E+04  d E =-.191608E+04  mag=     9.0012
   9 F= -.19160906E+04 E0= -.19160906E+04  d E =-.191609E+04  mag=     9.0010
  10 F= -.19160974E+04 E0= -.19160974E+04  d E =-.191610E+04  mag=     8.9986
  11 F= -.19161022E+04 E0= -.19161022E+04  d E =-.191610E+04  mag=     8.9982
  12 F= -.19161042E+04 E0= -.19161042E+04  d E =-.191610E+04  mag=     8.9991
  13 F= -.19161074E+04 E0= -.19161074E+04  d E =-.191611E+04  mag=     9.0015
  14 F= -.19161091E+04 E0= -.19161091E+04  d E =-.191611E+04  mag=     9.0002
  15 F= -.19161105E+04 E0= -.19161105E+04  d E =-.191611E+04  mag=     8.9989
  16 F= -.19161114E+04 E0= -.19161114E+04  d E =-.191611E+04  mag=     9.0001
  17 F= -.19161119E+04 E0= -.19161119E+04  d E =-.191611E+04  mag=     9.0014
  18 F= -.19161124E+04 E0= -.19161124E+04  d E =-.191611E+04  mag=     8.9997
   1 F= -.19161127E+04 E0= -.19161127E+04  d E =-.192517E-28  mag=     9.0000

       N       E                     dE             d eps       ncg     rms          rms(c)
...
DAV:   4    -0.191611082255E+04    0.32599E-01   -0.14360E-01  1752   0.743E-01    0.289E-01
DAV:   5    -0.191611398034E+04   -0.31578E-02   -0.37952E-02  1744   0.315E-01    0.300E-01
DAV:   6    -0.191611350486E+04    0.47547E-03   -0.45014E-03  2112   0.123E-01    0.224E-01
DAV:   7    -0.191611313162E+04    0.37324E-03   -0.14354E-03  1536   0.703E-02    0.160E-01
DAV:   8    -0.191611287851E+04    0.25311E-03   -0.69682E-04  1256   0.607E-02    0.992E-02
DAV:   9    -0.191611269907E+04    0.17944E-03   -0.40956E-04  1000   0.510E-02
   1 F= -.19161127E+04 E0= -.19161127E+04  d E =-.192517E-28  mag=     9.0000

  free  energy   TOTEN  =     -1916.11269907 eV
  energy  without entropy=    -1916.11269907  energy(sigma->0) =    -1916.11269907
```

It has 1 electron more than the nominal charges would give. It started from the perfect crystal's positions, with the bonds round one or two ions bent to hold the extra charge, slightly shaken. In 20 steps F fell by 1.43 eV, E0 ended at −1916.1127 eV, and the largest force ended at 0.077 eV/Å. The cell's moment is 9.00 μB, against 8.00 without the defect. The relaxation and the second sampling of k took 50 min of wall time on 16 CPU cores.

Its atoms are N 1 to 15, V 16 to 23, Se 24 to 55 and Ba 56 to 95. These are the relaxed atoms nearest to the defect, and any others that moved far, with the moments that VASP found in their spheres.

| Atom | From the defect (Å) | Offset x, y, z (Å) | Moved (Å) | Moment (μB) |
|---|---|---|---|---|
| V18 | 1.83 | −0.57 0.13 −1.73 | 0.17 | 2.20 |
| N2 | 2.92 | −1.52 −1.48 −2.00 | 0.19 | −0.16 |
| Ba71 | 3.06 | 3.00 0.09 −0.57 | 0.29 | 0.05 |
| Ba75 | 3.09 | −0.32 0.12 3.07 | 0.32 | 0.01 |
| N6 | 3.09 | −1.45 1.86 −2.01 | 0.08 | −0.17 |
| Ba94 | 3.44 | −0.60 −3.39 0.11 | 0.46 | 0.01 |
| Ba74 | 3.72 | −0.60 3.67 0.09 | 0.20 | 0.01 |
| Se33 | 3.85 | 1.00 0.11 −3.72 | 0.11 | 0.00 |
| Se50 | 3.97 | 2.48 −3.06 −0.52 | 0.14 | 0.00 |
| Ba61 | 3.99 | −3.96 0.10 −0.47 | 0.04 | 0.01 |
| Se35 | 4.02 | 2.98 0.10 2.69 | 0.09 | 0.00 |
| Se34 | 4.09 | 2.47 3.22 −0.52 | 0.13 | 0.00 |
| Se55 | 4.48 | −0.42 −3.08 3.22 | 0.04 | 0.00 |
| Se27 | 4.52 | −3.58 0.10 2.76 | 0.04 | 0.00 |

VASP's levels round the last filled one were these, in eV.

```
 spin component 1
 k-point     1 :       0.2300    0.1450    0.2500
  band No.  band energies     occupation
    376       2.4713      1.00000
    377       2.5311      1.00000
    378       2.6051      1.00000
    379       2.6522      1.00000
    380       2.6903      1.00000
    381       2.7616      1.00000
    382       3.4195      0.00000
    383       3.6904      0.00000
    384       3.7521      0.00000
    385       3.7850      0.00000
    386       3.8838      0.00000
    387       3.9441      0.00000
 spin component 2
 k-point     1 :       0.2300    0.1450    0.2500
  band No.  band energies     occupation
    367       1.1332      1.00000
    368       1.1520      1.00000
    369       1.1739      1.00000
    370       1.2104      1.00000
    371       1.2358      1.00000
    372       1.3299      1.00000
    373       3.6348      0.00000
    374       3.7962      0.00000
    375       3.8721      0.00000
    376       3.9454      0.00000
    377       4.0593      0.00000
    378       4.0810      0.00000
```

The mean potential at the atoms differs from the perfect cell's so that +0.025 eV is added to each, and the perfect cell's highest filled level, 2.770 eV, is taken away. The shares are from VASP's projections on the atoms.

| Spin | Band | Level (eV) | Filling | Atoms spanned | Largest shares |
|---|---|---|---|---|---|
| up | 381 | 0.02 | 1.00 | 6.6 | V19 27%, V22 21%, V16 14% |
| up | 382 | 0.67 | 0.00 | 4.8 | V18 38%, V21 25%, V17 5% |
| down | 372 | −1.42 | 1.00 | 22.1 | N1 9%, N15 8%, N3 7% |
| down | 373 | 0.89 | 0.00 | 11.7 | V18 22%, Ba71 11%, Ba75 10% |

VASP's potentials at the atoms were these, in eV.

```
       1 -67.7476       2 -68.2324       3 -68.0330       4 -67.8244       5 -68.0125
       6 -68.1513       7 -67.6847       8 -67.7675       9 -68.0259      10 -68.0481
      11 -67.9458      12 -67.7844      13 -68.1128      14 -68.0754      15 -67.7016
      16 -55.2703      17 -55.6488      18 -54.8307      19 -55.2400      20 -55.4115
      21 -55.5410      22 -55.3561      23 -55.2956      24 -59.0140      25 -59.3353
      26 -59.4429      27 -59.1600      28 -58.8272      29 -59.0577      30 -58.8528
      31 -59.0860      32 -59.0082      33 -59.3886      34 -59.4167      35 -59.1682
      36 -58.8196      37 -59.0188      38 -58.9888      39 -59.1017      40 -59.0256
      41 -59.3574      42 -59.4160      43 -59.0846      44 -58.8330      45 -59.0224
      46 -58.8386      47 -59.0764      48 -59.0178      49 -59.3312      50 -59.4490
      51 -59.0863      52 -58.8205      53 -59.0158      54 -58.8450      55 -59.1246
      56 -42.4338      57 -42.0400      58 -41.9973      59 -42.3650      60 -42.0240
      61 -42.2378      62 -42.1071      63 -42.1444      64 -42.1080      65 -42.1397
      66 -42.4153      67 -42.0512      68 -42.0051      69 -42.3511      70 -41.9746
      71 -42.3832      72 -42.0419      73 -42.0162      74 -41.9860      75 -42.5250
      76 -42.4452      77 -42.0049      78 -42.0001      79 -42.3640      80 -42.0791
      81 -42.0991      82 -42.1141      83 -42.0401      84 -42.0381      85 -42.1720
      86 -42.4081      87 -41.9987      88 -42.0097      89 -42.3592      90 -42.0620
      91 -42.1277      92 -42.0425      93 -41.9801      94 -42.1211      95 -42.1810
```

The point-charge model gives +0.420 eV for the images. Beyond 6.66 Å the 52 far atoms' potentials differ from the model's by +0.035 V, with a scatter of 0.050 V. So E_corr = 0.420 − (+2)(0.035) = +0.351 eV.

E_defect − E_perfect = −1916.1127 − (−1921.0427) = 4.930 eV.

With the second sampling of k the same atoms gave this.

```
   1 F= -.19162712E+04 E0= -.19162712E+04  d E =-.213115E-27  mag=     9.0000
```

There the difference is −1916.2712 − (−1921.2049) = 4.934 eV. The error bar is √(0.004² + 0.100² + 0.001²), which is rounded to 0.10 eV.

Against the pure elements, with E_F = 0, E_f = 4.930 + (0.351) + (−8.919) + (+2)(2.756) = 1.87 ± 0.10 eV. It becomes 1.87 + (0.12) = 1.99 eV when N-rich and 1.87 + (−2.20) = −0.33 eV when N-poor.

##### Charge +1

VASP printed this energy after each step of the relaxation, in eV, and then these last iterations.

```
   1 F= -.19115498E+04 E0= -.19115498E+04  d E =-.103452E-22  mag=     7.9999
   1 F= -.19124571E+04 E0= -.19124571E+04  d E =-.191246E+04  mag=     8.0044
   2 F= -.19126536E+04 E0= -.19126536E+04  d E =-.191265E+04  mag=     8.0002
   3 F= -.19127134E+04 E0= -.19127134E+04  d E =-.191271E+04  mag=     7.9980
   4 F= -.19127422E+04 E0= -.19127422E+04  d E =-.191274E+04  mag=     7.9987
   5 F= -.19127588E+04 E0= -.19127588E+04  d E =-.191276E+04  mag=     7.9998
   6 F= -.19127702E+04 E0= -.19127702E+04  d E =-.191277E+04  mag=     8.0005
   7 F= -.19127779E+04 E0= -.19127779E+04  d E =-.191278E+04  mag=     7.9996
   8 F= -.19127823E+04 E0= -.19127823E+04  d E =-.191278E+04  mag=     7.9993
   9 F= -.19127875E+04 E0= -.19127875E+04  d E =-.191279E+04  mag=     7.9983
  10 F= -.19127927E+04 E0= -.19127927E+04  d E =-.191279E+04  mag=     7.9993
  11 F= -.19127991E+04 E0= -.19127991E+04  d E =-.191280E+04  mag=     7.9984
  12 F= -.19128077E+04 E0= -.19128077E+04  d E =-.191281E+04  mag=     7.9995
  13 F= -.19128177E+04 E0= -.19128177E+04  d E =-.191282E+04  mag=     7.9992
  14 F= -.19128228E+04 E0= -.19128228E+04  d E =-.191282E+04  mag=     8.0005
  15 F= -.19128275E+04 E0= -.19128275E+04  d E =-.191283E+04  mag=     7.9998
  16 F= -.19128299E+04 E0= -.19128299E+04  d E =-.191283E+04  mag=     7.9999
  17 F= -.19128308E+04 E0= -.19128308E+04  d E =-.191283E+04  mag=     7.9999
  18 F= -.19128323E+04 E0= -.19128323E+04  d E =-.191283E+04  mag=     8.0004
   1 F= -.19128326E+04 E0= -.19128326E+04  d E =-.339718E-20  mag=     8.0000

       N       E                     dE             d eps       ncg     rms          rms(c)
...
DAV:   6    -0.191283465183E+04    0.18907E-02   -0.10451E-02  2128   0.173E-01    0.281E-01
DAV:   7    -0.191283368118E+04    0.97065E-03   -0.72489E-03  1768   0.166E-01    0.165E-01
DAV:   8    -0.191283341095E+04    0.27023E-03   -0.20474E-03  1640   0.984E-02    0.136E-01
DAV:   9    -0.191283309619E+04    0.31477E-03   -0.10977E-03  1344   0.620E-02    0.103E-01
DAV:  10    -0.191283271409E+04    0.38210E-03   -0.53547E-04  1072   0.833E-02    0.468E-02
DAV:  11    -0.191283262307E+04    0.91012E-04   -0.96840E-04  1240   0.572E-02
   1 F= -.19128326E+04 E0= -.19128326E+04  d E =-.339718E-20  mag=     8.0000

  free  energy   TOTEN  =     -1912.83262307 eV
  energy  without entropy=    -1912.83262307  energy(sigma->0) =    -1912.83262307
```

It has 2 electrons more than the nominal charges would give. It started from the perfect crystal's positions, with the bonds round one or two ions bent to hold the extra charge, slightly shaken. In 20 steps F fell by 1.28 eV, E0 ended at −1912.8326 eV, and the largest force ended at 0.044 eV/Å. The cell's moment is 8.00 μB, against 8.00 without the defect. The relaxation and the second sampling of k took 69 min of wall time on 16 CPU cores.

Its atoms are N 1 to 15, V 16 to 23, Se 24 to 55 and Ba 56 to 95. These are the relaxed atoms nearest to the defect, and any others that moved far, with the moments that VASP found in their spheres.

| Atom | From the defect (Å) | Offset x, y, z (Å) | Moved (Å) | Moment (μB) |
|---|---|---|---|---|
| V18 | 1.86 | −0.58 0.15 −1.76 | 0.18 | 2.24 |
| Ba75 | 2.99 | −0.34 0.12 2.97 | 0.21 | −0.03 |
| Ba71 | 2.99 | 2.94 0.08 −0.55 | 0.22 | 0.02 |
| N2 | 3.00 | −1.52 −1.53 −2.09 | 0.19 | −0.15 |
| N6 | 3.16 | −1.43 1.91 −2.07 | 0.15 | −0.15 |
| Ba94 | 3.36 | −0.60 −3.30 0.09 | 0.37 | −0.01 |
| Ba74 | 3.67 | −0.58 3.62 0.08 | 0.15 | 0.00 |
| Se33 | 3.93 | 0.98 0.10 −3.80 | 0.15 | −0.01 |
| Ba61 | 3.95 | −3.92 0.08 −0.45 | 0.04 | −0.01 |
| Se50 | 4.00 | 2.50 −3.08 −0.51 | 0.11 | −0.01 |
| Se35 | 4.05 | 3.00 0.10 2.72 | 0.07 | 0.00 |
| Se34 | 4.13 | 2.51 3.24 −0.49 | 0.08 | −0.01 |
| Se55 | 4.49 | −0.43 −3.10 3.22 | 0.03 | 0.00 |
| Se27 | 4.59 | −3.63 0.11 2.81 | 0.03 | 0.00 |

VASP's levels round the last filled one were these, in eV.

```
 spin component 1
 k-point     1 :       0.2300    0.1450    0.2500
  band No.  band energies     occupation
    376       2.5349      1.00000
    377       2.5673      1.00000
    378       2.6524      1.00000
    379       2.6683      1.00000
    380       2.7194      1.00000
    381       2.7641      1.00000
    382       3.6714      0.00000
    383       3.7522      0.00000
    384       3.8182      0.00000
    385       3.8841      0.00000
    386       3.9216      0.00000
    387       3.9711      0.00000
 spin component 2
 k-point     1 :       0.2300    0.1450    0.2500
  band No.  band energies     occupation
    368       1.1542      1.00000
    369       1.1695      1.00000
    370       1.2277      1.00000
    371       1.2411      1.00000
    372       1.3488      1.00000
    373       2.9440      1.00000
    374       3.7739      0.00000
    375       3.8419      0.00000
    376       3.9205      0.00000
    377       4.0423      0.00000
    378       4.0568      0.00000
    379       4.0917      0.00000
```

The mean potential at the atoms differs from the perfect cell's so that +0.019 eV is added to each, and the perfect cell's highest filled level, 2.770 eV, is taken away. The shares are from VASP's projections on the atoms.

| Spin | Band | Level (eV) | Filling | Atoms spanned | Largest shares |
|---|---|---|---|---|---|
| up | 381 | 0.01 | 1.00 | 7.6 | V19 25%, V22 19%, V16 11% |
| up | 382 | 0.92 | 0.00 | 18.8 | V21 13%, V17 12%, V18 12% |
| down | 373 | 0.19 | 1.00 | 8.6 | V18 27%, Ba75 13%, Ba71 10% |
| down | 374 | 1.02 | 0.00 | 51.4 | Ba75 3%, Ba56 3%, Ba76 3% |

VASP's potentials at the atoms were these, in eV.

```
       1 -67.7415       2 -67.9450       3 -68.0374       4 -67.8113       5 -68.0085
       6 -68.0247       7 -67.6733       8 -67.7309       9 -68.0242      10 -68.0353
      11 -67.7283      12 -67.7307      13 -68.0976      14 -68.0355      15 -67.6849
      16 -55.2661      17 -55.6725      18 -54.2839      19 -55.2293      20 -55.3499
      21 -55.3666      22 -55.2941      23 -55.2756      24 -59.0704      25 -59.3338
      26 -59.4801      27 -59.1420      28 -58.8896      29 -59.0978      30 -58.8954
      31 -59.1277      32 -59.0546      33 -59.2791      34 -59.4082      35 -59.1567
      36 -58.8785      37 -59.0620      38 -58.9670      39 -59.1136      40 -59.0663
      41 -59.3547      42 -59.3769      43 -59.1186      44 -58.8730      45 -59.0711
      46 -58.8865      47 -59.1133      48 -59.0488      49 -59.3279      50 -59.4209
      51 -59.1260      52 -58.8738      53 -59.0735      54 -58.8928      55 -59.1146
      56 -42.4884      57 -42.0656      58 -42.0615      59 -42.4092      60 -42.0480
      61 -42.2532      62 -42.1458      63 -42.1155      64 -42.1139      65 -42.1278
      66 -42.4603      67 -42.0872      68 -42.0493      69 -42.3533      70 -41.9823
      71 -42.3355      72 -42.0862      73 -42.0130      74 -41.9585      75 -42.3964
      76 -42.4613      77 -42.0625      78 -42.0509      79 -42.4108      80 -42.0568
      81 -42.1129      82 -42.0940      83 -42.0084      84 -42.0455      85 -42.1775
      86 -42.4538      87 -42.0651      88 -42.0497      89 -42.4066      90 -42.0252
      91 -42.1402      92 -42.0890      93 -41.9898      94 -42.0320      95 -42.1733
```

The point-charge model gives +0.105 eV for the images. Beyond 6.66 Å the 52 far atoms' potentials differ from the model's by +0.027 V, with a scatter of 0.038 V. So E_corr = 0.105 − (+1)(0.027) = +0.078 eV.

E_defect − E_perfect = −1912.8326 − (−1921.0427) = 8.210 eV.

With the second sampling of k the same atoms gave this.

```
   1 F= -.19129932E+04 E0= -.19129932E+04  d E =-.374068E-19  mag=     7.9999
```

There the difference is −1912.9932 − (−1921.2049) = 8.212 eV. The error bar is √(0.002² + 0.038² + 0.001²), which is rounded to 0.04 eV.

Against the pure elements, with E_F = 0, E_f = 8.210 + (0.078) + (−8.919) + (+1)(2.756) = 2.12 ± 0.04 eV. It becomes 2.12 + (0.12) = 2.24 eV when N-rich and 2.12 + (−2.20) = −0.08 eV when N-poor.

##### Charge 0

VASP printed this energy after each step of the relaxation, in eV, and then these last iterations.

```
   1 F= -.19082753E+04 E0= -.19082753E+04  d E =-.575504E-39  mag=     8.9993
   1 F= -.19090030E+04 E0= -.19090030E+04  d E =-.190900E+04  mag=     9.0000
   2 F= -.19091922E+04 E0= -.19091922E+04  d E =-.190919E+04  mag=     9.0003
   3 F= -.19093218E+04 E0= -.19093218E+04  d E =-.190932E+04  mag=     9.0006
   4 F= -.19093738E+04 E0= -.19093738E+04  d E =-.190937E+04  mag=     8.9997
   5 F= -.19094010E+04 E0= -.19094010E+04  d E =-.190940E+04  mag=     8.9996
   6 F= -.19094121E+04 E0= -.19094121E+04  d E =-.190941E+04  mag=     9.0001
   7 F= -.19094171E+04 E0= -.19094171E+04  d E =-.190942E+04  mag=     9.0000
   8 F= -.19094188E+04 E0= -.19094188E+04  d E =-.190942E+04  mag=     9.0002
   9 F= -.19094200E+04 E0= -.19094200E+04  d E =-.190942E+04  mag=     9.0001
  10 F= -.19094206E+04 E0= -.19094206E+04  d E =-.190942E+04  mag=     9.0001
  11 F= -.19094209E+04 E0= -.19094209E+04  d E =-.190942E+04  mag=     9.0000
  12 F= -.19094213E+04 E0= -.19094213E+04  d E =-.190942E+04  mag=     9.0000
  13 F= -.19094217E+04 E0= -.19094217E+04  d E =-.190942E+04  mag=     8.9999
  14 F= -.19094217E+04 E0= -.19094217E+04  d E =-.190942E+04  mag=     9.0002
   1 F= -.19094222E+04 E0= -.19094222E+04  d E =-.427804E-50  mag=     9.0000

       N       E                     dE             d eps       ncg     rms          rms(c)
...
DAV:   2    -0.190945417521E+04    0.19610E-01   -0.10615E-01  1692   0.693E-01    0.780E-01
DAV:   3    -0.190943284157E+04    0.21334E-01   -0.29914E-02  1688   0.378E-01    0.486E-01
DAV:   4    -0.190942148191E+04    0.11360E-01   -0.59265E-02  1776   0.476E-01    0.198E-01
DAV:   5    -0.190942265781E+04   -0.11759E-02   -0.12845E-02  1904   0.183E-01    0.206E-01
DAV:   6    -0.190942230261E+04    0.35520E-03   -0.23547E-03  1640   0.839E-02    0.129E-01
DAV:   7    -0.190942217209E+04    0.13052E-03   -0.15673E-03  1616   0.760E-02
   1 F= -.19094222E+04 E0= -.19094222E+04  d E =-.427804E-50  mag=     9.0000

  free  energy   TOTEN  =     -1909.42217209 eV
  energy  without entropy=    -1909.42217209  energy(sigma->0) =    -1909.42217209
```

It has 3 electrons more than the nominal charges would give. It started from PET-MAD's structure, with the bonds round one or two ions bent to hold the extra charge, slightly shaken. In 16 steps F fell by 1.15 eV, E0 ended at −1909.4222 eV, and the largest force ended at 0.072 eV/Å. The cell's moment is 9.00 μB, against 8.00 without the defect. The relaxation and the second sampling of k took 47 min of wall time on 16 CPU cores.

Its atoms are N 1 to 15, V 16 to 23, Se 24 to 55 and Ba 56 to 95. These are the relaxed atoms nearest to the defect, and any others that moved far, with the moments that VASP found in their spheres.

| Atom | From the defect (Å) | Offset x, y, z (Å) | Moved (Å) | Moment (μB) |
|---|---|---|---|---|
| V18 | 1.91 | −0.66 0.16 −1.79 | 0.18 | 2.03 |
| Ba71 | 2.94 | 2.88 0.08 −0.56 | 0.16 | 0.00 |
| Ba75 | 2.97 | −0.34 0.12 2.94 | 0.19 | −0.03 |
| N2 | 2.97 | −1.56 −1.48 −2.06 | 0.13 | −0.22 |
| N6 | 3.10 | −1.44 1.85 −2.02 | 0.08 | −0.19 |
| Ba94 | 3.30 | −0.61 −3.24 0.07 | 0.31 | −0.01 |
| Ba74 | 3.64 | −0.60 3.59 0.05 | 0.12 | 0.00 |
| Se33 | 3.90 | 1.00 0.08 −3.77 | 0.12 | −0.02 |
| Ba61 | 3.92 | −3.89 0.07 −0.44 | 0.06 | 0.02 |
| Se50 | 4.03 | 2.52 −3.10 −0.49 | 0.07 | −0.01 |
| Se35 | 4.06 | 3.00 0.10 2.73 | 0.05 | 0.00 |
| Se34 | 4.15 | 2.53 3.26 −0.48 | 0.06 | −0.01 |
| Se55 | 4.48 | −0.43 −3.10 3.22 | 0.03 | 0.00 |
| Se27 | 4.61 | −3.63 0.10 2.84 | 0.06 | 0.00 |

VASP's levels round the last filled one were these, in eV.

```
 spin component 1
 k-point     1 :       0.2300    0.1450    0.2500
  band No.  band energies     occupation
    377       2.6328      1.00000
    378       2.7040      1.00000
    379       2.7429      1.00000
    380       2.8016      1.00000
    381       2.8275      1.00000
    382       3.0480      1.00000
    383       3.7023      0.00000
    384       3.8033      0.00000
    385       3.8648      0.00000
    386       3.9249      0.00000
    387       3.9464      0.00000
    388       4.0096      0.00000
 spin component 2
 k-point     1 :       0.2300    0.1450    0.2500
  band No.  band energies     occupation
    368       1.1886      1.00000
    369       1.2053      1.00000
    370       1.2623      1.00000
    371       1.2790      1.00000
    372       1.3867      1.00000
    373       3.1998      1.00000
    374       3.7607      0.00000
    375       3.8216      0.00000
    376       3.8964      0.00000
    377       4.0459      0.00000
    378       4.0555      0.00000
    379       4.0922      0.00000
```

The mean potential at the atoms differs from the perfect cell's so that +0.002 eV is added to each, and the perfect cell's highest filled level, 2.770 eV, is taken away. The shares are from VASP's projections on the atoms.

| Spin | Band | Level (eV) | Filling | Atoms spanned | Largest shares |
|---|---|---|---|---|---|
| up | 382 | 0.28 | 1.00 | 4.6 | V21 36%, V18 27%, V17 11% |
| up | 383 | 0.93 | 0.00 | 50.7 | V16 4%, V19 3%, V18 3% |
| down | 373 | 0.43 | 1.00 | 7.7 | V18 28%, Ba71 14%, Ba75 14% |
| down | 374 | 0.99 | 0.00 | 49.1 | Ba59 3%, Ba75 3%, Ba76 3% |

E_defect − E_perfect = −1909.4222 − (−1921.0427) = 11.620 eV.

With the second sampling of k the same atoms gave this.

```
   1 F= -.19095920E+04 E0= -.19095920E+04  d E =-.355716E-51  mag=     9.0000
```

There the difference is −1909.5920 − (−1921.2049) = 11.613 eV. The error bar is √(0.008² + 0.001²), which is rounded to 0.01 eV.

Against the pure elements, with E_F = 0, E_f = 11.620 + (−8.919) = 2.70 ± 0.01 eV. It becomes 2.70 + (0.12) = 2.82 eV when N-rich and 2.70 + (−2.20) = 0.50 eV when N-poor.

##### Charge −1

VASP printed this energy after each step of the relaxation, in eV, and then these last iterations.

```
   1 F= -.19036970E+04 E0= -.19036970E+04  d E =-.333938E-04  mag=     9.9976
   1 F= -.19049484E+04 E0= -.19049484E+04  d E =-.190495E+04  mag=     9.9989
   2 F= -.19053530E+04 E0= -.19053529E+04  d E =-.190535E+04  mag=     9.9985
   3 F= -.19055664E+04 E0= -.19055664E+04  d E =-.190557E+04  mag=     9.9993
   4 F= -.19056677E+04 E0= -.19056677E+04  d E =-.190567E+04  mag=     9.9993
   5 F= -.19057041E+04 E0= -.19057041E+04  d E =-.190570E+04  mag=     9.9992
   6 F= -.19057233E+04 E0= -.19057233E+04  d E =-.190572E+04  mag=     9.9994
   7 F= -.19057309E+04 E0= -.19057309E+04  d E =-.190573E+04  mag=     9.9993
   8 F= -.19057338E+04 E0= -.19057337E+04  d E =-.190573E+04  mag=     9.9996
   9 F= -.19057358E+04 E0= -.19057358E+04  d E =-.190574E+04  mag=     9.9995
  10 F= -.19057366E+04 E0= -.19057366E+04  d E =-.190574E+04  mag=     9.9993
  11 F= -.19057373E+04 E0= -.19057373E+04  d E =-.190574E+04  mag=     9.9993
  12 F= -.19057376E+04 E0= -.19057376E+04  d E =-.190574E+04  mag=     9.9995
  13 F= -.19057381E+04 E0= -.19057381E+04  d E =-.190574E+04  mag=     9.9995
  14 F= -.19057383E+04 E0= -.19057383E+04  d E =-.190574E+04  mag=     9.9995
  15 F= -.19057386E+04 E0= -.19057386E+04  d E =-.190574E+04  mag=     9.9994
   1 F= -.19057387E+04 E0= -.19057387E+04  d E =-.290181E-04  mag=     9.9994

       N       E                     dE             d eps       ncg     rms          rms(c)
...
DAV:   5    -0.190574067776E+04   -0.27188E-02   -0.35086E-02  1784   0.295E-01    0.297E-01
DAV:   6    -0.190573969994E+04    0.97782E-03   -0.51267E-03  1896   0.120E-01    0.181E-01
DAV:   7    -0.190573925375E+04    0.44619E-03   -0.30080E-03  1672   0.969E-02    0.122E-01
DAV:   8    -0.190573902567E+04    0.22808E-03   -0.73903E-04  1280   0.611E-02    0.880E-02
DAV:   9    -0.190573881424E+04    0.21142E-03   -0.49047E-04  1072   0.502E-02    0.631E-02
DAV:  10    -0.190573866673E+04    0.14752E-03   -0.64198E-04  1072   0.649E-02
   1 F= -.19057387E+04 E0= -.19057387E+04  d E =-.290181E-04  mag=     9.9994

  free  energy   TOTEN  =     -1905.73866673 eV
  energy  without entropy=    -1905.73863771  energy(sigma->0) =    -1905.73865222
```

It started from the perfect crystal's positions, with the bonds round one or two ions bent to hold the extra charge, slightly shaken. In 17 steps F fell by 2.04 eV, E0 ended at −1905.7387 eV, and the largest force ended at 0.045 eV/Å. The cell's moment is 10.00 μB, against 8.00 without the defect. The relaxation and the second sampling of k took 66 min of wall time on 16 CPU cores.

Its atoms are N 1 to 15, V 16 to 23, Se 24 to 55 and Ba 56 to 95. These are the relaxed atoms nearest to the defect, and any others that moved far, with the moments that VASP found in their spheres.

| Atom | From the defect (Å) | Offset x, y, z (Å) | Moved (Å) | Moment (μB) |
|---|---|---|---|---|
| V18 | 1.91 | −0.66 0.16 −1.78 | 0.17 | 2.06 |
| Ba71 | 2.94 | 2.89 0.09 −0.55 | 0.17 | 0.00 |
| Ba75 | 2.96 | −0.34 0.12 2.94 | 0.19 | −0.02 |
| N2 | 2.98 | −1.56 −1.49 −2.06 | 0.14 | −0.23 |
| N6 | 3.10 | −1.44 1.85 −2.02 | 0.08 | −0.19 |
| Ba94 | 3.30 | −0.60 −3.24 0.07 | 0.31 | 0.00 |
| Ba74 | 3.64 | −0.60 3.59 0.05 | 0.12 | 0.01 |
| Se33 | 3.91 | 0.98 0.08 −3.79 | 0.12 | −0.02 |
| Ba61 | 3.92 | −3.90 0.08 −0.43 | 0.06 | 0.02 |
| Se50 | 4.03 | 2.54 −3.10 −0.48 | 0.06 | −0.01 |
| Se35 | 4.06 | 3.00 0.10 2.73 | 0.05 | 0.00 |
| Se34 | 4.15 | 2.53 3.26 −0.47 | 0.05 | −0.01 |
| Se55 | 4.48 | −0.43 −3.10 3.21 | 0.03 | 0.00 |
| Se27 | 4.62 | −3.64 0.11 2.85 | 0.07 | 0.00 |

VASP's levels round the last filled one were these, in eV.

```
 spin component 1
 k-point     1 :       0.2300    0.1450    0.2500
  band No.  band energies     occupation
    378       2.6995      1.00000
    379       2.7426      1.00000
    380       2.7881      1.00000
    381       2.8160      1.00000
    382       3.0365      1.00000
    383       3.6649      0.99972
    384       3.7758      0.00001
    385       3.8448      0.00000
    386       3.9085      0.00000
    387       3.9267      0.00000
    388       3.9830      0.00000
    389       4.0642      0.00000
 spin component 2
 k-point     1 :       0.2300    0.1450    0.2500
  band No.  band energies     occupation
    368       1.1744      1.00000
    369       1.1917      1.00000
    370       1.2514      1.00000
    371       1.2668      1.00000
    372       1.3725      1.00000
    373       3.2018      1.00000
    374       3.7627      0.00027
    375       3.8140      0.00000
    376       3.8945      0.00000
    377       4.0484      0.00000
    378       4.0586      0.00000
    379       4.0907      0.00000
```

The mean potential at the atoms differs from the perfect cell's so that +0.006 eV is added to each, and the perfect cell's highest filled level, 2.770 eV, is taken away. The shares are from VASP's projections on the atoms.

| Spin | Band | Level (eV) | Filling | Atoms spanned | Largest shares |
|---|---|---|---|---|---|
| up | 382 | 0.27 | 1.00 | 4.7 | V21 34%, V18 28%, V17 11% |
| up | 383 | 0.90 | 1.00 | 50.4 | V16 4%, V19 4%, V23 4% |
| up | 384 | 1.01 | 0.00 | 26.9 | V16 8%, V20 7%, V23 7% |
| down | 373 | 0.44 | 1.00 | 7.7 | V18 27%, Ba71 15%, Ba75 14% |
| down | 374 | 1.00 | 0.00 | 50.8 | Ba86 3%, Ba56 3%, Ba75 3% |

The orbital that holds the electron, or part of it, spans 50.4 atoms and lies near the conduction band's edge, so the electron has gone to the band. From this start the defect doesn't localise that carrier, so this isn't counted as a charge state of its own. The carrier is taken as free, which leaves out any weaker binding.

##### Its transition levels

Its lowest states cross where E_F = (2.12 − (1.87))/1 = 0.25 eV, from +2 to +1 and E_F = (2.70 − (2.12))/1 = 0.58 eV, from +1 to 0.

#### The N interstitial, from void 7

##### Charge +1

VASP printed this energy after each step of the relaxation, in eV, and then these last iterations.

```
   1 F= -.19299695E+04 E0= -.19299695E+04  d E =-.478123E-37  mag=     5.9997
   1 F= -.19305808E+04 E0= -.19305808E+04  d E =-.193058E+04  mag=     5.9995
   2 F= -.19309133E+04 E0= -.19309133E+04  d E =-.193091E+04  mag=     6.0006
   3 F= -.19310412E+04 E0= -.19310412E+04  d E =-.193104E+04  mag=     6.0001
   4 F= -.19310992E+04 E0= -.19310992E+04  d E =-.193110E+04  mag=     6.0000
   5 F= -.19311256E+04 E0= -.19311256E+04  d E =-.193113E+04  mag=     6.0001
   6 F= -.19311400E+04 E0= -.19311400E+04  d E =-.193114E+04  mag=     6.0002
   7 F= -.19311497E+04 E0= -.19311497E+04  d E =-.193115E+04  mag=     5.9999
   8 F= -.19311560E+04 E0= -.19311560E+04  d E =-.193116E+04  mag=     6.0002
   9 F= -.19311605E+04 E0= -.19311605E+04  d E =-.193116E+04  mag=     6.0000
  10 F= -.19311641E+04 E0= -.19311641E+04  d E =-.193116E+04  mag=     6.0000
  11 F= -.19311672E+04 E0= -.19311672E+04  d E =-.193117E+04  mag=     5.9999
  12 F= -.19311705E+04 E0= -.19311705E+04  d E =-.193117E+04  mag=     6.0001
  13 F= -.19311732E+04 E0= -.19311732E+04  d E =-.193117E+04  mag=     6.0001
  14 F= -.19311752E+04 E0= -.19311752E+04  d E =-.193118E+04  mag=     6.0000
  15 F= -.19311778E+04 E0= -.19311778E+04  d E =-.193118E+04  mag=     6.0000
  16 F= -.19311802E+04 E0= -.19311802E+04  d E =-.193118E+04  mag=     6.0001
  17 F= -.19311817E+04 E0= -.19311817E+04  d E =-.193118E+04  mag=     6.0000
  18 F= -.19311828E+04 E0= -.19311828E+04  d E =-.193118E+04  mag=     6.0000
   1 F= -.19311837E+04 E0= -.19311837E+04  d E =-.945830E-45  mag=     6.0000

       N       E                     dE             d eps       ncg     rms          rms(c)
...
DAV:   6    -0.193118613132E+04    0.12064E-02   -0.76316E-03  2456   0.144E-01    0.310E-01
DAV:   7    -0.193118486140E+04    0.12699E-02   -0.32751E-03  1664   0.104E-01    0.195E-01
DAV:   8    -0.193118429457E+04    0.56683E-03   -0.17158E-03  1680   0.915E-02    0.131E-01
DAV:   9    -0.193118389730E+04    0.39728E-03   -0.65258E-04  1128   0.745E-02    0.664E-02
DAV:  10    -0.193118368857E+04    0.20873E-03   -0.97213E-04  1280   0.715E-02    0.464E-02
DAV:  11    -0.193118370166E+04   -0.13088E-04   -0.75228E-04  1232   0.473E-02
   1 F= -.19311837E+04 E0= -.19311837E+04  d E =-.945830E-45  mag=     6.0000

  free  energy   TOTEN  =     -1931.18370166 eV
  energy  without entropy=    -1931.18370166  energy(sigma->0) =    -1931.18370166
```

It has 4 holes more than the nominal charges would give. It started from PET-MAD's structure, with the bonds round one or two ions bent to hold the extra charge, slightly shaken. In 20 steps F fell by 1.21 eV, E0 ended at −1931.1837 eV, and the largest force ended at 0.066 eV/Å. The cell's moment is 6.00 μB, against 8.00 without the defect. The relaxation and the second sampling of k took 128 min of wall time on 16 CPU cores.

Its atoms are N 1 to 17, V 18 to 25, Se 26 to 57 and Ba 58 to 97. These are the relaxed atoms nearest to the defect, and any others that moved far, with the moments that VASP found in their spheres.

| Atom | From the defect (Å) | Offset x, y, z (Å) | Moved (Å) | Moment (μB) |
|---|---|---|---|---|
| N17 (the defect's) | 0.00 | 0.00 0.00 0.00 |  | 0.00 |
| Se34 | 1.90 | 1.03 1.13 −1.13 | 0.05 | 0.00 |
| Ba71 | 2.65 | 1.05 −2.04 −1.33 | 0.12 | 0.00 |
| Ba72 | 2.66 | 1.28 1.04 2.09 | 0.12 | 0.01 |
| Ba64 | 2.69 | −2.21 1.09 −1.09 | 0.10 | 0.00 |
| Ba65 | 2.78 | −1.72 −1.63 1.45 | 0.47 | 0.00 |
| N4 | 3.46 | −2.64 1.20 1.89 | 0.27 | −0.07 |
| Se31 | 3.59 | −2.36 −2.17 −1.60 | 0.25 | 0.00 |
| Se35 | 3.67 | 1.70 −2.16 2.43 | 0.36 | 0.00 |
| N7 | 3.91 | −0.89 −0.32 3.80 | 0.08 | −0.07 |
| V19 | 4.15 | −1.95 1.21 3.46 | 0.15 | 0.60 |
| N8 | 4.58 | 4.11 1.07 1.70 | 0.06 | −0.10 |
| V20 | 4.65 | −0.07 −2.01 4.20 | 0.03 | 0.88 |
| Ba74 | 4.69 | 4.42 1.13 −1.10 | 0.06 | 0.00 |

These pairs are much closer than any of their kind in the perfect crystal: Se–N at 1.90 Å.

VASP's levels round the last filled one were these, in eV.

```
 spin component 1
 k-point     1 :       0.2300    0.1450    0.2500
  band No.  band energies     occupation
    380       2.2916      1.00000
    381       2.4470      1.00000
    382       2.4790      1.00000
    383       2.5632      1.00000
    384       2.6061      1.00000
    385       2.6443      1.00000
    386       3.5082      0.00000
    387       3.5876      0.00000
    388       3.7669      0.00000
    389       3.8770      0.00000
    390       3.9172      0.00000
    391       3.9622      0.00000
 spin component 2
 k-point     1 :       0.2300    0.1450    0.2500
  band No.  band energies     occupation
    374       1.1938      1.00000
    375       1.2567      1.00000
    376       1.2689      1.00000
    377       1.4003      1.00000
    378       2.0151      1.00000
    379       2.0393      1.00000
    380       3.8060      0.00000
    381       3.8590      0.00000
    382       3.9056      0.00000
    383       3.9980      0.00000
    384       4.0252      0.00000
    385       4.1278      0.00000
```

The mean potential at the atoms differs from the perfect cell's so that +0.040 eV is added to each, and the perfect cell's highest filled level, 2.770 eV, is taken away. The shares are from VASP's projections on the atoms.

| Spin | Band | Level (eV) | Filling | Atoms spanned | Largest shares |
|---|---|---|---|---|---|
| up | 385 | −0.09 | 1.00 | 8.7 | V22 23%, V19 14%, V20 13% |
| up | 386 | 0.78 | 0.00 | 5 | V21 33%, V18 26%, V19 11% |
| down | 379 | −0.69 | 1.00 | 2.9 | N17 55%, Se34 17%, Ba72 6% |
| down | 380 | 1.08 | 0.00 | 32.1 | V21 9%, V19 7%, V18 7% |

VASP's potentials at the atoms were these, in eV.

```
       1 -67.9545       2 -67.9842       3 -68.1959       4 -67.9743       5 -67.9496
       6 -68.0364       7 -68.1336       8 -67.9638       9 -67.7692      10 -68.2020
      11 -68.0421      12 -67.6615      13 -67.8598      14 -68.2322      15 -68.0796
      16 -67.7151      17 -67.6353      18 -55.6100      19 -55.8587      20 -55.5889
      21 -55.7690      22 -55.4414      23 -55.3409      24 -55.7046      25 -55.3388
      26 -59.0646      27 -59.3445      28 -59.5486      29 -59.0470      30 -58.8361
      31 -58.8023      32 -58.8108      33 -59.0924      34 -60.2069      35 -59.3523
      36 -59.4551      37 -59.0779      38 -58.8642      39 -58.9966      40 -58.7914
      41 -59.1104      42 -59.0475      43 -59.3447      44 -59.3391      45 -59.0790
      46 -58.7945      47 -59.0551      48 -58.8695      49 -59.0677      50 -59.0110
      51 -59.4323      52 -59.3258      53 -59.0738      54 -58.8275      55 -59.0316
      56 -58.8627      57 -59.0609      58 -42.4095      59 -41.9240      60 -42.0653
      61 -42.2922      62 -42.0810      63 -42.1101      64 -41.8076      65 -41.9838
      66 -42.0897      67 -42.1671      68 -42.4204      69 -41.9856      70 -42.0363
      71 -41.9578      72 -41.6791      73 -42.1395      74 -42.1410      75 -42.0802
      76 -42.0550      77 -42.1209      78 -42.3804      79 -41.9932      80 -42.0309
      81 -42.4607      82 -42.0578      83 -42.0841      84 -41.9720      85 -41.9413
      86 -42.0049      87 -42.1367      88 -42.3878      89 -42.0186      90 -42.0369
      91 -42.4462      92 -42.0520      93 -42.0924      94 -42.0382      95 -42.0226
      96 -42.0330      97 -42.1718
```

The point-charge model gives +0.105 eV for the images. Beyond 6.66 Å the 50 far atoms' potentials differ from the model's by +0.064 V, with a scatter of 0.128 V. So E_corr = 0.105 − (+1)(0.064) = +0.041 eV.

E_defect − E_perfect = −1931.1837 − (−1921.0427) = −10.141 eV.

With the second sampling of k the same atoms gave this.

```
   1 F= -.19312994E+04 E0= -.19312994E+04  d E =-.110286E-20  mag=     6.0000
```

There the difference is −1931.2994 − (−1921.2049) = −10.094 eV. The error bar is √(0.047² + 0.128² + 0.001²), which is rounded to 0.14 eV.

Against the pure elements, with E_F = 0, E_f = −10.141 + (0.041) − (−8.919) + (+1)(2.756) = 1.57 ± 0.14 eV. It becomes 1.57 − (0.12) = 1.46 eV when N-rich and 1.57 − (−2.20) = 3.77 eV when N-poor.

##### Charge 0

VASP printed this energy after each step of the relaxation, in eV, and then these last iterations.

```
   1 F= -.19277450E+04 E0= -.19277450E+04  d E =-.150109E-18  mag=     6.9999
   1 F= -.19279589E+04 E0= -.19279589E+04  d E =-.192796E+04  mag=     7.0000
   2 F= -.19280294E+04 E0= -.19280294E+04  d E =-.192803E+04  mag=     7.0000
   3 F= -.19280667E+04 E0= -.19280667E+04  d E =-.192807E+04  mag=     7.0000
   4 F= -.19280840E+04 E0= -.19280840E+04  d E =-.192808E+04  mag=     7.0000
   5 F= -.19280907E+04 E0= -.19280907E+04  d E =-.192809E+04  mag=     7.0000
   6 F= -.19280928E+04 E0= -.19280928E+04  d E =-.192809E+04  mag=     7.0000
   7 F= -.19280939E+04 E0= -.19280939E+04  d E =-.192809E+04  mag=     7.0000
   8 F= -.19280944E+04 E0= -.19280944E+04  d E =-.192809E+04  mag=     7.0000
   9 F= -.19280949E+04 E0= -.19280949E+04  d E =-.192809E+04  mag=     7.0000
  10 F= -.19280950E+04 E0= -.19280950E+04  d E =-.192810E+04  mag=     7.0000
   1 F= -.19280955E+04 E0= -.19280955E+04  d E =-.181323E-34  mag=     7.0000

       N       E                     dE             d eps       ncg     rms          rms(c)
...
DAV:   3    -0.192811538485E+04    0.26027E-01   -0.30816E-02  1720   0.380E-01    0.579E-01
DAV:   4    -0.192809457948E+04    0.20805E-01   -0.92009E-02  1736   0.581E-01    0.222E-01
DAV:   5    -0.192809644839E+04   -0.18689E-02   -0.25439E-02  1736   0.251E-01    0.237E-01
DAV:   6    -0.192809587507E+04    0.57331E-03   -0.35490E-03  1880   0.106E-01    0.151E-01
DAV:   7    -0.192809566655E+04    0.20852E-03   -0.10138E-03  1344   0.588E-02    0.119E-01
DAV:   8    -0.192809550317E+04    0.16338E-03   -0.25488E-04   920   0.439E-02
   1 F= -.19280955E+04 E0= -.19280955E+04  d E =-.181323E-34  mag=     7.0000

  free  energy   TOTEN  =     -1928.09550317 eV
  energy  without entropy=    -1928.09550317  energy(sigma->0) =    -1928.09550317
```

It has 3 holes more than the nominal charges would give. It started from PET-MAD's structure, slightly shaken. In 12 steps F fell by 0.35 eV, E0 ended at −1928.0955 eV, and the largest force ended at 0.031 eV/Å. The cell's moment is 7.00 μB, against 8.00 without the defect. The relaxation and the second sampling of k took 62 min of wall time on 16 CPU cores.

Its atoms are N 1 to 17, V 18 to 25, Se 26 to 57 and Ba 58 to 97. These are the relaxed atoms nearest to the defect, and any others that moved far, with the moments that VASP found in their spheres.

| Atom | From the defect (Å) | Offset x, y, z (Å) | Moved (Å) | Moment (μB) |
|---|---|---|---|---|
| N17 (the defect's) | 0.00 | 0.00 0.00 0.00 |  | 0.00 |
| Se34 | 1.90 | 1.03 1.12 −1.14 | 0.06 | 0.00 |
| Ba71 | 2.65 | 1.05 −2.05 −1.31 | 0.12 | 0.00 |
| Ba72 | 2.67 | 1.32 1.02 2.08 | 0.12 | 0.01 |
| Ba64 | 2.69 | −2.21 1.08 −1.08 | 0.10 | 0.00 |
| Ba65 | 2.81 | −1.76 −1.62 1.46 | 0.46 | 0.00 |
| N4 | 3.47 | −2.66 1.18 1.89 | 0.27 | −0.07 |
| Se31 | 3.60 | −2.36 −2.18 −1.61 | 0.25 | 0.00 |
| Se35 | 3.68 | 1.68 −2.20 2.42 | 0.35 | 0.00 |
| N7 | 3.90 | −0.89 −0.30 3.78 | 0.11 | −0.06 |
| V19 | 4.15 | −1.96 1.21 3.45 | 0.15 | 0.53 |
| N8 | 4.53 | 4.11 0.98 1.66 | 0.06 | −0.12 |
| V20 | 4.65 | −0.08 −1.99 4.20 | 0.02 | 0.89 |
| Ba74 | 4.68 | 4.42 1.12 −1.08 | 0.05 | 0.00 |

These pairs are much closer than any of their kind in the perfect crystal: Se–N at 1.90 Å.

VASP's levels round the last filled one were these, in eV.

```
 spin component 1
 k-point     1 :       0.2300    0.1450    0.2500
  band No.  band energies     occupation
    381       2.4821      1.00000
    382       2.5904      1.00000
    383       2.6129      1.00000
    384       2.6321      1.00000
    385       2.6828      1.00000
    386       2.7188      1.00000
    387       3.5991      0.00000
    388       3.7613      0.00000
    389       3.8653      0.00000
    390       3.9309      0.00000
    391       3.9519      0.00000
    392       4.0322      0.00000
 spin component 2
 k-point     1 :       0.2300    0.1450    0.2500
  band No.  band energies     occupation
    374       1.2522      1.00000
    375       1.3106      1.00000
    376       1.3225      1.00000
    377       1.4548      1.00000
    378       1.9953      1.00000
    379       2.0215      1.00000
    380       3.8142      0.00000
    381       3.8777      0.00000
    382       3.9526      0.00000
    383       3.9818      0.00000
    384       4.1120      0.00000
    385       4.1594      0.00000
```

The mean potential at the atoms differs from the perfect cell's so that +0.012 eV is added to each, and the perfect cell's highest filled level, 2.770 eV, is taken away. The shares are from VASP's projections on the atoms.

| Spin | Band | Level (eV) | Filling | Atoms spanned | Largest shares |
|---|---|---|---|---|---|
| up | 386 | −0.04 | 1.00 | 9.5 | V18 22%, V25 14%, V21 12% |
| up | 387 | 0.84 | 0.00 | 3.5 | V19 40%, V20 36%, V23 3% |
| down | 379 | −0.74 | 1.00 | 2.9 | N17 55%, Se34 16%, Ba72 7% |
| down | 380 | 1.06 | 0.00 | 43.1 | V19 8%, V20 5%, Ba58 3% |

E_defect − E_perfect = −1928.0955 − (−1921.0427) = −7.053 eV.

With the second sampling of k the same atoms gave this.

```
   1 F= -.19282109E+04 E0= -.19282109E+04  d E =-.115567E-13  mag=     7.0000
```

There the difference is −1928.2109 − (−1921.2049) = −7.006 eV. The error bar is √(0.047² + 0.001²), which is rounded to 0.05 eV.

Against the pure elements, with E_F = 0, E_f = −7.053 − (−8.919) = 1.87 ± 0.05 eV. It becomes 1.87 − (0.12) = 1.75 eV when N-rich and 1.87 − (−2.20) = 4.07 eV when N-poor.

##### Charge −1

VASP printed this energy after each step of the relaxation, in eV, and then these last iterations.

```
   1 F= -.19240225E+04 E0= -.19240225E+04  d E =-.475532E-37  mag=     8.0011
   1 F= -.19244426E+04 E0= -.19244426E+04  d E =-.192444E+04  mag=     8.0000
   2 F= -.19246729E+04 E0= -.19246729E+04  d E =-.192467E+04  mag=     8.0000
   3 F= -.19247827E+04 E0= -.19247827E+04  d E =-.192478E+04  mag=     7.9998
   4 F= -.19248197E+04 E0= -.19248197E+04  d E =-.192482E+04  mag=     8.0001
   5 F= -.19248397E+04 E0= -.19248397E+04  d E =-.192484E+04  mag=     8.0000
   6 F= -.19248517E+04 E0= -.19248517E+04  d E =-.192485E+04  mag=     8.0000
   7 F= -.19248616E+04 E0= -.19248616E+04  d E =-.192486E+04  mag=     8.0001
   8 F= -.19248671E+04 E0= -.19248671E+04  d E =-.192487E+04  mag=     8.0001
   9 F= -.19248719E+04 E0= -.19248719E+04  d E =-.192487E+04  mag=     8.0001
  10 F= -.19248736E+04 E0= -.19248736E+04  d E =-.192487E+04  mag=     8.0001
  11 F= -.19248759E+04 E0= -.19248759E+04  d E =-.192488E+04  mag=     8.0000
  12 F= -.19248768E+04 E0= -.19248768E+04  d E =-.192488E+04  mag=     7.9998
  13 F= -.19248776E+04 E0= -.19248776E+04  d E =-.192488E+04  mag=     8.0000
  14 F= -.19248779E+04 E0= -.19248779E+04  d E =-.192488E+04  mag=     8.0000
  15 F= -.19248781E+04 E0= -.19248781E+04  d E =-.192488E+04  mag=     8.0000
  16 F= -.19248783E+04 E0= -.19248783E+04  d E =-.192488E+04  mag=     8.0000
   1 F= -.19248786E+04 E0= -.19248786E+04  d E =-.191328E-12  mag=     8.0000

       N       E                     dE             d eps       ncg     rms          rms(c)
...
DAV:   2    -0.192490149889E+04    0.11314E-01   -0.83223E-02  1712   0.579E-01    0.661E-01
DAV:   3    -0.192488834883E+04    0.13150E-01   -0.15719E-02  1760   0.293E-01    0.448E-01
DAV:   4    -0.192487831337E+04    0.10035E-01   -0.46381E-02  1896   0.437E-01    0.205E-01
DAV:   5    -0.192487917110E+04   -0.85773E-03   -0.11464E-02  1728   0.173E-01    0.199E-01
DAV:   6    -0.192487871352E+04    0.45758E-03   -0.29004E-03  1664   0.974E-02    0.118E-01
DAV:   7    -0.192487856968E+04    0.14384E-03   -0.14006E-03  1608   0.740E-02
   1 F= -.19248786E+04 E0= -.19248786E+04  d E =-.191328E-12  mag=     8.0000

  free  energy   TOTEN  =     -1924.87856968 eV
  energy  without entropy=    -1924.87856968  energy(sigma->0) =    -1924.87856968
```

It has 2 holes more than the nominal charges would give. It started from PET-MAD's structure, with the bonds round one or two ions bent to hold the extra charge, slightly shaken. In 18 steps F fell by 0.86 eV, E0 ended at −1924.8786 eV, and the largest force ended at 0.030 eV/Å. The cell's moment is 8.00 μB, against 8.00 without the defect. The relaxation and the second sampling of k took 59 min of wall time on 16 CPU cores.

Its atoms are N 1 to 17, V 18 to 25, Se 26 to 57 and Ba 58 to 97. These are the relaxed atoms nearest to the defect, and any others that moved far, with the moments that VASP found in their spheres.

| Atom | From the defect (Å) | Offset x, y, z (Å) | Moved (Å) | Moment (μB) |
|---|---|---|---|---|
| N17 (the defect's) | 0.00 | 0.00 0.00 0.00 |  | 0.00 |
| Se34 | 1.90 | 1.02 1.12 −1.14 | 0.08 | 0.00 |
| Ba71 | 2.62 | 1.03 −2.05 −1.27 | 0.12 | 0.00 |
| Ba72 | 2.65 | 1.25 1.00 2.11 | 0.14 | 0.01 |
| Ba64 | 2.68 | −2.22 1.09 −1.02 | 0.10 | 0.00 |
| Ba65 | 2.85 | −1.79 −1.62 1.51 | 0.44 | 0.00 |
| N4 | 3.45 | −2.68 1.15 1.84 | 0.19 | −0.12 |
| Se31 | 3.59 | −2.38 −2.18 −1.57 | 0.24 | 0.00 |
| Se35 | 3.64 | 1.63 −2.20 2.39 | 0.30 | 0.00 |
| N7 | 3.98 | −0.95 −0.35 3.85 | 0.04 | −0.14 |
| V19 | 4.15 | −1.97 1.26 3.42 | 0.12 | 1.09 |
| N8 | 4.52 | 4.08 0.99 1.69 | 0.04 | −0.12 |
| Ba74 | 4.65 | 4.39 1.12 −1.05 | 0.05 | 0.00 |
| Ba81 | 4.67 | 1.11 4.35 −1.29 | 0.05 | 0.00 |

These pairs are much closer than any of their kind in the perfect crystal: Se–N at 1.90 Å.

VASP's levels round the last filled one were these, in eV.

```
 spin component 1
 k-point     1 :       0.2300    0.1450    0.2500
  band No.  band energies     occupation
    382       2.6080      1.00000
    383       2.6638      1.00000
    384       2.6861      1.00000
    385       2.7196      1.00000
    386       2.7739      1.00000
    387       2.8516      1.00000
    388       3.7487      0.00000
    389       3.8528      0.00000
    390       3.9114      0.00000
    391       3.9584      0.00000
    392       4.0156      0.00000
    393       4.0905      0.00000
 spin component 2
 k-point     1 :       0.2300    0.1450    0.2500
  band No.  band energies     occupation
    374       1.2926      1.00000
    375       1.3472      1.00000
    376       1.3654      1.00000
    377       1.4941      1.00000
    378       2.0135      1.00000
    379       2.0484      1.00000
    380       3.8081      0.00000
    381       3.8705      0.00000
    382       3.9493      0.00000
    383       4.0955      0.00000
    384       4.1138      0.00000
    385       4.1667      0.00000
```

The mean potential at the atoms differs from the perfect cell's so that −0.015 eV is added to each, and the perfect cell's highest filled level, 2.770 eV, is taken away. The shares are from VASP's projections on the atoms.

| Spin | Band | Level (eV) | Filling | Atoms spanned | Largest shares |
|---|---|---|---|---|---|
| up | 387 | 0.07 | 1.00 | 6 | V19 29%, V20 25%, V23 11% |
| up | 388 | 0.96 | 0.00 | 47.8 | V21 4%, Ba88 4%, V24 3% |
| down | 379 | −0.74 | 1.00 | 2.9 | N17 55%, Se34 17%, Ba72 7% |
| down | 380 | 1.02 | 0.00 | 47.9 | Ba88 4%, Ba58 4%, Ba78 4% |

VASP's potentials at the atoms were these, in eV.

```
       1 -67.6661       2 -67.8947       3 -67.9153       4 -67.5625       5 -67.6292
       6 -67.9315       7 -67.8308       8 -67.5981       9 -67.6262      10 -67.9166
      11 -67.9418      12 -67.5429      13 -67.6458      14 -67.8979      15 -67.9209
      16 -67.6004      17 -67.6333      18 -55.2330      19 -55.1030      20 -55.2105
      21 -55.1887      22 -55.1762      23 -55.1246      24 -55.2269      25 -55.1854
      26 -59.0987      27 -59.2333      28 -59.2956      29 -59.0979      30 -58.9331
      31 -58.8795      32 -58.9188      33 -59.1579      34 -60.2429      35 -59.2065
      36 -59.2749      37 -59.1279      38 -58.9642      39 -59.0724      40 -58.8991
      41 -59.1857      42 -59.1340      43 -59.2729      44 -59.3071      45 -59.1468
      46 -58.9245      47 -59.1338      48 -58.9812      49 -59.1724      50 -59.0874
      51 -59.2976      52 -59.3165      53 -59.1526      54 -58.9596      55 -59.1058
      56 -58.9607      57 -59.1586      58 -42.4378      59 -42.0445      60 -42.1689
      61 -42.3465      62 -41.9749      63 -41.9766      64 -41.7881      65 -41.8982
      66 -41.9598      67 -42.1812      68 -42.4648      69 -42.1089      70 -42.1529
      71 -41.9935      72 -41.6105      73 -42.0156      74 -42.1325      75 -41.9333
      76 -41.9497      77 -42.1392      78 -42.4767      79 -42.1229      80 -42.1775
      81 -42.5195      82 -42.0566      83 -42.0777      84 -42.0318      85 -41.8937
      86 -41.9759      87 -42.1734      88 -42.4920      89 -42.1439      90 -42.1706
      91 -42.4886      92 -42.0251      93 -42.0814      94 -42.1127      95 -41.9284
      96 -41.9860      97 -42.1796
```

The point-charge model gives +0.105 eV for the images. Beyond 6.66 Å the 50 far atoms' potentials differ from the model's by −0.025 V, with a scatter of 0.028 V. So E_corr = 0.105 − (−1)(−0.025) = +0.080 eV.

E_defect − E_perfect = −1924.8786 − (−1921.0427) = −3.836 eV.

With the second sampling of k the same atoms gave this.

```
   1 F= -.19250008E+04 E0= -.19250008E+04  d E =-.908545E-12  mag=     8.0002
```

There the difference is −1925.0008 − (−1921.2049) = −3.796 eV. The error bar is √(0.040² + 0.028² + 0.001²), which is rounded to 0.05 eV.

Against the pure elements, with E_F = 0, E_f = −3.836 + (0.080) − (−8.919) + (−1)(2.756) = 2.41 ± 0.05 eV. It becomes 2.41 − (0.12) = 2.29 eV when N-rich and 2.41 − (−2.20) = 4.61 eV when N-poor.

##### Charge −2

VASP printed this energy after each step of the relaxation, in eV, and then these last iterations.

```
   1 F= -.19207933E+04 E0= -.19207932E+04  d E =-.122895E-03  mag=     8.9995
   1 F= -.19209697E+04 E0= -.19209697E+04  d E =-.192097E+04  mag=     8.9989
   2 F= -.19210636E+04 E0= -.19210636E+04  d E =-.192106E+04  mag=     8.9993
   3 F= -.19211203E+04 E0= -.19211203E+04  d E =-.192112E+04  mag=     8.9997
   4 F= -.19211354E+04 E0= -.19211354E+04  d E =-.192114E+04  mag=     8.9997
   5 F= -.19211416E+04 E0= -.19211416E+04  d E =-.192114E+04  mag=     8.9996
   6 F= -.19211425E+04 E0= -.19211425E+04  d E =-.192114E+04  mag=     8.9995
   7 F= -.19211444E+04 E0= -.19211444E+04  d E =-.192114E+04  mag=     8.9995
   8 F= -.19211443E+04 E0= -.19211443E+04  d E =-.192114E+04  mag=     8.9996
   9 F= -.19211452E+04 E0= -.19211452E+04  d E =-.192115E+04  mag=     8.9996
  10 F= -.19211455E+04 E0= -.19211454E+04  d E =-.192115E+04  mag=     8.9995
   1 F= -.19211461E+04 E0= -.19211461E+04  d E =-.225548E-04  mag=     8.9996

       N       E                     dE             d eps       ncg     rms          rms(c)
...
DAV:   2    -0.192118517447E+04    0.19337E-01   -0.13320E-01  1728   0.691E-01    0.811E-01
DAV:   3    -0.192116332828E+04    0.21846E-01   -0.24707E-02  1728   0.357E-01    0.562E-01
DAV:   4    -0.192114449248E+04    0.18836E-01   -0.87461E-02  1784   0.584E-01    0.224E-01
DAV:   5    -0.192114673490E+04   -0.22424E-02   -0.25171E-02  1768   0.255E-01    0.240E-01
DAV:   6    -0.192114617255E+04    0.56235E-03   -0.38374E-03  1864   0.108E-01    0.147E-01
DAV:   7    -0.192114606597E+04    0.10658E-03   -0.13513E-03  1528   0.638E-02
   1 F= -.19211461E+04 E0= -.19211461E+04  d E =-.225548E-04  mag=     8.9996

  free  energy   TOTEN  =     -1921.14606597 eV
  energy  without entropy=    -1921.14604341  energy(sigma->0) =    -1921.14605469
```

It started from PET-MAD's structure, with the bonds round one or two ions bent to hold the extra charge, slightly shaken. In 12 steps F fell by 0.35 eV, E0 ended at −1921.1461 eV, and the largest force ended at 0.027 eV/Å. The cell's moment is 9.00 μB, against 8.00 without the defect. The relaxation and the second sampling of k took 33 min of wall time on 16 CPU cores.

Its atoms are N 1 to 17, V 18 to 25, Se 26 to 57 and Ba 58 to 97. These are the relaxed atoms nearest to the defect, and any others that moved far, with the moments that VASP found in their spheres.

| Atom | From the defect (Å) | Offset x, y, z (Å) | Moved (Å) | Moment (μB) |
|---|---|---|---|---|
| N17 (the defect's) | 0.00 | 0.00 0.00 0.00 |  | 0.00 |
| Se34 | 1.90 | 1.03 1.12 −1.14 | 0.07 | 0.00 |
| Ba71 | 2.63 | 1.04 −2.05 −1.28 | 0.13 | 0.01 |
| Ba72 | 2.66 | 1.27 1.01 2.11 | 0.13 | 0.01 |
| Ba64 | 2.68 | −2.22 1.09 −1.03 | 0.09 | 0.00 |
| Ba65 | 2.82 | −1.77 −1.61 1.49 | 0.45 | 0.01 |
| N4 | 3.43 | −2.67 1.14 1.83 | 0.19 | −0.12 |
| Se31 | 3.59 | −2.37 −2.18 −1.58 | 0.25 | 0.00 |
| Se35 | 3.63 | 1.65 −2.19 2.37 | 0.28 | 0.00 |
| N7 | 3.97 | −0.93 −0.35 3.84 | 0.04 | −0.14 |
| V19 | 4.13 | −1.96 1.26 3.42 | 0.11 | 1.10 |
| N8 | 4.53 | 4.10 0.99 1.67 | 0.05 | −0.12 |
| Ba74 | 4.66 | 4.40 1.12 −1.06 | 0.04 | 0.00 |
| V20 | 4.68 | −0.12 −2.00 4.22 | 0.02 | 1.07 |

These pairs are much closer than any of their kind in the perfect crystal: Se–N at 1.90 Å.

VASP's levels round the last filled one were these, in eV.

```
 spin component 1
 k-point     1 :       0.2300    0.1450    0.2500
  band No.  band energies     occupation
    383       2.6675      1.00000
    384       2.6867      1.00000
    385       2.7191      1.00000
    386       2.7667      1.00000
    387       2.8482      1.00000
    388       3.7113      0.99979
    389       3.8341      0.00000
    390       3.8926      0.00000
    391       3.9444      0.00000
    392       3.9941      0.00000
    393       4.0648      0.00000
    394       4.1356      0.00000
 spin component 2
 k-point     1 :       0.2300    0.1450    0.2500
  band No.  band energies     occupation
    374       1.2804      1.00000
    375       1.3376      1.00000
    376       1.3570      1.00000
    377       1.4841      1.00000
    378       1.9956      1.00000
    379       2.0232      1.00000
    380       3.8110      0.00021
    381       3.8695      0.00000
    382       3.9495      0.00000
    383       4.1027      0.00000
    384       4.1124      0.00000
    385       4.1658      0.00000
```

The mean potential at the atoms differs from the perfect cell's so that −0.012 eV is added to each, and the perfect cell's highest filled level, 2.770 eV, is taken away. The shares are from VASP's projections on the atoms.

| Spin | Band | Level (eV) | Filling | Atoms spanned | Largest shares |
|---|---|---|---|---|---|
| up | 388 | 0.93 | 1.00 | 47.8 | V21 4%, V24 4%, V25 4% |
| up | 389 | 1.05 | 0.00 | 41 | V18 5%, V22 5%, V25 5% |
| down | 379 | −0.76 | 1.00 | 2.9 | N17 55%, Se34 16%, Ba72 7% |
| down | 380 | 1.03 | 0.00 | 50 | Ba88 4%, Ba58 4%, Ba78 4% |

The defect, or an ion beside it, has given up one or more of the electrons that its nominal charge would keep. The orbital that holds the electron, or part of it, spans 47.8 atoms and lies near the conduction band's edge, so the electron has gone to the band. From this start the defect doesn't localise that carrier, so this isn't counted as a charge state of its own. The carrier is taken as free, which leaves out any weaker binding.

##### Charge −3, started in void 1, away from the host's anions

VASP printed this energy after each step of the relaxation, in eV, and then these last iterations.

```
   1 F= -.19151106E+04 E0= -.19151106E+04  d E =-.788751E-04  mag=     8.0000
   1 F= -.19161990E+04 E0= -.19161990E+04  d E =-.191620E+04  mag=     8.0000
   2 F= -.19166101E+04 E0= -.19166101E+04  d E =-.191661E+04  mag=     8.0000
   3 F= -.19167715E+04 E0= -.19167715E+04  d E =-.191677E+04  mag=     8.0000
   4 F= -.19170303E+04 E0= -.19170303E+04  d E =-.191703E+04  mag=     8.0000
   5 F= -.19171048E+04 E0= -.19171048E+04  d E =-.191710E+04  mag=     8.0000
   6 F= -.19171332E+04 E0= -.19171332E+04  d E =-.191713E+04  mag=     8.0000
   7 F= -.19171486E+04 E0= -.19171486E+04  d E =-.191715E+04  mag=     8.0000
   8 F= -.19171517E+04 E0= -.19171517E+04  d E =-.191715E+04  mag=     8.0000
   9 F= -.19171580E+04 E0= -.19171580E+04  d E =-.191716E+04  mag=     8.0000
  10 F= -.19171593E+04 E0= -.19171593E+04  d E =-.191716E+04  mag=     8.0000
  11 F= -.19171617E+04 E0= -.19171617E+04  d E =-.191716E+04  mag=     8.0000
  12 F= -.19171631E+04 E0= -.19171631E+04  d E =-.191716E+04  mag=     8.0000
  13 F= -.19171627E+04 E0= -.19171627E+04  d E =-.191716E+04  mag=     8.0000
  14 F= -.19171649E+04 E0= -.19171649E+04  d E =-.191716E+04  mag=     8.0000
  15 F= -.19171654E+04 E0= -.19171654E+04  d E =-.191717E+04  mag=     8.0000
  16 F= -.19171660E+04 E0= -.19171660E+04  d E =-.191717E+04  mag=     8.0000
  17 F= -.19171655E+04 E0= -.19171655E+04  d E =-.191717E+04  mag=     8.0000
  18 F= -.19171670E+04 E0= -.19171670E+04  d E =-.191717E+04  mag=     8.0000
   1 F= -.19171671E+04 E0= -.19171671E+04  d E =-.871940E-22  mag=     8.0000

       N       E                     dE             d eps       ncg     rms          rms(c)
DAV:   1    -0.191716709315E+04   -0.19172E+04   -0.35512E-04   888   0.408E-02    0.529E-02
DAV:   2    -0.191716709805E+04   -0.48960E-05   -0.94286E-05   848   0.237E-02    0.263E-02
DAV:   3    -0.191716710143E+04   -0.33810E-05   -0.41877E-05   824   0.139E-02
   1 F= -.19171671E+04 E0= -.19171671E+04  d E =-.871940E-22  mag=     8.0000

  free  energy   TOTEN  =     -1917.16710143 eV
  energy  without entropy=    -1917.16710143  energy(sigma->0) =    -1917.16710143
```

At this charge every ion could keep its nominal one. It started from the perfect crystal's positions, slightly shaken. In 20 steps F fell by 2.06 eV, E0 ended at −1917.1671 eV, and the largest force ended at 0.072 eV/Å. The cell's moment is 8.00 μB, against 8.00 without the defect. The relaxation and the second sampling of k took 183 min of wall time on 16 CPU cores.

Its atoms are N 1 to 17, V 18 to 25, Se 26 to 57 and Ba 58 to 97. These are the relaxed atoms nearest to the defect, and any others that moved far, with the moments that VASP found in their spheres.

| Atom | From the defect (Å) | Offset x, y, z (Å) | Moved (Å) | Moment (μB) |
|---|---|---|---|---|
| N17 (the defect's) | 0.00 | 0.00 0.00 0.00 |  | −0.01 |
| Ba68 | 2.43 | 1.40 1.43 −1.38 | 0.28 | 0.00 |
| Ba77 | 2.49 | −1.45 −1.37 −1.48 | 0.40 | 0.00 |
| Ba69 | 2.50 | 1.48 −1.42 1.43 | 0.27 | 0.00 |
| Ba70 | 2.55 | −1.43 1.41 1.58 | 0.49 | 0.00 |
| Se41 | 3.19 | −2.09 1.86 −1.54 | 0.41 | 0.00 |
| Se40 | 3.27 | −1.91 −1.77 1.97 | 0.42 | 0.00 |
| Se38 | 3.31 | 1.88 1.79 2.06 | 0.45 | 0.00 |
| Se37 | 3.36 | 1.95 −1.79 −2.06 | 0.46 | 0.00 |
| N5 | 5.07 | −1.34 −1.61 −4.61 | 0.11 | −0.12 |
| Se57 | 5.25 | −1.75 −4.77 −1.30 | 0.07 | 0.00 |
| Ba76 | 5.25 | −1.90 1.80 −4.55 | 0.07 | 0.01 |
| Ba88 | 5.27 | 1.57 −4.80 −1.48 | 0.05 | 0.00 |
| Se39 | 5.31 | 1.64 −1.55 4.80 | 0.05 | 0.00 |

VASP's levels round the last filled one were these, in eV.

```
 spin component 1
 k-point     1 :       0.2300    0.1450    0.2500
  band No.  band energies     occupation
    383       2.5991      1.00000
    384       2.6297      1.00000
    385       2.6781      1.00000
    386       2.9578      1.00000
    387       3.0466      1.00000
    388       3.0685      1.00000
    389       3.7179      0.00000
    390       3.7999      0.00000
    391       3.8423      0.00000
    392       3.9246      0.00000
    393       4.0633      0.00000
    394       4.0693      0.00000
 spin component 2
 k-point     1 :       0.2300    0.1450    0.2500
  band No.  band energies     occupation
    375       1.2413      1.00000
    376       1.2658      1.00000
    377       1.3501      1.00000
    378       2.9454      1.00000
    379       3.0368      1.00000
    380       3.0588      1.00000
    381       3.8100      0.00000
    382       3.8396      0.00000
    383       3.9630      0.00000
    384       4.0862      0.00000
    385       4.1074      0.00000
    386       4.1477      0.00000
```

The mean potential at the atoms differs from the perfect cell's so that +0.001 eV is added to each, and the perfect cell's highest filled level, 2.770 eV, is taken away. The shares are from VASP's projections on the atoms.

| Spin | Band | Level (eV) | Filling | Atoms spanned | Largest shares |
|---|---|---|---|---|---|
| up | 386 | 0.19 | 1.00 | 2.7 | N17 59%, Ba70 12%, Ba77 7% |
| up | 387 | 0.28 | 1.00 | 2.8 | N17 58%, Ba77 9%, Ba69 9% |
| up | 388 | 0.30 | 1.00 | 2.7 | N17 58%, Ba68 14%, Ba69 7% |
| up | 389 | 0.95 | 0.00 | 39.9 | V22 5%, V24 5%, V23 4% |
| down | 378 | 0.18 | 1.00 | 2.5 | N17 61%, Ba70 13%, Ba77 7% |
| down | 379 | 0.27 | 1.00 | 2.7 | N17 59%, Ba77 10%, Ba69 8% |
| down | 380 | 0.29 | 1.00 | 2.7 | N17 59%, Ba68 14%, Ba69 8% |
| down | 381 | 1.04 | 0.00 | 49.8 | Ba61 4%, Ba91 4%, Ba81 4% |

VASP's potentials at the atoms were these, in eV.

```
       1 -67.7372       2 -68.0905       3 -68.0553       4 -67.7661       5 -67.7449
       6 -68.0782       7 -68.0042       8 -67.7816       9 -67.7658      10 -68.0518
      11 -68.0960      12 -67.7796      13 -67.7410      14 -68.0469      15 -68.0663
      16 -67.7928      17 -65.4451      18 -55.2879      19 -55.2948      20 -55.2521
      21 -55.3160      22 -55.3081      23 -55.3223      24 -55.3083      25 -55.3421
      26 -59.1757      27 -59.4776      28 -59.4250      29 -59.0421      30 -58.8113
      31 -59.1862      32 -58.8607      33 -59.0057      34 -59.0904      35 -59.4956
      36 -59.3802      37 -58.7975      38 -58.5168      39 -59.0928      40 -58.6093
      41 -58.7381      42 -59.2721      43 -59.4746      44 -59.4699      45 -59.0526
      46 -58.9570      47 -59.2153      48 -58.8922      49 -59.1445      50 -59.2185
      51 -59.4703      52 -59.4533      53 -59.1299      54 -58.8894      55 -59.2728
      56 -58.9555      57 -59.0757      58 -42.2345      59 -41.9381      60 -41.8860
      61 -42.5398      62 -42.1622      63 -42.2052      64 -42.2186      65 -42.1119
      66 -42.0965      67 -42.0196      68 -41.2918      69 -41.1748      70 -41.2027
      71 -42.3015      72 -42.1970      73 -41.9839      74 -42.0442      75 -42.1304
      76 -41.8403      77 -41.2309      78 -42.5144      79 -42.0205      80 -42.1763
      81 -42.5839      82 -42.2484      83 -42.2431      84 -42.2794      85 -42.1122
      86 -42.1782      87 -41.9978      88 -42.3693      89 -42.1831      90 -41.9873
      91 -42.6170      92 -42.2012      93 -42.2368      94 -42.2766      95 -42.1469
      96 -42.1590      97 -42.1676
```

The point-charge model gives +0.945 eV for the images. Beyond 6.66 Å the 63 far atoms' potentials differ from the model's by −0.001 V, with a scatter of 0.033 V. So E_corr = 0.945 − (−3)(−0.001) = +0.941 eV.

E_defect − E_perfect = −1917.1671 − (−1921.0427) = 3.876 eV.

With the second sampling of k the same atoms gave this.

```
   1 F= -.19173001E+04 E0= -.19173001E+04  d E =-.224294E-19  mag=     8.0000
```

There the difference is −1917.3001 − (−1921.2049) = 3.905 eV. The error bar is √(0.029² + 0.099² + 0.003²), which is rounded to 0.11 eV.

Against the pure elements, with E_F = 0, E_f = 3.876 + (0.941) − (−8.919) + (−3)(2.756) = 5.47 ± 0.11 eV. It becomes 5.47 − (0.12) = 5.35 eV when N-rich and 5.47 − (−2.20) = 7.67 eV when N-poor.

##### Charge −3, another start

VASP printed this energy after each step of the relaxation, in eV, and then these last iterations.

```
   1 F= -.19171141E+04 E0= -.19171138E+04  d E =-.674062E-03  mag=     8.0000
   1 F= -.19172605E+04 E0= -.19172603E+04  d E =-.191726E+04  mag=     8.0000
   2 F= -.19173092E+04 E0= -.19173089E+04  d E =-.191731E+04  mag=     8.0000
   3 F= -.19173324E+04 E0= -.19173321E+04  d E =-.191733E+04  mag=     8.0000
   4 F= -.19173428E+04 E0= -.19173425E+04  d E =-.191734E+04  mag=     8.0000
   5 F= -.19173468E+04 E0= -.19173465E+04  d E =-.191735E+04  mag=     8.0000
   6 F= -.19173483E+04 E0= -.19173481E+04  d E =-.191735E+04  mag=     8.0000
   7 F= -.19173487E+04 E0= -.19173485E+04  d E =-.191735E+04  mag=     8.0000
   8 F= -.19173495E+04 E0= -.19173493E+04  d E =-.191735E+04  mag=     8.0000
   1 F= -.19173498E+04 E0= -.19173496E+04  d E =-.485709E-03  mag=     8.0000

       N       E                     dE             d eps       ncg     rms          rms(c)
...
DAV:   3    -0.191737492161E+04    0.36717E-01   -0.43235E-02  1744   0.481E-01    0.693E-01
DAV:   4    -0.191734730546E+04    0.27616E-01   -0.14100E-01  1768   0.734E-01    0.283E-01
DAV:   5    -0.191735096954E+04   -0.36641E-02   -0.38921E-02  1800   0.317E-01    0.325E-01
DAV:   6    -0.191735019488E+04    0.77466E-03   -0.50407E-03  2048   0.122E-01    0.208E-01
DAV:   7    -0.191734993158E+04    0.26330E-03   -0.23824E-03  1680   0.967E-02    0.147E-01
DAV:   8    -0.191734980753E+04    0.12405E-03   -0.13088E-03  1368   0.669E-02
   1 F= -.19173498E+04 E0= -.19173496E+04  d E =-.485709E-03  mag=     8.0000

  free  energy   TOTEN  =     -1917.34980753 eV
  energy  without entropy=    -1917.34932182  energy(sigma->0) =    -1917.34956468
```

It started from PET-MAD's structure, slightly shaken. In 10 steps F fell by 0.24 eV, E0 ended at −1917.3496 eV, and the largest force ended at 0.028 eV/Å. The cell's moment is 8.00 μB, against 8.00 without the defect. The relaxation and the second sampling of k took 35 min of wall time on 16 CPU cores.

Its atoms are N 1 to 17, V 18 to 25, Se 26 to 57 and Ba 58 to 97. These are the relaxed atoms nearest to the defect, and any others that moved far, with the moments that VASP found in their spheres.

| Atom | From the defect (Å) | Offset x, y, z (Å) | Moved (Å) | Moment (μB) |
|---|---|---|---|---|
| N17 (the defect's) | 0.00 | 0.00 0.00 0.00 |  | 0.00 |
| Se34 | 1.90 | 1.04 1.12 −1.14 | 0.06 | 0.00 |
| Ba71 | 2.63 | 1.04 −2.05 −1.28 | 0.13 | 0.00 |
| Ba72 | 2.66 | 1.28 1.01 2.10 | 0.13 | 0.01 |
| Ba64 | 2.68 | −2.21 1.10 −1.04 | 0.09 | 0.00 |
| Ba65 | 2.83 | −1.78 −1.61 1.50 | 0.45 | 0.00 |
| N4 | 3.43 | −2.67 1.14 1.83 | 0.19 | −0.12 |
| Se31 | 3.58 | −2.37 −2.18 −1.58 | 0.24 | 0.00 |
| Se35 | 3.62 | 1.65 −2.20 2.37 | 0.28 | 0.00 |
| N7 | 3.97 | −0.93 −0.35 3.84 | 0.04 | −0.14 |
| V19 | 4.13 | −1.96 1.26 3.42 | 0.12 | 1.09 |
| N8 | 4.54 | 4.10 0.99 1.67 | 0.05 | −0.12 |
| V20 | 4.67 | −0.11 −2.00 4.22 | 0.02 | 1.07 |
| Ba74 | 4.68 | 4.41 1.13 −1.07 | 0.04 | 0.00 |

These pairs are much closer than any of their kind in the perfect crystal: Se–N at 1.90 Å.

VASP's levels round the last filled one were these, in eV.

```
 spin component 1
 k-point     1 :       0.2300    0.1450    0.2500
  band No.  band energies     occupation
    383       2.6558      1.00000
    384       2.6746      1.00000
    385       2.7068      1.00000
    386       2.7523      1.00000
    387       2.8342      1.00000
    388       3.7123      0.99998
    389       3.8291      0.00002
    390       3.8958      0.00000
    391       3.9373      0.00000
    392       3.9926      0.00000
    393       4.0634      0.00000
    394       4.1353      0.00000
 spin component 2
 k-point     1 :       0.2300    0.1450    0.2500
  band No.  band energies     occupation
    375       1.3238      1.00000
    376       1.3395      1.00000
    377       1.4675      1.00000
    378       1.9845      1.00000
    379       2.0089      1.00000
    380       3.7790      0.99396
    381       3.8500      0.00604
    382       3.9270      0.00000
    383       4.0804      0.00000
    384       4.0910      0.00000
    385       4.1420      0.00000
    386       4.2570      0.00000
```

The mean potential at the atoms differs from the perfect cell's so that −0.005 eV is added to each, and the perfect cell's highest filled level, 2.770 eV, is taken away. The shares are from VASP's projections on the atoms.

| Spin | Band | Level (eV) | Filling | Atoms spanned | Largest shares |
|---|---|---|---|---|---|
| up | 388 | 0.94 | 1.00 | 48.1 | V21 4%, V18 4%, V25 4% |
| up | 389 | 1.05 | 0.00 | 39.7 | V18 6%, V22 6%, V25 5% |
| down | 380 | 1.00 | 0.99 | 51.2 | Ba88 4%, Ba58 3%, Ba78 3% |
| down | 381 | 1.07 | 0.01 | 53.7 | Ba58 4%, Ba68 4%, Ba81 4% |

The defect, or an ion beside it, has given up one or more of the electrons that its nominal charge would keep. The orbital that holds the electron, or part of it, spans 51.2 atoms and lies near the conduction band's edge, so the electron has gone to the band. Another start for this charge left no carrier in a band, and that one counts as the defect's own state. Its cell's energy is 0.18 eV higher than this, so in this functional it is only metastable.

##### Its transition levels

Its lowest states cross where E_F = (1.87 − (1.57))/1 = 0.29 eV, from +1 to 0 and E_F = (2.41 − (1.87))/1 = 0.54 eV, from 0 to −1.

#### The N-on-Se antisite, on site Se2

##### Charge +1

VASP printed this energy after each step of the relaxation, in eV, and then these last iterations.

```
   1 F= -.19129289E+04 E0= -.19129289E+04  d E =-.619709E-41  mag=     8.0027
   1 F= -.19140831E+04 E0= -.19140831E+04  d E =-.191408E+04  mag=     6.0001
   2 F= -.19149810E+04 E0= -.19149810E+04  d E =-.191498E+04  mag=     5.9989
   3 F= -.19157438E+04 E0= -.19157438E+04  d E =-.191574E+04  mag=     6.0006
   4 F= -.19163347E+04 E0= -.19163347E+04  d E =-.191633E+04  mag=     6.0010
   5 F= -.19166248E+04 E0= -.19166248E+04  d E =-.191662E+04  mag=     5.9994
   6 F= -.19166576E+04 E0= -.19166576E+04  d E =-.191666E+04  mag=     6.0010
   7 F= -.19167699E+04 E0= -.19167699E+04  d E =-.191677E+04  mag=     6.0002
   8 F= -.19168021E+04 E0= -.19168021E+04  d E =-.191680E+04  mag=     5.9995
   9 F= -.19168291E+04 E0= -.19168291E+04  d E =-.191683E+04  mag=     5.9999
  10 F= -.19168340E+04 E0= -.19168340E+04  d E =-.191683E+04  mag=     6.0004
  11 F= -.19168456E+04 E0= -.19168456E+04  d E =-.191685E+04  mag=     6.0006
  12 F= -.19168507E+04 E0= -.19168507E+04  d E =-.191685E+04  mag=     6.0000
  13 F= -.19168571E+04 E0= -.19168571E+04  d E =-.191686E+04  mag=     6.0001
  14 F= -.19168665E+04 E0= -.19168665E+04  d E =-.191687E+04  mag=     6.0002
  15 F= -.19168838E+04 E0= -.19168838E+04  d E =-.191688E+04  mag=     6.0005
  16 F= -.19168692E+04 E0= -.19168692E+04  d E =-.191687E+04  mag=     6.0004
  17 F= -.19168964E+04 E0= -.19168964E+04  d E =-.191690E+04  mag=     6.0000
  18 F= -.19168948E+04 E0= -.19168948E+04  d E =-.191689E+04  mag=     6.0002
  19 F= -.19169025E+04 E0= -.19169025E+04  d E =-.191690E+04  mag=     6.0002
  20 F= -.19169240E+04 E0= -.19169240E+04  d E =-.191692E+04  mag=     6.0000
  21 F= -.19169421E+04 E0= -.19169421E+04  d E =-.191694E+04  mag=     6.0002
  22 F= -.19169704E+04 E0= -.19169704E+04  d E =-.191697E+04  mag=     6.0000
  23 F= -.19170111E+04 E0= -.19170111E+04  d E =-.191701E+04  mag=     6.0000
  24 F= -.19170690E+04 E0= -.19170690E+04  d E =-.191707E+04  mag=     6.0000
  25 F= -.19171095E+04 E0= -.19171095E+04  d E =-.191711E+04  mag=     6.0000
  26 F= -.19171278E+04 E0= -.19171278E+04  d E =-.191713E+04  mag=     6.0000
  27 F= -.19171375E+04 E0= -.19171375E+04  d E =-.191714E+04  mag=     6.0000
  28 F= -.19171494E+04 E0= -.19171494E+04  d E =-.191715E+04  mag=     6.0000
  29 F= -.19171528E+04 E0= -.19171528E+04  d E =-.191715E+04  mag=     6.0000
  30 F= -.19171572E+04 E0= -.19171572E+04  d E =-.191716E+04  mag=     6.0000
  31 F= -.19171596E+04 E0= -.19171596E+04  d E =-.191716E+04  mag=     6.0000
  32 F= -.19171610E+04 E0= -.19171610E+04  d E =-.191716E+04  mag=     6.0000
  33 F= -.19171615E+04 E0= -.19171615E+04  d E =-.191716E+04  mag=     6.0000
   1 F= -.19171622E+04 E0= -.19171622E+04  d E =-.186778E-22  mag=     6.0000

       N       E                     dE             d eps       ncg     rms          rms(c)
...
DAV:   5    -0.191716589672E+04   -0.40187E-02   -0.55914E-02  1792   0.392E-01    0.390E-01
DAV:   6    -0.191716387051E+04    0.20262E-02   -0.12057E-02  2144   0.186E-01    0.223E-01
DAV:   7    -0.191716333457E+04    0.53595E-03   -0.30746E-03  1744   0.108E-01    0.176E-01
DAV:   8    -0.191716293265E+04    0.40192E-03   -0.56690E-04  1128   0.601E-02    0.131E-01
DAV:   9    -0.191716235919E+04    0.57345E-03   -0.14860E-03  1440   0.872E-02    0.708E-02
DAV:  10    -0.191716220100E+04    0.15819E-03   -0.92917E-04  1216   0.670E-02
   1 F= -.19171622E+04 E0= -.19171622E+04  d E =-.186778E-22  mag=     6.0000

  free  energy   TOTEN  =     -1917.16220100 eV
  energy  without entropy=    -1917.16220100  energy(sigma->0) =    -1917.16220100
```

It has 2 holes more than the nominal charges would give. It started from the perfect crystal's positions, with the bonds round one or two ions bent to hold the extra charge, slightly shaken. In 35 steps F fell by 4.23 eV, E0 ended at −1917.1622 eV, and the largest force ended at 0.043 eV/Å. The cell's moment is 6.00 μB, against 8.00 without the defect. The relaxation and the second sampling of k took 145 min of wall time on 16 CPU cores.

Its atoms are N 1 to 17, V 18 to 25, Se 26 to 56 and Ba 57 to 96. These are the relaxed atoms nearest to the defect, and any others that moved far, with the moments that VASP found in their spheres.

| Atom | From the defect (Å) | Offset x, y, z (Å) | Moved (Å) | Moment (μB) |
|---|---|---|---|---|
| N9 (the defect's) | 0.00 | 0.00 0.00 0.00 | 0.95 | −0.01 |
| V20 | 1.77 | −1.50 −0.01 0.93 | 0.34 | 0.05 |
| Ba72 | 2.82 | 1.62 −0.01 2.31 | 0.07 | 0.01 |
| Ba74 | 2.83 | 2.55 0.00 −1.24 | 0.48 | 0.01 |
| N5 | 2.90 | −1.16 −0.03 2.66 | 0.14 | −0.01 |
| N7 | 3.02 | −2.52 1.58 0.51 | 0.26 | −0.05 |
| N2 | 3.02 | −2.53 −1.58 0.48 | 0.27 | −0.05 |
| Ba71 | 3.16 | −0.29 3.04 −0.84 | 0.14 | 0.01 |
| Ba91 | 3.20 | −0.29 −3.07 −0.84 | 0.19 | 0.01 |
| Ba64 | 4.00 | −3.72 0.03 −1.46 | 0.13 | 0.01 |
| N8 | 4.06 | 2.36 3.02 −1.35 | 0.09 | −0.12 |
| N17 | 4.14 | 2.36 −3.12 −1.35 | 0.22 | −0.12 |
| Se35 | 4.25 | 1.54 3.19 2.34 | 0.08 | −0.01 |
| Se51 | 4.25 | 1.53 −3.22 2.32 | 0.08 | −0.01 |

VASP's levels round the last filled one were these, in eV.

```
 spin component 1
 k-point     1 :       0.2300    0.1450    0.2500
  band No.  band energies     occupation
    377       2.4165      1.00000
    378       2.4608      1.00000
    379       2.5770      1.00000
    380       2.6170      1.00000
    381       2.6483      1.00000
    382       2.6588      1.00000
    383       3.6984      0.00000
    384       3.7394      0.00000
    385       3.8723      0.00000
    386       3.9010      0.00000
    387       3.9231      0.00000
    388       3.9809      0.00000
 spin component 2
 k-point     1 :       0.2300    0.1450    0.2500
  band No.  band energies     occupation
    371       1.1775      1.00000
    372       1.2007      1.00000
    373       1.2260      1.00000
    374       1.2647      1.00000
    375       1.4285      1.00000
    376       1.5829      1.00000
    377       3.7713      0.00000
    378       3.8305      0.00000
    379       3.9244      0.00000
    380       3.9832      0.00000
    381       4.0266      0.00000
    382       4.0775      0.00000
```

The mean potential at the atoms differs from the perfect cell's so that +0.073 eV is added to each, and the perfect cell's highest filled level, 2.770 eV, is taken away. The shares are from VASP's projections on the atoms.

| Spin | Band | Level (eV) | Filling | Atoms spanned | Largest shares |
|---|---|---|---|---|---|
| up | 382 | −0.04 | 1.00 | 7.2 | V21 20%, V25 20%, V22 19% |
| up | 383 | 1.00 | 0.00 | 45.5 | V19 6%, V22 4%, V18 4% |
| down | 376 | −1.11 | 1.00 | 5.2 | N5 32%, N9 28%, N2 7% |
| down | 377 | 1.07 | 0.00 | 51.4 | Ba70 3%, V19 3%, Ba60 3% |

VASP's potentials at the atoms were these, in eV.

```
       1 -67.7352       2 -68.1670       3 -68.0409       4 -67.9643       5 -67.6848
       6 -68.0680       7 -68.1796       8 -67.6945       9 -67.7740      10 -67.7409
      11 -67.9977      12 -68.0161      13 -67.9487      14 -67.7376      15 -68.0985
      16 -68.0781      17 -67.7086      18 -55.5469      19 -55.6424      20 -55.9141
      21 -55.2910      22 -55.3257      23 -55.6315      24 -55.3292      25 -55.3130
      26 -59.1267      27 -59.4517      28 -59.4657      29 -59.1251      30 -58.9322
      31 -59.1856      32 -58.9020      33 -59.1123      34 -59.1945      35 -59.3311
      36 -59.0459      37 -58.8907      38 -59.1465      39 -59.0163      40 -59.1314
      41 -59.1304      42 -59.3339      43 -59.4614      44 -59.0816      45 -58.9228
      46 -59.1139      47 -58.8996      48 -59.1100      49 -59.1929      50 -59.3316
      51 -59.3370      52 -59.0852      53 -58.8931      54 -59.1217      55 -58.9017
      56 -59.1303      57 -42.4722      58 -42.1125      59 -42.0968      60 -42.5272
      61 -42.2081      62 -42.2214      63 -42.2089      64 -42.2518      65 -42.0833
      66 -42.1865      67 -42.4034      68 -42.0931      69 -42.1570      70 -42.6010
      71 -42.1532      72 -41.7078      73 -42.1139      74 -41.9644      75 -42.1916
      76 -42.1587      77 -42.4634      78 -42.0739      79 -42.0873      80 -42.5013
      81 -42.2148      82 -42.1024      83 -42.2066      84 -42.0461      85 -42.0815
      86 -42.1279      87 -42.4107      88 -42.0786      89 -42.1510      90 -42.4971
      91 -42.1692      92 -42.1162      93 -42.1113      94 -42.0782      95 -42.1638
      96 -42.1329
```

The point-charge model gives +0.105 eV for the images. Beyond 6.66 Å the 47 far atoms' potentials differ from the model's by +0.060 V, with a scatter of 0.039 V. So E_corr = 0.105 − (+1)(0.060) = +0.045 eV.

E_defect − E_perfect = −1917.1622 − (−1921.0427) = 3.880 eV.

With the second sampling of k the same atoms gave this.

```
   1 F= -.19173089E+04 E0= -.19173089E+04  d E =-.672702E-17  mag=     6.0000
```

There the difference is −1917.3089 − (−1921.2049) = 3.896 eV. The error bar is √(0.016² + 0.039² + 0.001²), which is rounded to 0.04 eV.

Against the pure elements, with E_F = 0, E_f = 3.880 + (0.045) + (−14.159) − (−8.919) + (+1)(2.756) = 1.44 ± 0.04 eV. It becomes 1.44 + (−2.07) − (0.12) = −0.75 eV when N-rich and 1.44 + (−4.39) − (−2.20) = −0.75 eV when N-poor.

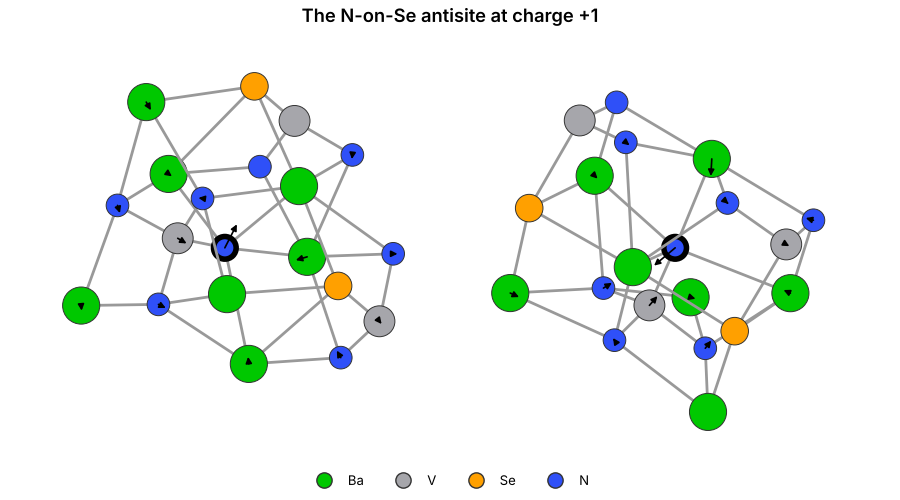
The relaxed atoms within 4.5 Å of the N-on-Se antisite at charge +1, in two views. The defect's own atom has a thick black ring. An arrow starts at an atom's new place and shows the move that brought it there, at true scale, where that is over 0.1 Å.

##### Charge 0

VASP printed this energy after each step of the relaxation, in eV, and then these last iterations.

```
   1 F= -.19132171E+04 E0= -.19132171E+04  d E =-.117903E-36  mag=     7.0008
   1 F= -.19135675E+04 E0= -.19135675E+04  d E =-.191357E+04  mag=     6.9999
   2 F= -.19136898E+04 E0= -.19136898E+04  d E =-.191369E+04  mag=     7.0000
   3 F= -.19137339E+04 E0= -.19137339E+04  d E =-.191373E+04  mag=     6.9999
   4 F= -.19137507E+04 E0= -.19137507E+04  d E =-.191375E+04  mag=     6.9999
   5 F= -.19137557E+04 E0= -.19137557E+04  d E =-.191376E+04  mag=     7.0001
   6 F= -.19137581E+04 E0= -.19137581E+04  d E =-.191376E+04  mag=     7.0000
   7 F= -.19137591E+04 E0= -.19137591E+04  d E =-.191376E+04  mag=     6.9998
   8 F= -.19137596E+04 E0= -.19137596E+04  d E =-.191376E+04  mag=     7.0000
   9 F= -.19137600E+04 E0= -.19137600E+04  d E =-.191376E+04  mag=     7.0000
  10 F= -.19137603E+04 E0= -.19137603E+04  d E =-.191376E+04  mag=     6.9999
  11 F= -.19137605E+04 E0= -.19137605E+04  d E =-.191376E+04  mag=     6.9999
  12 F= -.19137606E+04 E0= -.19137606E+04  d E =-.191376E+04  mag=     7.0000
   1 F= -.19137611E+04 E0= -.19137611E+04  d E =-.448260E-20  mag=     7.0000

       N       E                     dE             d eps       ncg     rms          rms(c)
...
DAV:   2    -0.191378281191E+04    0.10167E-01   -0.82201E-02  1736   0.561E-01    0.610E-01
DAV:   3    -0.191377092041E+04    0.11891E-01   -0.13750E-02  1736   0.274E-01    0.421E-01
DAV:   4    -0.191376073202E+04    0.10188E-01   -0.50477E-02  1752   0.449E-01    0.195E-01
DAV:   5    -0.191376190392E+04   -0.11719E-02   -0.14171E-02  1712   0.196E-01    0.212E-01
DAV:   6    -0.191376130867E+04    0.59524E-03   -0.28432E-03  1616   0.893E-02    0.124E-01
DAV:   7    -0.191376112191E+04    0.18676E-03   -0.13079E-03  1576   0.805E-02
   1 F= -.19137611E+04 E0= -.19137611E+04  d E =-.448260E-20  mag=     7.0000

  free  energy   TOTEN  =     -1913.76112191 eV
  energy  without entropy=    -1913.76112191  energy(sigma->0) =    -1913.76112191
```

It has 1 hole more than the nominal charges would give. It started from PET-MAD's structure, with the bonds round one or two ions bent to hold the extra charge, slightly shaken. In 14 steps F fell by 0.54 eV, E0 ended at −1913.7611 eV, and the largest force ended at 0.038 eV/Å. The cell's moment is 7.00 μB, against 8.00 without the defect. The relaxation and the second sampling of k took 85 min of wall time on 16 CPU cores.

Its atoms are N 1 to 17, V 18 to 25, Se 26 to 56 and Ba 57 to 96. These are the relaxed atoms nearest to the defect, and any others that moved far, with the moments that VASP found in their spheres.

| Atom | From the defect (Å) | Offset x, y, z (Å) | Moved (Å) | Moment (μB) |
|---|---|---|---|---|
| N9 (the defect's) | 0.00 | 0.00 0.00 0.00 | 0.92 | 0.00 |
| V20 | 1.80 | −1.51 0.02 0.98 | 0.30 | 0.07 |
| Ba72 | 2.82 | 1.62 −0.06 2.31 | 0.04 | 0.01 |
| Ba74 | 2.83 | 2.56 0.07 −1.21 | 0.45 | 0.01 |
| N5 | 2.94 | −1.13 −0.10 2.71 | 0.08 | −0.01 |
| N7 | 3.02 | −2.49 1.59 0.62 | 0.20 | −0.02 |
| Ba71 | 3.04 | −0.32 2.91 −0.82 | 0.25 | 0.02 |
| N2 | 3.04 | −2.57 −1.54 0.51 | 0.23 | −0.05 |
| Ba91 | 3.14 | −0.28 −3.02 −0.80 | 0.25 | 0.01 |
| Ba64 | 3.98 | −3.72 0.16 −1.40 | 0.04 | 0.00 |
| N8 | 4.05 | 2.36 3.01 −1.33 | 0.09 | −0.11 |
| N17 | 4.22 | 2.39 −3.21 −1.33 | 0.13 | −0.12 |
| Se35 | 4.24 | 1.55 3.15 2.37 | 0.08 | −0.01 |
| N6 | 4.27 | 3.93 −1.53 0.67 | 0.03 | −0.17 |

VASP's levels round the last filled one were these, in eV.

```
 spin component 1
 k-point     1 :       0.2300    0.1450    0.2500
  band No.  band energies     occupation
    378       2.5479      1.00000
    379       2.5953      1.00000
    380       2.6398      1.00000
    381       2.7012      1.00000
    382       2.7499      1.00000
    383       2.8564      1.00000
    384       3.7097      0.00000
    385       3.8005      0.00000
    386       3.8691      0.00000
    387       3.9026      0.00000
    388       3.9307      0.00000
    389       4.0022      0.00000
 spin component 2
 k-point     1 :       0.2300    0.1450    0.2500
  band No.  band energies     occupation
    371       1.2299      1.00000
    372       1.2829      1.00000
    373       1.3016      1.00000
    374       1.3946      1.00000
    375       1.5156      1.00000
    376       1.7627      1.00000
    377       3.7510      0.00000
    378       3.8271      0.00000
    379       3.8954      0.00000
    380       4.0145      0.00000
    381       4.0433      0.00000
    382       4.0774      0.00000
```

The mean potential at the atoms differs from the perfect cell's so that +0.045 eV is added to each, and the perfect cell's highest filled level, 2.770 eV, is taken away. The shares are from VASP's projections on the atoms.

| Spin | Band | Level (eV) | Filling | Atoms spanned | Largest shares |
|---|---|---|---|---|---|
| up | 383 | 0.13 | 1.00 | 4.1 | V19 47%, N7 10%, V25 7% |
| up | 384 | 0.98 | 0.00 | 50.1 | V22 4%, V19 4%, Ba70 3% |
| down | 376 | −0.96 | 1.00 | 5.5 | N5 27%, N9 26%, N7 18% |
| down | 377 | 1.03 | 0.00 | 46.8 | Ba77 4%, Ba70 4%, Ba57 3% |

E_defect − E_perfect = −1913.7611 − (−1921.0427) = 7.282 eV.

With the second sampling of k the same atoms gave this.

```
   1 F= -.19139145E+04 E0= -.19139145E+04  d E =-.168476E-30  mag=     7.0001
```

There the difference is −1913.9145 − (−1921.2049) = 7.290 eV. The error bar is √(0.009² + 0.001²), which is rounded to 0.01 eV.

Against the pure elements, with E_F = 0, E_f = 7.282 + (−14.159) − (−8.919) = 2.04 ± 0.01 eV. It becomes 2.04 + (−2.07) − (0.12) = −0.15 eV when N-rich and 2.04 + (−4.39) − (−2.20) = −0.15 eV when N-poor.

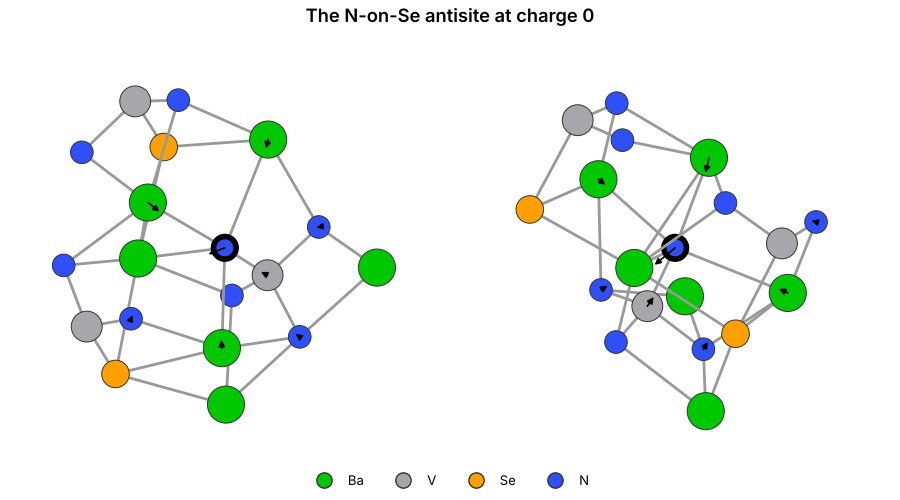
The relaxed atoms within 4.5 Å of the N-on-Se antisite at charge 0, in two views. The defect's own atom has a thick black ring. An arrow starts at an atom's new place and shows the move that brought it there, at true scale, where that is over 0.1 Å.

##### Charge −1

VASP printed this energy after each step of the relaxation, in eV, and then these last iterations.

```
   1 F= -.19074354E+04 E0= -.19074354E+04  d E =-.780652E-14  mag=     8.0000
   1 F= -.19085018E+04 E0= -.19085018E+04  d E =-.190850E+04  mag=     8.0000
   2 F= -.19089761E+04 E0= -.19089761E+04  d E =-.190898E+04  mag=     8.0000
   3 F= -.19092877E+04 E0= -.19092877E+04  d E =-.190929E+04  mag=     8.0000
   4 F= -.19096109E+04 E0= -.19096109E+04  d E =-.190961E+04  mag=     8.0000
   5 F= -.19099017E+04 E0= -.19099017E+04  d E =-.190990E+04  mag=     8.0000
   6 F= -.19100461E+04 E0= -.19100461E+04  d E =-.191005E+04  mag=     8.0000
   7 F= -.19101230E+04 E0= -.19101230E+04  d E =-.191012E+04  mag=     8.0000
   8 F= -.19101476E+04 E0= -.19101476E+04  d E =-.191015E+04  mag=     8.0000
   9 F= -.19101755E+04 E0= -.19101755E+04  d E =-.191018E+04  mag=     8.0000
  10 F= -.19101850E+04 E0= -.19101850E+04  d E =-.191019E+04  mag=     8.0000
  11 F= -.19101914E+04 E0= -.19101914E+04  d E =-.191019E+04  mag=     8.0000
  12 F= -.19101956E+04 E0= -.19101956E+04  d E =-.191020E+04  mag=     8.0000
  13 F= -.19101979E+04 E0= -.19101979E+04  d E =-.191020E+04  mag=     8.0000
  14 F= -.19101994E+04 E0= -.19101994E+04  d E =-.191020E+04  mag=     8.0000
  15 F= -.19102003E+04 E0= -.19102003E+04  d E =-.191020E+04  mag=     8.0000
  16 F= -.19102012E+04 E0= -.19102012E+04  d E =-.191020E+04  mag=     8.0000
  17 F= -.19102018E+04 E0= -.19102018E+04  d E =-.191020E+04  mag=     8.0000
  18 F= -.19102025E+04 E0= -.19102025E+04  d E =-.191020E+04  mag=     8.0000
   1 F= -.19102032E+04 E0= -.19102032E+04  d E =-.519058E-27  mag=     8.0000

       N       E                     dE             d eps       ncg     rms          rms(c)
...
DAV:   5    -0.191020517405E+04   -0.14440E-02   -0.30597E-02  1824   0.288E-01    0.299E-01
DAV:   6    -0.191020432117E+04    0.85287E-03   -0.55460E-03  2224   0.139E-01    0.195E-01
DAV:   7    -0.191020372740E+04    0.59378E-03   -0.30987E-03  1648   0.104E-01    0.118E-01
DAV:   8    -0.191020350873E+04    0.21867E-03   -0.59065E-04  1064   0.575E-02    0.935E-02
DAV:   9    -0.191020330846E+04    0.20027E-03   -0.62238E-04  1144   0.522E-02    0.724E-02
DAV:  10    -0.191020315577E+04    0.15270E-03   -0.49345E-04  1016   0.583E-02
   1 F= -.19102032E+04 E0= -.19102032E+04  d E =-.519058E-27  mag=     8.0000

  free  energy   TOTEN  =     -1910.20315577 eV
  energy  without entropy=    -1910.20315577  energy(sigma->0) =    -1910.20315577
```

At this charge every ion could keep its nominal one. It started from the perfect crystal's positions, slightly shaken. In 20 steps F fell by 2.77 eV, E0 ended at −1910.2032 eV, and the largest force ended at 0.098 eV/Å. The cell's moment is 8.00 μB, against 8.00 without the defect. The relaxation and the second sampling of k took 108 min of wall time on 16 CPU cores.

Its atoms are N 1 to 17, V 18 to 25, Se 26 to 56 and Ba 57 to 96. These are the relaxed atoms nearest to the defect, and any others that moved far, with the moments that VASP found in their spheres.

| Atom | From the defect (Å) | Offset x, y, z (Å) | Moved (Å) | Moment (μB) |
|---|---|---|---|---|
| N9 (the defect's) | 0.00 | 0.00 0.00 0.00 | 0.91 | 0.01 |
| V20 | 1.84 | −1.54 0.01 1.00 | 0.29 | 0.11 |
| Ba74 | 2.81 | 2.54 0.05 −1.20 | 0.46 | 0.01 |
| Ba72 | 2.81 | 1.60 −0.05 2.31 | 0.04 | 0.01 |
| N5 | 2.97 | −1.13 −0.09 2.74 | 0.07 | −0.01 |
| Ba71 | 2.99 | −0.33 2.87 −0.80 | 0.29 | 0.02 |
| Ba91 | 3.03 | −0.33 −2.91 −0.78 | 0.36 | 0.02 |
| N2 | 3.03 | −2.57 −1.50 0.57 | 0.22 | −0.03 |
| N7 | 3.04 | −2.50 1.60 0.63 | 0.20 | −0.02 |
| Ba64 | 3.97 | −3.73 0.13 −1.35 | 0.03 | 0.00 |
| N8 | 4.03 | 2.35 2.99 −1.33 | 0.11 | −0.12 |
| N17 | 4.19 | 2.37 −3.20 −1.32 | 0.14 | −0.12 |
| N6 | 4.28 | 3.93 −1.55 0.70 | 0.05 | −0.17 |
| Se35 | 4.28 | 1.55 3.18 2.41 | 0.10 | −0.01 |

VASP's levels round the last filled one were these, in eV.

```
 spin component 1
 k-point     1 :       0.2300    0.1450    0.2500
  band No.  band energies     occupation
    379       2.7031      1.00000
    380       2.7469      1.00000
    381       2.7987      1.00000
    382       2.8795      1.00000
    383       2.9099      1.00000
    384       3.0243      1.00000
    385       3.6942      0.00000
    386       3.8328      0.00000
    387       3.8416      0.00000
    388       3.9114      0.00000
    389       3.9546      0.00000
    390       4.0141      0.00000
 spin component 2
 k-point     1 :       0.2300    0.1450    0.2500
  band No.  band energies     occupation
    371       1.2839      1.00000
    372       1.3056      1.00000
    373       1.3580      1.00000
    374       1.4451      1.00000
    375       1.6809      1.00000
    376       1.8426      1.00000
    377       3.7384      0.00000
    378       3.8139      0.00000
    379       3.8740      0.00000
    380       4.0192      0.00000
    381       4.0481      0.00000
    382       4.0822      0.00000
```

The mean potential at the atoms differs from the perfect cell's so that +0.023 eV is added to each, and the perfect cell's highest filled level, 2.770 eV, is taken away. The shares are from VASP's projections on the atoms.

| Spin | Band | Level (eV) | Filling | Atoms spanned | Largest shares |
|---|---|---|---|---|---|
| up | 382 | 0.13 | 1.00 | 9.8 | V24 17%, V21 15%, V23 15% |
| up | 383 | 0.16 | 1.00 | 5.7 | V24 31%, V23 23%, V19 13% |
| up | 384 | 0.28 | 1.00 | 4.6 | V23 44%, V19 11%, N2 8% |
| up | 385 | 0.95 | 0.00 | 49.5 | V19 4%, Ba70 4%, V22 3% |
| down | 376 | −0.90 | 1.00 | 5.5 | N9 29%, N5 27%, N7 10% |
| down | 377 | 0.99 | 0.00 | 43.7 | Ba70 4%, Ba57 4%, Ba77 4% |

VASP's potentials at the atoms were these, in eV.

```
       1 -67.5849       2 -67.6164       3 -67.9227       4 -67.6606       5 -67.4068
       6 -67.9826       7 -67.5941       8 -67.5509       9 -67.3345      10 -67.6487
      11 -67.9367      12 -67.9453      13 -67.5628      14 -67.5263      15 -67.9366
      16 -67.9318      17 -67.6231      18 -55.1932      19 -55.1076      20 -55.5780
      21 -55.0855      22 -55.1928      23 -54.8606      24 -54.9655      25 -55.1325
      26 -59.2017      27 -59.3397      28 -59.2916      29 -59.1648      30 -59.0309
      31 -59.2408      32 -59.0336      33 -59.1916      34 -59.2505      35 -59.2508
      36 -59.1269      37 -59.0130      38 -59.2516      39 -59.1386      40 -59.2103
      41 -59.2035      42 -59.2622      43 -59.2646      44 -59.1506      45 -59.0214
      46 -59.1909      47 -59.0260      48 -59.2014      49 -59.2493      50 -59.2207
      51 -59.2682      52 -59.1567      53 -59.0243      54 -59.2196      55 -59.0194
      56 -59.1968      57 -42.4967      58 -42.2390      59 -42.2220      60 -42.6209
      61 -42.1966      62 -42.1093      63 -42.1778      64 -42.0124      65 -41.9496
      66 -42.2559      67 -42.4835      68 -42.2438      69 -42.2799      70 -42.6661
      71 -41.9911      72 -41.6259      73 -42.1637      74 -41.8670      75 -42.0728
      76 -42.1549      77 -42.4817      78 -42.2032      79 -42.2245      80 -42.5991
      81 -42.1634      82 -42.0905      83 -42.1522      84 -41.9192      85 -42.0293
      86 -42.1839      87 -42.4915      88 -42.2114      89 -42.2752      90 -42.5824
      91 -42.1019      92 -42.0525      93 -42.1863      94 -42.0552      95 -42.0179
      96 -42.1521
```

The point-charge model gives +0.105 eV for the images. Beyond 6.66 Å the 47 far atoms' potentials differ from the model's by +0.036 V, with a scatter of 0.075 V. So E_corr = 0.105 − (−1)(0.036) = +0.141 eV.

E_defect − E_perfect = −1910.2032 − (−1921.0427) = 10.840 eV.

With the second sampling of k the same atoms gave this.

```
   1 F= -.19103484E+04 E0= -.19103484E+04  d E =-.186516E-17  mag=     8.0001
```

There the difference is −1910.3484 − (−1921.2049) = 10.856 eV. The error bar is √(0.017² + 0.075² + 0.002²), which is rounded to 0.08 eV.

Against the pure elements, with E_F = 0, E_f = 10.840 + (0.141) + (−14.159) − (−8.919) + (−1)(2.756) = 2.99 ± 0.08 eV. It becomes 2.99 + (−2.07) − (0.12) = 0.80 eV when N-rich and 2.99 + (−4.39) − (−2.20) = 0.80 eV when N-poor.

##### Its transition levels

Its lowest states cross where E_F = (2.04 − (1.44))/1 = 0.60 eV, from +1 to 0.

### All the formation energies

| Defect | Charge | N-rich (eV) | N-poor (eV) | Error bar (eV) |
|---|---|---|---|---|
| Ba vacancy | +1 | 0.40 | 2.72 | 0.13 |
| Ba vacancy | 0 | 0.53 | 2.85 | 0.01 |
| Ba vacancy | −1 | 1.05 | 3.37 | 0.06 |
| Ba vacancy | −2 | 1.86 | 4.18 | 0.09 |
| Ba interstitial | +2 | 3.29 | 0.98 | 0.09 |
| Ba-on-V antisite | 0 | 2.92 | 2.92 | 0.03 |
| Ba-on-V antisite | −1 | 3.48 | 3.48 | 0.07 |
| Ba-on-V antisite | −2 | 4.84 | 4.84 | 0.16 |
| V vacancy | +1 | 1.40 | 3.71 | 0.11 |
| V vacancy | 0 | 1.36 | 3.68 | 0.01 |
| V vacancy | −1 | 1.90 | 4.21 | 0.08 |
| V vacancy | −2 | 3.17 | 5.48 | 0.15 |
| V vacancy | −3 | 3.90 | 6.22 | 0.26 |
| V interstitial | +4 | 3.59 | 1.28 | 0.73 |
| V interstitial | +3 | 3.70 | 1.39 | 0.40 |
| V interstitial | +2 | 3.74 | 1.43 | 0.23 |
| V-on-Ba antisite | +2 | 1.43 | 1.43 | 0.28 |
| V-on-Ba antisite | +1 | 1.66 | 1.66 | 0.08 |
| V-on-Ba antisite | 0 | 2.06 | 2.06 | 0.02 |
| Se vacancy | +2 | 1.69 | −0.63 | 0.12 |
| Se vacancy | +1 | 1.66 | −0.65 | 0.04 |
| Se vacancy | 0 | 2.12 | −0.20 | 0.01 |
| Se interstitial | +1 | 1.12 | 3.44 | 0.11 |
| Se interstitial | 0 | 1.40 | 3.71 | 0.02 |
| Se interstitial | −1 | 1.79 | 4.10 | 0.12 |
| Se interstitial | −2 | 2.98 | 5.30 | 0.23 |
| Se-on-N antisite | +1 | 0.73 | 0.73 | 0.06 |
| Se-on-N antisite | 0 | 1.22 | 1.22 | 0.01 |
| N vacancy | +3 | 2.06 | −0.26 | 0.30 |
| N vacancy | +2 | 1.99 | −0.33 | 0.10 |
| N vacancy | +1 | 2.24 | −0.08 | 0.04 |
| N vacancy | 0 | 2.82 | 0.50 | 0.01 |
| N interstitial | +1 | 1.46 | 3.77 | 0.14 |
| N interstitial | 0 | 1.75 | 4.07 | 0.05 |
| N interstitial | −1 | 2.29 | 4.61 | 0.05 |
| N interstitial | −3 | 5.35 | 7.67 | 0.11 |
| N-on-Se antisite | +1 | −0.75 | −0.75 | 0.04 |
| N-on-Se antisite | 0 | −0.15 | −0.15 | 0.01 |
| N-on-Se antisite | −1 | 0.80 | 0.80 | 0.08 |

These are for a Fermi level at the valence band's top, and each grows by its charge times the Fermi level.

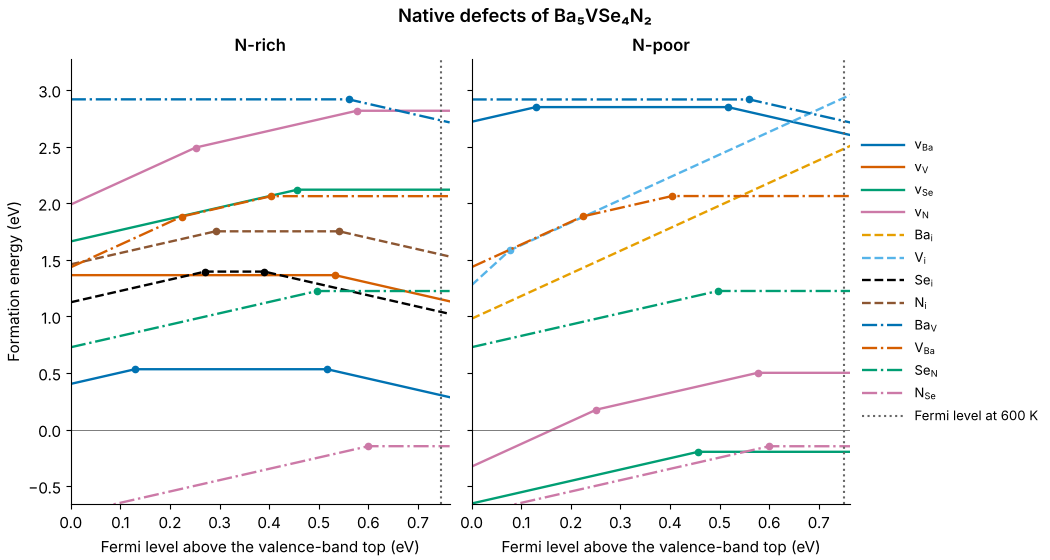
Each defect's formation energy against the Fermi level, in the lowest of the charge states that gave an energy, under N-rich and N-poor conditions. A line's slope is the charge, and a dot is a transition level. Vacancies (v) are solid, interstitials (i) dashed and antisites dash-dotted. The dotted line is the Fermi level at which the undoped crystal is neutral at 600 K. Lines above 3.3 eV or below −0.7 eV are cut off.

| Defect | Transition levels (eV above the valence band's top) |
|---|---|
| Ba vacancy | (+1/0) at 0.13 ± 0.13; (0/−1) at 0.52 ± 0.05 |
| Ba interstitial | +2 throughout, of the charges tried |
| Ba-on-V antisite | (0/−1) at 0.56 ± 0.07 |
| V vacancy | (0/−1) at 0.53 ± 0.08 |
| V interstitial | (+4/+2) at 0.08 ± 0.38 |
| V-on-Ba antisite | (+2/+1) at 0.22 ± 0.29; (+1/0) at 0.40 ± 0.07 |
| Se vacancy | (+1/0) at 0.46 ± 0.04 |
| Se interstitial | (+1/0) at 0.27 ± 0.11; (0/−1) at 0.39 ± 0.11 |
| Se-on-N antisite | (+1/0) at 0.50 ± 0.05 |
| N vacancy | (+2/+1) at 0.25 ± 0.11; (+1/0) at 0.58 ± 0.04 |
| N interstitial | (+1/0) at 0.29 ± 0.13; (0/−1) at 0.54 ± 0.03 |
| N-on-Se antisite | (+1/0) at 0.60 ± 0.04 |

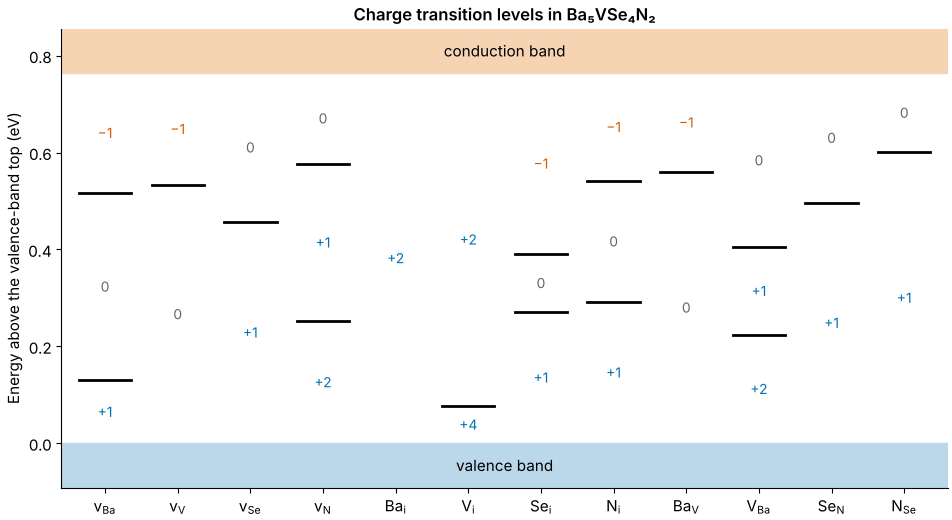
Each defect's transition levels in the gap, as black bars, with the charge that it takes for a Fermi level between them. Only some charges were tried, so a level can be missing, most of all for a dear defect. A defect without a bar keeps one of those charges across the gap, and a range too narrow for a label has none.

### Disorder that keeps the composition

A set of defects that changes neither the composition nor the charge has an energy that depends on no chemical potential or band edge. Its members are far apart, and take the cheapest of their calculated charges that cancel, one for each kind. Where a charge gave no energy, that can force unlikely ones, and the sum is only an upper bound. In its error bar their changes with k add with their signs.

| Set | Defects | Their E_f against the pure elements (eV) | Sum (eV) | For each defect (eV) |
|---|---|---|---|---|
| Se–N exchange | Se-on-N antisite at 0, N-on-Se antisite at 0 | (−0.97) + (2.04) | 1.08 ± 0.03 | 0.54 |
| Schottky set | 5 × Ba vacancy at 0, 2 × N vacancy at 0, 4 × Se vacancy at 0, V vacancy at 0 | 5 × (2.93) + 2 × (2.70) + 4 × (4.19) + (4.08), with 12 atoms returned to the crystal at −1.898 each | 18.14 ± 0.11 | 1.51 |
| Se Frenkel pair | Se vacancy at +1, Se interstitial at −1 | (3.74) + (−0.29) | 3.45 ± 0.13 | 1.72 |
| N Frenkel pair | N vacancy at +1, N interstitial at −1 | (2.12) + (2.41) | 4.53 ± 0.07 | 2.27 |
| Ba–V exchange | Ba-on-V antisite at 0, V-on-Ba antisite at 0 | (3.24) + (1.74) | 4.98 ± 0.04 | 2.49 |
| Ba Frenkel pair | Ba vacancy at −2, Ba interstitial at +2 | (4.26) + (0.90) | 5.16 ± 0.13 | 2.58 |
| V Frenkel pair | V vacancy at −2, V interstitial at +2 | (5.89) + (1.03) | 6.91 ± 0.28 | 3.46 |

### A larger supercell

The error bars leave out the supercell's size, so the leading defects were relaxed again in 192 atoms, a cell with edges of 18.49, 18.49 and 18.74 Å. Only the directions in which it grew are tested. Each started from the smaller cell's displacements, with the k-point (0.188, −0.230, −0.208).

The perfect supercell's runs took 140 min of wall time on 60 CPU cores. VASP's last iterations for it, and its energy in eV, were these.

```
       N       E                     dE             d eps       ncg     rms          rms(c)
...
DAV:  10    -0.384226193832E+04    0.16208E-01   -0.20230E-01  4005   0.574E-01    0.654E-01
DAV:  11    -0.384224904369E+04    0.12895E-01   -0.50267E-02  4155   0.431E-01    0.563E-01
DAV:  12    -0.384225234470E+04   -0.33010E-02   -0.63670E-02  4005   0.298E-01    0.562E-01
DAV:  13    -0.384225167466E+04    0.67004E-03   -0.16411E-02  4005   0.164E-01    0.321E-01
DAV:  14    -0.384225149829E+04    0.17636E-03   -0.14344E-02  3480   0.129E-01    0.150E-01
DAV:  15    -0.384225169730E+04   -0.19901E-03   -0.25334E-03  2790   0.784E-02
   1 F= -.38422517E+04 E0= -.38422517E+04  d E =-.574760E-14  mag=    16.0000

  free  energy   TOTEN  =     -3842.25169730 eV
  energy  without entropy=    -3842.25169730  energy(sigma->0) =    -3842.25169730
```

It printed this electrostatic potential at each atom, as an electron's energy in eV. Its atoms are N 1 to 32, V 33 to 48, Se 49 to 112 and Ba 113 to 192.

```
       1 -67.6513       2 -67.9536       3 -67.9501       4 -67.6444       5 -67.6530
       6 -67.9537       7 -67.9507       8 -67.6451       9 -67.6538      10 -67.9536
      11 -67.9495      12 -67.6453      13 -67.6539      14 -67.9529      15 -67.9507
      16 -67.6450      17 -67.6537      18 -67.9535      19 -67.9507      20 -67.6454
      21 -67.6547      22 -67.9531      23 -67.9511      24 -67.6462      25 -67.6533
      26 -67.9534      27 -67.9501      28 -67.6450      29 -67.6525      30 -67.9530
      31 -67.9513      32 -67.6454      33 -55.2174      34 -55.2191      35 -55.2188
      36 -55.2194      37 -55.2187      38 -55.2189      39 -55.2194      40 -55.2183
      41 -55.2193      42 -55.2189      43 -55.2204      44 -55.2190      45 -55.2187
      46 -55.2189      47 -55.2192      48 -55.2189      49 -59.1096      50 -59.3178
      51 -59.3183      52 -59.1120      53 -58.9170      54 -59.1192      55 -58.9165
      56 -59.1211      57 -59.1100      58 -59.3179      59 -59.3191      60 -59.1125
      61 -58.9180      62 -59.1195      63 -58.9174      64 -59.1220      65 -59.1099
      66 -59.3177      67 -59.3184      68 -59.1133      69 -58.9168      70 -59.1201
      71 -58.9183      72 -59.1216      73 -59.1110      74 -59.3172      75 -59.3187
      76 -59.1136      77 -58.9176      78 -59.1203      79 -58.9182      80 -59.1223
      81 -59.1107      82 -59.3176      83 -59.3183      84 -59.1124      85 -58.9168
      86 -59.1192      87 -58.9183      88 -59.1219      89 -59.1114      90 -59.3176
      91 -59.3193      92 -59.1144      93 -58.9186      94 -59.1204      95 -58.9189
      96 -59.1230      97 -59.1105      98 -59.3174      99 -59.3196     100 -59.1140
     101 -58.9187     102 -59.1201     103 -58.9174     104 -59.1222     105 -59.1109
     106 -59.3176     107 -59.3193     108 -59.1130     109 -58.9187     110 -59.1198
     111 -58.9172     112 -59.1226     113 -42.4525     114 -42.0983     115 -42.1012
     116 -42.4487     117 -42.0730     118 -42.0750     119 -42.1284     120 -41.9763
     121 -41.9748     122 -42.1308     123 -42.4536     124 -42.0992     125 -42.1016
     126 -42.4495     127 -42.0731     128 -42.0757     129 -42.1288     130 -41.9766
     131 -41.9758     132 -42.1316     133 -42.4530     134 -42.0988     135 -42.1009
     136 -42.4489     137 -42.0738     138 -42.0761     139 -42.1289     140 -41.9774
     141 -41.9747     142 -42.1316     143 -42.4527     144 -42.0987     145 -42.1013
     146 -42.4492     147 -42.0726     148 -42.0765     149 -42.1287     150 -41.9767
     151 -41.9761     152 -42.1314     153 -42.4521     154 -42.0990     155 -42.1020
     156 -42.4493     157 -42.0734     158 -42.0758     159 -42.1290     160 -41.9762
     161 -41.9758     162 -42.1314     163 -42.4535     164 -42.0999     165 -42.1018
     166 -42.4491     167 -42.0737     168 -42.0769     169 -42.1288     170 -41.9764
     171 -41.9769     172 -42.1320     173 -42.4529     174 -42.0995     175 -42.1011
     176 -42.4493     177 -42.0725     178 -42.0767     179 -42.1284     180 -41.9760
     181 -41.9761     182 -42.1320     183 -42.4535     184 -42.0985     185 -42.1015
     186 -42.4491     187 -42.0731     188 -42.0764     189 -42.1282     190 -41.9761
     191 -41.9767     192 -42.1317
```

#### The Se vacancy at 0

VASP's energies, step by step, were these.

```
   1 F= -.38237620E+04 E0= -.38237620E+04  d E =-.825213E-32  mag=    16.0019
   1 F= -.38238375E+04 E0= -.38238375E+04  d E =-.137585E-43  mag=    16.0000
   1 F= -.38238686E+04 E0= -.38238686E+04  d E =-.509177E-39  mag=    16.0000

  free  energy   TOTEN  =     -3823.86855202 eV
  energy  without entropy=    -3823.86855202  energy(sigma->0) =    -3823.86855202
```

The difference from the perfect cell is −3823.8686 − (−3842.2517) = 18.383 eV. So the formation energy changes by (18.383) − (18.352) = +0.03 eV. The relaxation took 314 min of wall time on 60 CPU cores.

#### The N-on-Se antisite at 0

VASP's energies, step by step, were these.

```
   1 F= -.38348100E+04 E0= -.38348100E+04  d E =-.163836E-52  mag=    15.0005
   1 F= -.38349091E+04 E0= -.38349091E+04  d E =-.383491E+04  mag=    15.0020
   2 F= -.38349564E+04 E0= -.38349564E+04  d E =-.383496E+04  mag=    14.9994
   3 F= -.38349635E+04 E0= -.38349635E+04  d E =-.383496E+04  mag=    15.0006
   4 F= -.38349694E+04 E0= -.38349694E+04  d E =-.383497E+04  mag=    15.0005
   5 F= -.38349712E+04 E0= -.38349712E+04  d E =-.383497E+04  mag=    15.0005
   6 F= -.38349729E+04 E0= -.38349729E+04  d E =-.383497E+04  mag=    14.9996
   7 F= -.38349739E+04 E0= -.38349739E+04  d E =-.383497E+04  mag=    14.9998
   8 F= -.38349746E+04 E0= -.38349746E+04  d E =-.383497E+04  mag=    15.0002
   9 F= -.38349750E+04 E0= -.38349750E+04  d E =-.383497E+04  mag=    15.0000
  10 F= -.38349753E+04 E0= -.38349753E+04  d E =-.383498E+04  mag=    14.9993
  11 F= -.38349756E+04 E0= -.38349756E+04  d E =-.383498E+04  mag=    14.9997
   1 F= -.38349763E+04 E0= -.38349763E+04  d E =-.213160E-13  mag=    15.0000

  free  energy   TOTEN  =     -3834.97627247 eV
  energy  without entropy=    -3834.97627247  energy(sigma->0) =    -3834.97627247
```

The difference from the perfect cell is −3834.9763 − (−3842.2517) = 7.275 eV. So the formation energy changes by (7.275) − (7.282) = −0.01 eV. The relaxation took 93 min of wall time on 60 CPU cores.

#### The N-on-Se antisite at +1

VASP's energies, step by step, were these.

```
   1 F= -.38377366E+04 E0= -.38377366E+04  d E =-.337983E-13  mag=    14.0004
   1 F= -.38381072E+04 E0= -.38381072E+04  d E =-.383811E+04  mag=    14.0015
   2 F= -.38382401E+04 E0= -.38382401E+04  d E =-.383824E+04  mag=    13.9991
   3 F= -.38382925E+04 E0= -.38382925E+04  d E =-.383829E+04  mag=    14.0010
   4 F= -.38383145E+04 E0= -.38383145E+04  d E =-.383831E+04  mag=    14.0002
   5 F= -.38383256E+04 E0= -.38383256E+04  d E =-.383833E+04  mag=    13.9994
   6 F= -.38383312E+04 E0= -.38383312E+04  d E =-.383833E+04  mag=    13.9998
   7 F= -.38383364E+04 E0= -.38383364E+04  d E =-.383834E+04  mag=    14.0004
   8 F= -.38383405E+04 E0= -.38383405E+04  d E =-.383834E+04  mag=    13.9997
   9 F= -.38383436E+04 E0= -.38383436E+04  d E =-.383834E+04  mag=    13.9995
  10 F= -.38383466E+04 E0= -.38383466E+04  d E =-.383835E+04  mag=    13.9999
  11 F= -.38383488E+04 E0= -.38383488E+04  d E =-.383835E+04  mag=    14.0000
  12 F= -.38383509E+04 E0= -.38383509E+04  d E =-.383835E+04  mag=    13.9996
  13 F= -.38383524E+04 E0= -.38383524E+04  d E =-.383835E+04  mag=    13.9996
  14 F= -.38383538E+04 E0= -.38383538E+04  d E =-.383835E+04  mag=    14.0001
  15 F= -.38383548E+04 E0= -.38383548E+04  d E =-.383835E+04  mag=    13.9998
  16 F= -.38383552E+04 E0= -.38383552E+04  d E =-.383836E+04  mag=    14.0000
  17 F= -.38383557E+04 E0= -.38383557E+04  d E =-.383836E+04  mag=    14.0001
  18 F= -.38383562E+04 E0= -.38383562E+04  d E =-.383836E+04  mag=    13.9997
   1 F= -.38383564E+04 E0= -.38383564E+04  d E =-.169778E-13  mag=    14.0000

  free  energy   TOTEN  =     -3838.35638474 eV
  energy  without entropy=    -3838.35638474  energy(sigma->0) =    -3838.35638474
```

Its potentials at the atoms were these. Its atoms are N 1 to 33, V 34 to 49, Se 50 to 112 and Ba 113 to 192.

```
       1 -67.6127       2 -67.9852       3 -67.9421       4 -67.6594       5 -67.8116
       6 -68.1674       7 -68.0783       8 -67.9963       9 -67.6643      10 -67.9702
      11 -67.9645      12 -67.6791      13 -67.7032      14 -67.9643      15 -68.0581
      16 -67.6565      17 -67.6794      18 -67.9451      19 -68.2070      20 -67.9241
      21 -67.6793      22 -67.9483      23 -67.9739      24 -67.6810      25 -67.6624
      26 -68.1944      27 -67.9312      28 -67.7055      29 -67.6694      30 -68.0010
      31 -67.9745      32 -67.6385      33 -67.7783      34 -55.2335      35 -55.1768
      36 -55.5746      37 -55.7332      38 -55.2122      39 -55.2367      40 -55.2778
      41 -55.2431      42 -55.9135      43 -55.6079      44 -55.2461      45 -55.2519
      46 -55.2488      47 -55.3229      48 -55.2488      49 -55.2101      50 -59.2039
      51 -59.3059      52 -59.3024      53 -59.0826      54 -58.9172      55 -59.1137
      56 -58.9103      57 -59.1170      58 -59.1360      59 -59.4076      60 -59.3253
      61 -59.1013      62 -58.9407      63 -59.2128      64 -58.9343      65 -59.1147
      66 -59.0985      67 -59.3181      68 -59.3501      69 -59.1204      70 -58.9043
      71 -59.1209      72 -58.8942      73 -59.1022      74 -59.0867      75 -59.2590
      76 -59.2793      77 -59.0822      78 -58.8857      79 -59.0809      80 -58.8978
      81 -59.1271      82 -59.1376      83 -59.3187      84 -59.2839      85 -59.0607
      86 -58.9367      87 -59.1255      88 -58.9081      89 -59.1473      90 -59.1143
      91 -59.4094      92 -59.5090      93 -59.1500      94 -58.9229      95 -59.1168
      96 -58.9261      97 -59.1184      98 -59.0899      99 -59.3225     100 -59.3194
     101 -59.0948     102 -58.8910     103 -59.1341     104 -58.9013     105 -59.0985
     106 -59.2191     107 -59.4688     108 -59.1073     109 -58.9296     110 -59.1574
     111 -59.0349     112 -59.1354     113 -42.4393     114 -42.0868     115 -42.1709
     116 -42.4997     117 -42.1869     118 -42.0359     119 -42.1101     120 -42.0376
     121 -41.9933     122 -42.1353     123 -42.4483     124 -42.1225     125 -42.1051
     126 -42.4815     127 -42.1380     128 -42.0582     129 -42.2330     130 -42.2197
     131 -42.0101     132 -42.1715     133 -42.4383     134 -42.0966     135 -42.0825
     136 -42.4687     137 -42.1207     138 -42.1138     139 -42.1234     140 -42.0197
     141 -42.0097     142 -42.1248     143 -42.4020     144 -42.0678     145 -42.0873
     146 -42.4542     147 -42.0699     148 -42.0754     149 -42.1091     150 -41.9560
     151 -42.1170     152 -42.1423     153 -42.4219     154 -42.0562     155 -42.1197
     156 -42.4438     157 -42.1440     158 -41.6782     159 -42.2129     160 -42.0114
     161 -42.1400     162 -42.1794     163 -42.4905     164 -42.1084     165 -42.0925
     166 -42.5335     167 -42.1386     168 -42.2941     169 -42.1403     170 -42.0067
     171 -42.0412     172 -42.1505     173 -42.4288     174 -42.0941     175 -42.0794
     176 -42.4427     177 -42.0615     178 -42.0757     179 -42.1257     180 -42.0394
     181 -42.0002     182 -42.1223     183 -42.4953     184 -42.1596     185 -42.1763
     186 -42.6003     187 -42.1575     188 -42.1118     189 -42.1056     190 -41.9921
     191 -42.0407     192 -42.1058
```

The difference from the perfect cell is −3838.3564 − (−3842.2517) = 3.895 eV, and E_corr = 0.084 − (+1)(0.035) = +0.049 eV. So the formation energy changes by (3.945) − (3.926) = +0.02 eV. The relaxation took 122 min of wall time on 60 CPU cores.

The tables and diagrams keep the smaller cell's energies, so that all the defects are treated alike.

### Equilibrium

A charge state's concentration is its sites per cm³ times exp(−E_f/kT), held below the number of sites, which a defect's charges share, and the Fermi level is where all charges cancel. Different defects don't compete for a site. Only the chosen site and its equivalents are counted. The entropy of vibrations and of spins is left out, as are clusters of defects. Free carriers follow Boltzmann's statistics in one parabolic valley, whose mass comes from the curvatures along x, y and z at the band's very edge. Those are taken from the calculation that relaxed the crystal with no Hubbard term. In a band this undercounts the states, and so the carriers, if there are several valleys, other bands near the edge, or a heavy direction between the axes. For holes the inverse masses along x, y and z are 0.052, 0.913 and 0.052, so the mass is (2² × 19.23 × 1.10 × 19.23)^(1/3) = 11.75, where the first factor is the edge's degeneracy. For electrons the inverse masses along x, y and z are 1.501, 0.199 and 0.399, so the mass is (1² × 0.67 × 5.03 × 2.51)^(1/3) = 2.03, where the first factor is the edge's degeneracy. With a net moment each edge is taken to have one spin, so a band offers (2πmkT/h²)^(3/2) states, which at 600 K is 1.4×10²¹ cm⁻³ for holes and 1.0×10²⁰ cm⁻³ for electrons. The temperatures are chosen to show the trend, and aren't a recipe for growth. The crystal may not survive the higher ones.

#### N-rich

|  | 450 K | 600 K | 750 K | 900 K | E_f at 600 K (eV) |
|---|---|---|---|---|---|
| Fermi level (eV) | 0.75 | 0.75 | 0.74 | 0.74 |  |
| N-on-Se antisite at 0 (cm⁻³) | 2.7×10²¹ | 2.5×10²¹ | 2.2×10²¹ | 2.0×10²¹ | −0.15 |
| N-on-Se antisite at +1 (cm⁻³) | 6.1×10¹⁹ | 1.4×10²⁰ | 2.5×10²⁰ | 3.5×10²⁰ | 0.00 |
| N-on-Se antisite at −1 (cm⁻³) | 1.7×10¹⁹ | 5.6×10¹⁹ | 1.0×10²⁰ | 1.4×10²⁰ | 0.05 |
| Ba vacancy at −1 (cm⁻³) | 1.1×10¹⁸ | 8.1×10¹⁸ | 2.4×10¹⁹ | 4.8×10¹⁹ | 0.30 |
| Ba vacancy at −2 (cm⁻³) | 2.2×10¹⁷ | 2.4×10¹⁸ | 8.5×10¹⁸ | 1.8×10¹⁹ | 0.37 |
| Ba vacancy at 0 (cm⁻³) | 3.0×10¹⁵ | 9.4×10¹⁶ | 7.3×10¹⁷ | 2.9×10¹⁸ | 0.53 |
| Se interstitial at −1 (cm⁻³) | 6.5×10⁹ | 5.4×10¹² | 2.8×10¹⁴ | 3.7×10¹⁵ | 1.04 |
| V vacancy at −1 (cm⁻³) | 3.7×10⁸ | 6.3×10¹¹ | 5.0×10¹³ | 8.9×10¹⁴ | 1.15 |
| Ba vacancy at +1 (cm⁻³) | 3.7×10⁸ | 6.1×10¹¹ | 5.5×10¹³ | 1.2×10¹⁵ | 1.15 |
| Se-on-N antisite at 0 (cm⁻³) | 5.6×10⁷ | 1.5×10¹¹ | 1.7×10¹³ | 4.0×10¹⁴ | 1.22 |
| V vacancy at 0 (cm⁻³) | 1.5×10⁶ | 9.8×10⁹ | 1.9×10¹² | 6.5×10¹³ | 1.36 |
| Se interstitial at 0 (cm⁻³) | 6.6×10⁵ | 5.4×10⁹ | 1.2×10¹² | 4.3×10¹³ | 1.40 |
| Se-on-N antisite at +1 (cm⁻³) | 8.8×10⁴ | 1.2×10⁹ | 3.7×10¹¹ | 1.8×10¹³ | 1.47 |
| Se interstitial at −2 (cm⁻³) | 6.3×10⁴ | 9.4×10⁸ | 2.6×10¹¹ | 1.0×10¹³ | 1.49 |
| Free holes (cm⁻³) | 4.0×10¹² | 7.5×10¹⁴ | 2.0×10¹⁶ | 2.0×10¹⁷ |  |
| Free electrons (cm⁻³) | 4.3×10¹⁹ | 7.5×10¹⁹ | 1.0×10²⁰ | 1.3×10²⁰ |  |
| Fermi level after cooling to 300 K (eV) | 0.74 | 0.73 | 0.71 | 0.69 |  |
| Free holes after cooling (cm⁻³) | 2.2×10⁸ | 3.2×10⁸ | 6.3×10⁸ | 1.2×10⁹ |  |
| Free electrons after cooling (cm⁻³) | 1.2×10¹⁹ | 8.5×10¹⁸ | 4.2×10¹⁸ | 2.2×10¹⁸ |  |

The neutrality was solved again 300 times, with each formation energy drawn independently from its error bar. The middle 68% of those put the Fermi level at 600 K at 0.72 to 0.76 eV and the N-on-Se antisite at 0 at 2.3×10²¹ to 2.5×10²¹ cm⁻³, and after cooling gave 1.7×10⁸ to 1.4×10⁹ free holes and 1.9×10¹⁸ to 1.6×10¹⁹ free electrons per cm³.

When N-rich, the N-on-Se antisite at 0 fills 88% of the sites equivalent to its own at 600 K, which is beyond the dilute limit, so the figures only show that such disorder is easy. When N-rich, the Fermi level comes within 2kT of a band or enters it, where Boltzmann's statistics overcount the carriers.

#### N-poor

|  | 450 K | 600 K | 750 K | 900 K | E_f at 600 K (eV) |
|---|---|---|---|---|---|
| Fermi level (eV) | 0.75 | 0.75 | 0.75 | 0.75 |  |
| Se vacancy at 0 (cm⁻³) | 2.8×10²¹ | 2.7×10²¹ | 2.7×10²¹ | 2.6×10²¹ | −0.20 |
| N-on-Se antisite at 0 (cm⁻³) | 2.7×10²¹ | 2.5×10²¹ | 2.3×10²¹ | 2.0×10²¹ | −0.15 |
| N-on-Se antisite at +1 (cm⁻³) | 6.0×10¹⁹ | 1.3×10²⁰ | 2.1×10²⁰ | 2.8×10²⁰ | 0.00 |
| N-on-Se antisite at −1 (cm⁻³) | 1.7×10¹⁹ | 6.0×10¹⁹ | 1.2×10²⁰ | 1.8×10²⁰ | 0.04 |
| Se vacancy at +1 (cm⁻³) | 1.5×10¹⁸ | 9.2×10¹⁸ | 2.7×10¹⁹ | 5.6×10¹⁹ | 0.10 |
| N vacancy at 0 (cm⁻³) | 6.9×10¹⁵ | 1.7×10¹⁷ | 1.2×10¹⁸ | 4.4×10¹⁸ | 0.50 |
| N vacancy at +1 (cm⁻³) | 8.4×10¹³ | 5.9×10¹⁵ | 7.9×10¹⁶ | 4.5×10¹⁷ | 0.68 |
| Se vacancy at +2 (cm⁻³) | 3.6×10⁹ | 2.8×10¹² | 1.7×10¹⁴ | 2.5×10¹⁵ | 0.87 |
| N vacancy at +2 (cm⁻³) | 2.3×10⁸ | 3.7×10¹¹ | 3.4×10¹³ | 7.0×10¹⁴ | 1.18 |
| Se-on-N antisite at 0 (cm⁻³) | 5.5×10⁷ | 1.5×10¹¹ | 1.7×10¹³ | 3.9×10¹⁴ | 1.22 |
| Se-on-N antisite at +1 (cm⁻³) | 8.5×10⁴ | 1.1×10⁹ | 3.2×10¹¹ | 1.4×10¹³ | 1.48 |
| N vacancy at +3 (cm⁻³) | under 1 | 4.9×10⁴ | 1.0×10⁸ | 1.8×10¹⁰ | 2.00 |
| V-on-Ba antisite at 0 (cm⁻³) | under 1 | 1.3×10⁴ | 3.9×10⁷ | 7.9×10⁹ | 2.06 |
| V-on-Ba antisite at +1 (cm⁻³) | under 1 | 1.6×10¹ | 1.7×10⁵ | 8.7×10⁷ | 2.41 |
| Free holes (cm⁻³) | 3.9×10¹² | 6.9×10¹⁴ | 1.7×10¹⁶ | 1.6×10¹⁷ |  |
| Free electrons (cm⁻³) | 4.4×10¹⁹ | 8.1×10¹⁹ | 1.2×10²⁰ | 1.6×10²⁰ |  |
| Fermi level after cooling to 300 K (eV) | 0.74 | 0.74 | 0.74 | 0.74 |  |
| Free holes after cooling (cm⁻³) | 2.1×10⁸ | 2.1×10⁸ | 2.2×10⁸ | 2.2×10⁸ |  |
| Free electrons after cooling (cm⁻³) | 1.3×10¹⁹ | 1.3×10¹⁹ | 1.2×10¹⁹ | 1.2×10¹⁹ |  |

The neutrality was solved again 300 times, with each formation energy drawn independently from its error bar. The middle 68% of those put the Fermi level at 600 K at 0.72 to 0.77 eV and the Se vacancy at 0 at 2.7×10²¹ to 2.8×10²¹ cm⁻³, and after cooling gave 1.1×10⁸ to 5.4×10⁸ free holes and 5.0×10¹⁸ to 2.5×10¹⁹ free electrons per cm³.

When N-poor, the Se vacancy at 0 fills 98% of the sites equivalent to its own at 600 K, which is beyond the dilute limit, so the figures only show that such disorder is easy. When N-poor, the Fermi level comes within 2kT of a band or enters it, where Boltzmann's statistics overcount the carriers.

In cooling, each kind of defect keeps the number that it had when hot, and only its charge changes.

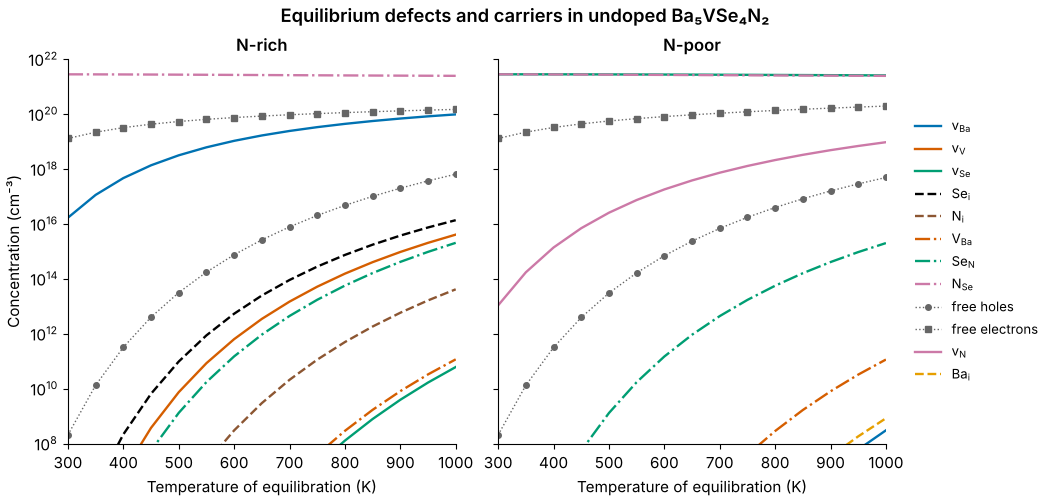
The concentrations of defects, summed over their charge states, and of carriers, if the crystal reaches equilibrium at each temperature. The formation energies and chemical potentials are those at 0 K. Two defects that compensate each other have nearly the same curve, so one can hide the other. What stays below the axis is left out.



### Limits on doping

Doping moves the Fermi level towards a band, which makes the defects of opposite sign cheaper, and it stops where one of them costs nothing. Each limit is taken at the point of the chemical potentials' region that favours it most, which a linear programme finds, and which can lie between corners. For p-type doping that is Δμ = −2.40 eV for Ba, −2.72 eV for V, −2.07 eV for Se and 0.12 eV for N. For n-type doping that is Δμ = −2.40 eV for Ba, −2.72 eV for V, −2.07 eV for Se and 0.12 eV for N. Even under the best conditions for p-type doping, the N-on-Se antisite at +1 costs nothing once the Fermi level falls to 0.75 eV, which is 0.75 eV short of the valence band. No native acceptor forbids n-type doping under the best conditions: the first, the N-on-Se antisite at −1, would cost nothing only with the Fermi level 0.03 eV inside the band. This says nothing of whether a suitable dopant exists.

### Limits

The supercell has 96 atoms. In 192 atoms the energy changed by +0.03 eV for the Se vacancy at 0, −0.01 eV for the N-on-Se antisite at 0 and +0.02 eV for the N-on-Se antisite at +1. Each kind was calculated on one site, from one start for each charge, except for the few that were started again, where the lowest corrected formation energy counts. Clusters and impurities are left out, so the commonest defect is only that among defects of single atoms. In 8 of the states that count the energy had nearly stopped falling, but a force of over 0.1 eV/Å was left. The error bars cover the k-points, the charge correction and the unfinished relaxation, and leave out the cell's size, the functional and any lower minimum that no start found. The gap of 0.76 eV is that of r²SCAN+rVV10+U, against 1.06 eV in HSE06, and the free carriers and doping limits depend on it. Charges beyond those listed weren't tried. Semilocal DFT tends to bind holes on anions too weakly. Self-trapping wasn't tried. In so narrow a gap a defect's own level is hard to tell from a band's, so a state that was counted as the one may be the other. The filling of the shells with U wasn't controlled, so part of an energy's change with k may be a change of filling. Spin–orbit coupling is left out. The balance between an ion's charges, and so the levels and chemical potentials, depends on U. The ions' moments start parallel. A Hubbard term is added, with U − J = 1.8 eV on the d shell of V (fitted so that the shell has HSE06's moment), in the crystal and in every phase that holds that element.

Further known sources of error: the form of the fit or interpolation.

